# Simulated properties of Mn2Zn3Cu2Ni2Cl18, polymorph F3

The nominal charges in Mn2Zn3Cu2Ni2Cl18 are Mn +2, Zn +2, Cu +2, Ni +2 and Cl -1. A structure search gave the polymorphs and their orderings their names. “The learned potential” is the interatomic potential of that search. Our DFT code, like VASP, is a plane-wave DFT code. r²SCAN+EpsX is a hybrid whose share of exact exchange is set by the crystal's calculated ε∞. These logs supplement a report on the compound, whose other calculations supply the inputs that aren't derived here.

F3-279, an ordering of polymorph F3, as relaxed in r²SCAN+rVV10 with no U, in fractional coordinates:
P1; a 10.463, b 10.700, c 12.667, α 66.6, β 74.1, γ 60.8
Mn 0.306 0.892 0.242
Mn 0.972 0.225 0.250
Mn 0.358 0.443 0.754
Mn 0.359 0.106 0.754
Zn 0.639 0.215 0.258
Zn 0.698 0.783 0.743
Zn 0.974 0.559 0.248
Zn 0.643 0.887 0.250
Zn 0.699 0.119 0.741
Zn 0.312 0.217 0.257
Cu 0.309 0.558 0.247
Cu 0.026 0.113 0.748
Cu 0.029 0.780 0.749
Cu 0.024 0.446 0.749
Ni 0.696 0.453 0.745
Ni 0.361 0.773 0.753
Ni 0.975 0.891 0.246
Ni 0.640 0.555 0.249
Cl 0.924 0.414 0.628
Cl 0.072 0.291 0.369
Cl 0.218 0.496 0.137
Cl 0.795 0.187 0.857
Cl 0.931 0.742 0.629
Cl 0.079 0.625 0.359
Cl 0.197 0.845 0.122
Cl 0.796 0.509 0.860
Cl 0.930 0.077 0.628
Cl 0.066 0.950 0.367
Cl 0.215 0.171 0.129
Cl 0.802 0.844 0.861
Cl 0.599 0.393 0.630
Cl 0.728 0.294 0.368
Cl 0.871 0.502 0.131
Cl 0.470 0.165 0.870
Cl 0.592 0.719 0.634
Cl 0.736 0.615 0.365
Cl 0.880 0.828 0.132
Cl 0.467 0.509 0.866
Cl 0.599 0.055 0.628
Cl 0.748 0.940 0.367
Cl 0.871 0.158 0.134
Cl 0.464 0.828 0.867
Cl 0.251 0.385 0.633
Cl 0.412 0.265 0.376
Cl 0.538 0.495 0.138
Cl 0.118 0.151 0.870
Cl 0.257 0.721 0.636
Cl 0.404 0.609 0.362
Cl 0.554 0.817 0.130
Cl 0.119 0.482 0.872
Cl 0.258 0.037 0.638
Cl 0.408 0.944 0.369
Cl 0.546 0.157 0.134
Cl 0.131 0.813 0.868
Mn has 6 Cl at 2.44–2.59 Å; Zn has 6 Cl at 2.37–2.57 Å; Cu has 5 or 6 Cl at 2.27–2.72 Å (uncounted ones from 2.73); Ni has 6 Cl at 2.36–2.44 Å.
By those neighbours, the Mn polyhedra share edges with one another and form isolated groups; the Zn polyhedra share edges with one another and form isolated groups and chains; the Cu polyhedra share corners and edges with one another and form isolated groups and chains; the Ni polyhedra share edges with one another and form isolated groups. All the bonds between cations and anions together form sheets.

S1180, one ordering of polymorph F3, as relaxed in r²SCAN+rVV10 with no U, in fractional coordinates:
P1; a 10.458, b 10.695, c 12.663, α 97.4, β 106.0, γ 119.1
Mn 0.192 0.889 0.748
Mn 0.136 0.776 0.249
Mn 0.527 0.222 0.748
Mn 0.802 0.109 0.250
Zn 0.469 0.443 0.250
Zn 0.137 0.110 0.250
Zn 0.526 0.557 0.752
Zn 0.803 0.443 0.250
Zn 0.861 0.555 0.753
Zn 0.469 0.774 0.249
Cu 0.849 0.877 0.741
Cu 0.186 0.222 0.748
Cu 0.204 0.572 0.758
Cu 0.866 0.221 0.748
Ni 0.801 0.774 0.250
Ni 0.470 0.111 0.249
Ni 0.137 0.442 0.249
Ni 0.530 0.890 0.747
Cl 0.665 0.582 0.627
Cl 0.647 0.714 0.365
Cl 0.291 0.502 0.133
Cl 0.021 0.829 0.864
Cl 0.333 0.279 0.633
Cl 0.308 0.382 0.366
Cl 0.970 0.179 0.132
Cl 0.703 0.494 0.872
Cl 0.991 0.924 0.626
Cl 0.977 0.038 0.367
Cl 0.628 0.832 0.132
Cl 0.357 0.171 0.865
Cl 0.024 0.609 0.634
Cl 0.970 0.712 0.367
Cl 0.631 0.510 0.134
Cl 0.397 0.862 0.874
Cl 0.701 0.279 0.634
Cl 0.640 0.374 0.365
Cl 0.297 0.170 0.134
Cl 0.057 0.522 0.871
Cl 0.357 0.949 0.627
Cl 0.318 0.055 0.367
Cl 0.954 0.838 0.131
Cl 0.715 0.157 0.860
Cl 0.348 0.624 0.639
Cl 0.310 0.705 0.366
Cl 0.961 0.497 0.131
Cl 0.708 0.833 0.861
Cl 0.008 0.264 0.632
Cl 0.985 0.387 0.367
Cl 0.622 0.174 0.131
Cl 0.376 0.521 0.870
Cl 0.674 0.922 0.627
Cl 0.637 0.046 0.367
Cl 0.303 0.848 0.132
Cl 0.045 0.182 0.864
Mn has 6 Cl at 2.45–2.58 Å; Zn has 6 Cl at 2.38–2.54 Å; Cu has 5 or 6 Cl at 2.29–2.75 Å (uncounted ones from 2.77); Ni has 6 Cl at 2.36–2.44 Å.
By those neighbours, the Mn polyhedra share edges with one another and form isolated groups; the Zn polyhedra share edges with one another and form isolated groups; the Cu polyhedra share corners and edges with one another and form isolated groups; no two Ni share an anion. All the bonds between cations and anions together form sheets.

F3-898, an ordering of polymorph F3, as partly relaxed in r²SCAN+rVV10 with no U, in fractional coordinates:
P1; a 10.460, b 10.705, c 12.659, α 97.4, β 106.0, γ 119.2
Mn 0.138 0.777 0.250
Mn 0.526 0.221 0.746
Mn 0.184 0.218 0.743
Mn 0.136 0.107 0.245
Zn 0.797 0.777 0.253
Zn 0.135 0.442 0.247
Zn 0.861 0.555 0.750
Zn 0.201 0.893 0.758
Zn 0.528 0.560 0.748
Zn 0.807 0.446 0.253
Cu 0.802 0.114 0.252
Cu 0.463 0.434 0.244
Cu 0.193 0.556 0.749
Cu 0.474 0.777 0.249
Ni 0.474 0.111 0.250
Ni 0.858 0.887 0.750
Ni 0.858 0.217 0.747
Ni 0.529 0.892 0.752
Cl 0.689 0.624 0.632
Cl 0.645 0.730 0.369
Cl 0.284 0.476 0.127
Cl 0.030 0.825 0.866
Cl 0.352 0.292 0.626
Cl 0.320 0.385 0.364
Cl 0.944 0.166 0.134
Cl 0.703 0.499 0.867
Cl 0.013 0.938 0.633
Cl 0.970 0.055 0.366
Cl 0.609 0.817 0.130
Cl 0.369 0.165 0.870
Cl 0.028 0.614 0.638
Cl 0.973 0.717 0.370
Cl 0.619 0.496 0.135
Cl 0.384 0.847 0.873
Cl 0.693 0.286 0.631
Cl 0.632 0.378 0.360
Cl 0.289 0.146 0.123
Cl 0.035 0.485 0.861
Cl 0.351 0.945 0.632
Cl 0.322 0.051 0.369
Cl 0.947 0.830 0.129
Cl 0.707 0.158 0.864
Cl 0.352 0.627 0.638
Cl 0.327 0.718 0.363
Cl 0.959 0.503 0.128
Cl 0.702 0.830 0.864
Cl 0.000 0.267 0.624
Cl 0.997 0.408 0.373
Cl 0.635 0.172 0.138
Cl 0.361 0.501 0.862
Cl 0.685 0.950 0.636
Cl 0.662 0.075 0.368
Cl 0.313 0.842 0.137
Cl 0.022 0.149 0.864
Mn has 6 Cl at 2.42–2.59 Å; Zn has 6 Cl at 2.36–2.56 Å; Cu has 5 or 6 Cl at 2.28–2.71 Å (uncounted ones from 2.74); Ni has 6 Cl at 2.35–2.46 Å.
By those neighbours, the Mn polyhedra share edges with one another and form isolated groups; the Zn polyhedra share edges with one another and form isolated groups; the Cu polyhedra share corners and edges with one another and form isolated groups; the Ni polyhedra share edges with one another and form isolated groups. All the bonds between cations and anions together form sheets.

F3-1073, an ordering of polymorph F3, as partly relaxed in r²SCAN+rVV10 with no U, in fractional coordinates:
P1; a 10.437, b 10.720, c 12.634, α 66.7, β 74.2, γ 60.9
Mn 0.974 0.552 0.253
Mn 0.307 0.553 0.254
Mn 0.028 0.772 0.756
Mn 0.369 0.447 0.744
Zn 0.646 0.222 0.250
Zn 0.694 0.779 0.748
Zn 0.968 0.219 0.252
Zn 0.634 0.899 0.241
Zn 0.027 0.106 0.758
Zn 0.031 0.441 0.749
Cu 0.695 0.454 0.742
Cu 0.697 0.106 0.753
Cu 0.974 0.892 0.246
Cu 0.637 0.562 0.248
Ni 0.306 0.896 0.246
Ni 0.363 0.787 0.746
Ni 0.363 0.111 0.750
Ni 0.307 0.220 0.249
Cl 0.925 0.380 0.636
Cl 0.076 0.274 0.367
Cl 0.216 0.483 0.130
Cl 0.793 0.152 0.871
Cl 0.935 0.708 0.630
Cl 0.074 0.600 0.379
Cl 0.201 0.836 0.135
Cl 0.788 0.499 0.861
Cl 0.922 0.051 0.637
Cl 0.072 0.943 0.362
Cl 0.209 0.160 0.135
Cl 0.792 0.814 0.877
Cl 0.606 0.403 0.625
Cl 0.741 0.271 0.373
Cl 0.866 0.499 0.134
Cl 0.469 0.168 0.863
Cl 0.587 0.746 0.625
Cl 0.725 0.623 0.363
Cl 0.882 0.832 0.133
Cl 0.469 0.520 0.859
Cl 0.600 0.058 0.637
Cl 0.749 0.944 0.360
Cl 0.870 0.179 0.124
Cl 0.452 0.850 0.863
Cl 0.269 0.373 0.630
Cl 0.409 0.273 0.367
Cl 0.547 0.504 0.135
Cl 0.131 0.172 0.867
Cl 0.267 0.727 0.629
Cl 0.408 0.631 0.362
Cl 0.530 0.851 0.125
Cl 0.130 0.494 0.871
Cl 0.262 0.052 0.636
Cl 0.398 0.959 0.362
Cl 0.539 0.170 0.131
Cl 0.136 0.834 0.870
Mn has 6 Cl at 2.44–2.60 Å; Zn has 6 Cl at 2.36–2.58 Å; Cu has 5 or 6 Cl at 2.28–2.73 Å (uncounted ones from 2.77); Ni has 6 Cl at 2.36–2.45 Å.
By those neighbours, the Mn polyhedra share edges with one another and form isolated groups; the Zn polyhedra share edges with one another and form isolated groups; the Cu polyhedra share corners with one another and form isolated groups; the Ni polyhedra share edges with one another and form isolated groups. All the bonds between cations and anions together form sheets.

A calculation below may use another cell or other axes, or relax the structure again.

## Magnetism of Mn2Zn3Cu2Ni2Cl18, polymorph F3

These runs look for the magnetic ground state. They fix a Hubbard U, try several fillings of the open shells, and go on to compare spin orders where there are any to compare.

Starting structure, polymorph F3 (state S1180), as r²SCAN+rVV10 relaxed it
atoms  volume (Å³ an atom)
54     20.899

Our DFT code, linear response in r²SCAN+U, polymorph F3, in a first state, with U in = Cu 4.0 eV, Mn 4.0 eV, Ni 4.0 eV, cell repeated 1×1×1
Crystal: 54 atoms, lattice volume = 1128.562 Å³
Mn (atom 36 and its equivalents): n₀ = 5.2142, χ₀ = -0.0481 eV⁻¹, χ = -0.0426 eV⁻¹, U = 2.702 eV
Mn (atom 37 and its equivalents): n₀ = 5.2114, χ₀ = -0.0473 eV⁻¹, χ = -0.0420 eV⁻¹, U = 2.689 eV
Mn (atom 38 and its equivalents): n₀ = 5.2095, χ₀ = -0.0472 eV⁻¹, χ = -0.0419 eV⁻¹, U = 2.663 eV
Mn (atom 39 and its equivalents): n₀ = 5.2118, χ₀ = -0.0474 eV⁻¹, χ = -0.0420 eV⁻¹, U = 2.693 eV
Ni (atom 40 and its equivalents): n₀ = 8.2844, χ₀ = -0.0907 eV⁻¹, χ = -0.0656 eV⁻¹, U = 4.206 eV
Ni (atom 41 and its equivalents): n₀ = 8.2841, χ₀ = -0.0906 eV⁻¹, χ = -0.0656 eV⁻¹, U = 4.205 eV
Ni (atom 42 and its equivalents): n₀ = 8.2845, χ₀ = -0.0904 eV⁻¹, χ = -0.0655 eV⁻¹, U = 4.205 eV
Ni (atom 43 and its equivalents): n₀ = 8.2860, χ₀ = -0.0909 eV⁻¹, χ = -0.0657 eV⁻¹, U = 4.212 eV
Cu (atom 44 and its equivalents): n₀ = 9.4107, χ₀ = -0.1190 eV⁻¹, χ = -0.0864 eV⁻¹, U = 3.166 eV
Cu (atom 45 and its equivalents): n₀ = 9.4097, χ₀ = -0.1191 eV⁻¹, χ = -0.0864 eV⁻¹, U = 3.182 eV
Cu (atom 46 and its equivalents): n₀ = 9.4100, χ₀ = -0.1212 eV⁻¹, χ = -0.0873 eV⁻¹, U = 3.200 eV
Cu (atom 47 and its equivalents): n₀ = 9.4113, χ₀ = -0.1194 eV⁻¹, χ = -0.0865 eV⁻¹, U = 3.189 eV

Our DFT code, linear response in r²SCAN+U, polymorph F3, in the lowest state of the search below, with U in = Cu 3.18 eV, Mn 2.69 eV, Ni 4.21 eV, cell repeated 1×1×1
Crystal: 54 atoms, lattice volume = 1128.562 Å³
Mn (atom 36 and its equivalents): n₀ = 5.2397, χ₀ = -0.0565 eV⁻¹, χ = -0.0487 eV⁻¹, U = 2.864 eV
Mn (atom 37 and its equivalents): n₀ = 5.2365, χ₀ = -0.0555 eV⁻¹, χ = -0.0479 eV⁻¹, U = 2.851 eV
Mn (atom 38 and its equivalents): n₀ = 5.2347, χ₀ = -0.0555 eV⁻¹, χ = -0.0480 eV⁻¹, U = 2.828 eV
Mn (atom 39 and its equivalents): n₀ = 5.2369, χ₀ = -0.0556 eV⁻¹, χ = -0.0480 eV⁻¹, U = 2.855 eV
Ni (atom 40 and its equivalents): n₀ = 8.2787, χ₀ = -0.0883 eV⁻¹, χ = -0.0644 eV⁻¹, U = 4.197 eV
Ni (atom 41 and its equivalents): n₀ = 8.2784, χ₀ = -0.0883 eV⁻¹, χ = -0.0644 eV⁻¹, U = 4.195 eV
Ni (atom 42 and its equivalents): n₀ = 8.2788, χ₀ = -0.0881 eV⁻¹, χ = -0.0643 eV⁻¹, U = 4.196 eV
Ni (atom 43 and its equivalents): n₀ = 8.2803, χ₀ = -0.0886 eV⁻¹, χ = -0.0646 eV⁻¹, U = 4.203 eV
Cu (atom 44 and its equivalents): n₀ = 9.4146, χ₀ = -0.1199 eV⁻¹, χ = -0.0870 eV⁻¹, U = 3.150 eV
Cu (atom 45 and its equivalents): n₀ = 9.4137, χ₀ = -0.1200 eV⁻¹, χ = -0.0870 eV⁻¹, U = 3.166 eV
Cu (atom 46 and its equivalents): n₀ = 9.4139, χ₀ = -0.1222 eV⁻¹, χ = -0.0880 eV⁻¹, U = 3.186 eV
Cu (atom 47 and its equivalents): n₀ = 9.4151, χ₀ = -0.1203 eV⁻¹, χ = -0.0871 eV⁻¹, U = 3.172 eV

U by element, polymorph F3. The U used comes from the state before the last search, as the mean over that element's sites, and the last column is how far it moves when recalculated in that search's lowest state
element  U used (eV)  from             change (eV)
Cu       3.18         linear response  -0.01
Mn       2.69         linear response  0.16
Ni       4.21         linear response  -0.01

Occupation-matrix control in r²SCAN+U, polymorph F3, Mn with 5 electrons: 5 of 5 starts converged (the shell has 1 high-spin filling), and the lowest 5 are listed
start                        above lowest (eV an ion)  gap (eV)  moments (μB)
↑ z2 xz yz x2-y2 xy, ↓ none  0.0000                    1.08      Cl |m| 0.01 to 0.18 Mn |m| 4.46 to 4.49 Ni |m| 1.72 to 1.72 Cu |m| 0.60 to 0.60
↑ xz yz x2-y2 xy, ↓ yz       1.9505                    0.72      Cl |m| 0.01 to 0.17 Mn |m| 2.74 to 2.74 Ni |m| 1.72 to 1.72 Cu |m| 0.59 to 0.60
↑ xz yz xy, ↓ xz yz          2.3266                    1.14      Cl |m| 0.00 to 0.17 Mn |m| 0.92 to 0.93 Ni |m| 1.72 to 1.72 Cu |m| 0.60 to 0.60
↑ xz yz x2-y2 xy, ↓ xz       2.3379                    0.27      Cl |m| 0.01 to 0.17 Mn |m| 2.79 to 2.81 Ni |m| 1.71 to 1.72 Cu |m| 0.60 to 0.60
↑ xz yz xy, ↓ yz xy          3.4015                    0.81      Cl |m| 0.00 to 0.17 Mn |m| 0.94 to 0.96 Ni |m| 1.72 to 1.72 Cu |m| 0.59 to 0.60

Occupation-matrix control in r²SCAN+U, polymorph F3, Ni with 8 electrons: 12 of 12 starts converged (the shell has 10 high-spin fillings), and the lowest 10 are listed
start                               above lowest (eV an ion)  gap (eV)  moments (μB)
↑ z2 xz yz x2-y2 xy, ↓ xz yz xy     0.0000                    1.08      Cl |m| 0.01 to 0.18 Mn |m| 4.46 to 4.49 Ni |m| 1.72 to 1.72 Cu |m| 0.60 to 0.60
↑ z2 xz yz x2-y2 xy, ↓ z2 xz yz     0.0000                    1.08      Cl |m| 0.01 to 0.18 Mn |m| 4.46 to 4.49 Ni |m| 1.72 to 1.72 Cu |m| 0.60 to 0.60
↑ z2 xz yz x2-y2 xy, ↓ z2 xz xy     0.7938                    1.09      Cl |m| 0.01 to 0.18 Mn |m| 4.45 to 4.49 Ni |m| 1.78 to 1.79 Cu |m| 0.60 to 0.60
↑ z2 xz yz x2-y2 xy, ↓ xz x2-y2 xy  0.7938                    1.09      Cl |m| 0.01 to 0.18 Mn |m| 4.45 to 4.49 Ni |m| 1.78 to 1.79 Cu |m| 0.60 to 0.60
↑ z2 xz yz x2-y2 xy, ↓ yz x2-y2 xy  0.8042                    1.05      Cl |m| 0.01 to 0.18 Mn |m| 4.46 to 4.49 Ni |m| 1.79 to 1.79 Cu |m| 0.60 to 0.60
↑ z2 xz yz x2-y2 xy, ↓ z2 yz xy     0.8043                    1.05      Cl |m| 0.01 to 0.18 Mn |m| 4.46 to 4.49 Ni |m| 1.79 to 1.79 Cu |m| 0.60 to 0.60
↑ z2 xz yz x2-y2 xy, ↓ xz yz x2-y2  0.8093                    1.09      Cl |m| 0.01 to 0.18 Mn |m| 4.45 to 4.49 Ni |m| 1.78 to 1.80 Cu |m| 0.60 to 0.60
↑ z2 xz yz xy, ↓ z2 xz yz xy        0.8755                    1.10      Cl |m| 0.00 to 0.17 Mn |m| 4.46 to 4.49 Ni |m| 0.00 to 0.04 Cu |m| 0.60 to 0.60
↑ xz yz x2-y2 xy, ↓ xz yz x2-y2 xy  0.8760                    1.09      Cl |m| 0.00 to 0.17 Mn |m| 4.46 to 4.49 Ni |m| 0.00 to 0.02 Cu |m| 0.60 to 0.60
↑ z2 xz yz x2-y2 xy, ↓ z2 x2-y2 xy  2.2628                    1.09      Cl |m| 0.01 to 0.18 Mn |m| 4.46 to 4.49 Ni |m| 1.87 to 1.88 Cu |m| 0.60 to 0.60

Occupation-matrix control in r²SCAN+U, polymorph F3, Cu with 9 electrons: 5 of 5 starts converged, and the lowest 5 end within 1 meV an ion of each other
above lowest (eV an ion)  gap (eV)  moments (μB)
0.0000                    1.08      Cl |m| 0.01 to 0.18 Mn |m| 4.45 to 4.49 Ni |m| 1.72 to 1.72 Cu |m| 0.60 to 0.60

U-ramping in r²SCAN+U, polymorph F3
share of U  E (eV)         gap (eV)
0           -124547.22732  0.409
0.1         -124546.57305  0.492
0.2         -124545.93149  0.569
0.4         -124544.68564  0.716
0.6         -124543.48853  0.848
0.8         -124542.3392   0.969
1           -124541.23673  1.078

The routes to the ground state at that U, polymorph F3. Each is named for its start, which the run is free to leave. The fillings tried have the nominal charge's count of electrons, or one within an electron of it. Where none of them beat the state that the search began with, an element's lowest filling is that state's
route                          E (eV)         gap (eV)  moments (μB)
lowest of all                  -124541.24411  1.142     Cl |m| 0.00 to 0.17 Mn -4.45,-4.48,+4.49,-4.48 Ni +1.72,+1.72,+1.72,+1.71 Cu +0.60,+0.60,+0.60,+0.60
each element's lowest filling  -124541.23673  1.078     Cl |m| 0.01 to 0.18 Mn +4.46,+4.48,+4.49,+4.48 Ni +1.72,+1.72,+1.72,+1.72 Cu +0.60,+0.60,+0.60,+0.60
Our code's search              -124541.24411  1.142     Cl |m| 0.00 to 0.17 Mn -4.45,-4.48,+4.49,-4.48 Ni +1.72,+1.72,+1.72,+1.71 Cu +0.60,+0.60,+0.60,+0.60
U-ramping                      -124541.23673  1.078     Cl |m| 0.01 to 0.18 Mn +4.46,+4.48,+4.49,+4.48 Ni +1.72,+1.72,+1.72,+1.72 Cu +0.60,+0.60,+0.60,+0.60

Unlike fillings after relaxation of the cell and atoms in r²SCAN+U+D4, polymorph F3. The spin orders are calculated on filling 1
state      atoms  volume (Å³ an atom)  space group  E (eV)         gap (eV)  moments (μB)
filling 1  54     21.49                P1           -124546.61785  1.14      Cl |m| 0.01 to 0.18 Mn +4.48,+4.50,+4.51,+4.50 Ni +1.73,+1.73,+1.73,+1.73 Cu +0.60,+0.60,+0.60,+0.60
filling 2  54     21.432               P1           -124543.08487  1.157     Cl |m| 0.00 to 0.18 Mn +4.48,+4.50,+4.51,+4.50 Ni +0.00,+0.01,+0.00,+0.05 Cu +0.60,+0.60,+0.60,+0.60

The same in HSE06+D4, polymorph F3
state      E (eV)         gap (eV)  moments (μB)
filling 1  -124312.41668  2.254     Cl |m| 0.00 to 0.15 Mn +4.47,+4.48,+4.49,+4.48 Ni +1.70,+1.70,+1.70,+1.69 Cu +0.67,+0.67,+0.67,+0.67
filling 2  -124309.71028  2.277     Cl |m| 0.00 to 0.15 Mn +4.47,+4.48,+4.49,+4.48 Ni +0.00,+0.00,+0.01,+0.01 Cu +0.67,+0.67,+0.67,+0.67

The primitive cell to which the supercells and wavevectors below refer, and its spins, polymorph F3
a =  10.5308   0.0024  -0.0035  (Å; length 10.531)
b =  -5.2511   9.4166   0.0188  (Å; length 10.782)
c =  -3.5169  -3.8175  11.6950  (Å; length 12.795)
element  fractional position   moment (μB)
Mn       0.1915 0.8892 0.7476  +4.48
Mn       0.1363 0.7760 0.2483  +4.50
Mn       0.5273 0.2230 0.7478  +4.51
Mn       0.8037 0.1097 0.2507  +4.50
Ni       0.8017 0.7741 0.2496  +1.73
Ni       0.4703 0.1114 0.2490  +1.73
Ni       0.1380 0.4423 0.2488  +1.73
Ni       0.5305 0.8898 0.7477  +1.73
Cu       0.8475 0.8752 0.7408  +0.60
Cu       0.1856 0.2231 0.7483  +0.60
Cu       0.2046 0.5714 0.7583  +0.60
Cu       0.8663 0.2204 0.7478  +0.60

Collinear spin orders in r²SCAN+U, polymorph F3: the lowest 14 of 36, each against parallel spins in its own supercell (rows of the matrix on the primitive cell)
supercell    spins                     above parallel (meV a primitive cell)  gap (eV)
100/010/001  uuduuuuddddd              -8.904                                 1.19
100/010/001  ududddduuuuu              -8.286                                 1.15
100/010/001  udduuuuddddd              -5.197                                 1.19
100/010/001  uudduuuddddd              -4.955                                 1.19
100/010/001  uduuddduuuuu              -4.264                                 1.15
100/010/001  udduuddddddd              -1.920                                 1.19
100/010/001  uuuudddddddd              0.256                                  1.17
100/010/001  uduudduuuudu              2.001                                  1.15
100/010/001  uuuuuudddudu              3.130                                  1.17
100/010/001  uuuddduddudu              3.488                                  1.18
100/010/001  uudddudddudu              6.543                                  1.19
100/010/001  udduddddudud              6.970                                  1.18
100/020/001  dduuduuuududuudduudddudd  7.234                                  1.18
100/010/001  ududdududuuu              7.727                                  1.18

The order that is called the lowest from here on, polymorph F3
uuduuuuddddd in 100/010/001

Heisenberg fit, E = −Σ J s·s′ over pairs of unit spins within 7.0 Å, polymorph F3: 36 orders, rms energy 15.082 meV, rms miss of an order that is left out 1.964 meV
pair   distance (Å)  pairs a cell  J (meV)         error (meV)
Cu–Cu  3.35–3.35     1             7.375           0.328
Cu–Cu  3.62–3.68     4             0.278           0.099
Cu–Cu  6.00–6.05     2             0.087           0.207
Cu–Cu  6.49–6.49     1             not determined
Cu–Mn  3.51–3.63     5             -0.022          0.109
Cu–Mn  6.03–6.22     10            0.024           0.050
Cu–Mn  6.30–6.41     2             0.189           0.212
Cu–Mn  6.73–6.92     5             -0.617          0.086
Cu–Mn  6.93–6.98     3             0.535           0.135
Cu–Ni  3.44–3.60     3             2.278           0.121
Cu–Ni  5.87–6.03     2             0.388           0.243
Cu–Ni  6.09–6.28     5             -0.032          0.133
Cu–Ni  6.29–6.29     1             0.171           0.284
Cu–Ni  6.73–6.92     7             -0.175          0.072
Cu–Ni  6.97–6.97     1             not determined
Mn–Mn  3.61–3.61     1             -0.211          0.320
Mn–Mn  6.12–6.29     5             -0.238          0.090
Mn–Mn  6.80–6.95     4             0.331           0.116
Mn–Ni  3.51–3.61     8             0.197           0.059
Mn–Ni  5.87–5.89     2             0.058           0.161
Mn–Ni  6.14–6.17     3             -0.214          0.136
Mn–Ni  6.80–6.96     4             -0.122          0.124
Ni–Ni  6.09–6.28     8             0.198           0.075
Ni–Ni  6.30–6.30     2             -0.135          0.249
Ni–Ni  6.81–6.95     3             -0.207          0.125

Our DFT code, HSE06, polymorph F3, the lowest order, run in supercell 100/010/001
Crystal: 54 atoms, lattice volume = 1160.453 Å³
Magnetization: 10.0000 μB (271.0000 up, 261.0000 down)
Absolute magnetization: 32.5487 μB (∫|ρ↑−ρ↓|, with the PAW one-centre terms)
E sigma→0 (E₀):  -124300.444665 eV

Our DFT code, HSE06, polymorph F3, a rival (ududddduuuuu in 100/010/001), run in supercell 100/010/001
Crystal: 54 atoms, lattice volume = 1160.453 Å³
Magnetization: 0.0000 μB (266.0000 up, 266.0000 down)
Absolute magnetization: 32.7945 μB (∫|ρ↑−ρ↓|, with the PAW one-centre terms)
E sigma→0 (E₀):  -124300.441933 eV

That rival above the lowest order, polymorph F3. It is the closest among the orders that fit one supercell with the lowest, kept their moments before the hybrid and differ from it in the fitted pairs' alignments. The hybrid's difference is rounded to a hundredth of a meV
functional  meV a primitive cell
r²SCAN+U    0.618
HSE06       2.730

Classical Monte Carlo on the fitted couplings, without anisotropy, polymorph F3. Those that aren't determined keep the damped fit's own values. The order parameter m is the root of the spins' share in their strongest wavevector, and the other columns are the largest cell's. χ is from the net moment's mean square with nothing subtracted, so in a cell with a net moment it grows with the cell
T (K)  m, 384 spins  m, 1728 spins  m, 4608 spins  C (k_B a spin)  χ (μB/T a spin)  net moment / saturation  wavevector
1.39   0.676         0.884          0.790          1.19            0.262            0.008                    0 0.25 0.167
1.84   0.640         0.856          0.751          1.09            0.271            0.009                    0 0.25 0.167
2.28   0.615         0.818          0.745          1.18            0.269            0.010                    0 0.25 0.167
3.02   0.563         0.733          0.679          1.11            0.256            0.011                    0 0.25 0.167
4.01   0.475         0.625          0.546          1.38            0.258            0.013                    0 0.25 0.167
5      0.387         0.359          0.221          1.15            0.251            0.014                    0 0.25 0.167
6.58   0.325         0.190          0.128          0.92            0.227            0.015                    0 0.25 0.167
8.74   0.311         0.164          0.107          0.65            0.165            0.015                    0.125 0.75 0.667
10.8   0.302         0.157          0.100          0.50            0.149            0.016                    0 0.125 0.5

Peaks in that Monte Carlo, polymorph F3
spins  peak of m's variance (K)  maximum of smoothed C (K)  its height (k_B a spin)
384    4.08                      3.02                       1.41
1728   4.68                      4.62                       1.37
4608   4.47                      4.31                       1.35
peak of m's variance for 8 sets of couplings drawn from the fit's errors, each cooled through half as many temperatures, 384 spins (K): 4.76, 6.19, 7.29, 4.88, 3.56, 4.22, 3.19, 8.58
their standard deviation (K): 1.88
m at the lowest temperature (0.975 K), from the smallest cell to the largest: 0.699, 0.899, 0.819
the largest cell's strongest wavevector at the 23 temperatures below the peak: 0 0.25 0.167 at 23
its highest m there: 0.819

The lowest order after its own relaxation in r²SCAN+U+D4, polymorph F3
state         atoms  volume (Å³ an atom)  space group  E (eV)         gap (eV)  moments (μB)
lowest order  54     21.473               P1           -124546.62728  1.184     Cl |m| 0.00 to 0.17 Mn +4.48,+4.50,-4.51,+4.50 Ni +1.73,+1.73,+1.73,-1.73 Cu -0.60,-0.60,-0.60,-0.60



Our DFT code, the lowest of the runs with spin–orbit coupling, polymorph F3. Fully relativistic potentials give this energy a zero of its own.
r²SCAN+U gives a shell that isn't half full too little orbital moment, in an f shell by several times, so its orbital and total moments here are unreliable
Magnetization: |M| = 10.0009 μB,  M = (-0.4479, +5.5957, -8.2768) μB
E sigma→0 (E₀):  -124497.923131 eV
--- Hubbard shell moments (per corrected site; Tr N in electrons; μ in μ_B) ---
  shell 0 (Mn): Tr N=5.2273  μ_S=(-0.2124, +2.6525, -3.9234)  μ_L=(+0.0002, +0.0014, -0.0020)  μ=(-0.2122, +2.6538, -3.9254)
  shell 1 (Mn): Tr N=5.2276  μ_S=(-0.2126, +2.6550, -3.9272)  μ_L=(-0.0001, +0.0012, -0.0018)  μ=(-0.2127, +2.6561, -3.9290)
  shell 2 (Mn): Tr N=5.2256  μ_S=(+0.2127, -2.6566, +3.9296)  μ_L=(+0.0002, -0.0014, +0.0021)  μ=(+0.2129, -2.6581, +3.9317)
  shell 3 (Mn): Tr N=5.2279  μ_S=(-0.2126, +2.6547, -3.9267)  μ_L=(-0.0001, +0.0012, -0.0019)  μ=(-0.2127, +2.6559, -3.9286)
  shell 4 (Ni): Tr N=8.2674  μ_S=(-0.0768, +0.9589, -1.4183)  μ_L=(-0.0042, +0.0494, -0.0736)  μ=(-0.0809, +1.0083, -1.4919)
  (the other shells' lines are left out)

Our DFT code, high-frequency dielectric tensor by linear response in HSE06, polymorph F3, and the hybrid's share of exact exchange
  3.748   -0.000    0.007
 -0.000    3.491   -0.066
  0.007   -0.066    2.886
3 / trace = 3 / 10.124 = 0.296
Our DFT code warned that the k-mesh looks too coarse for this response.

On the structure relaxed in r2SCAN+EpsX+D4, polymorph F3 (54 atoms, P1, 21.193 Å³ an atom). The gaps are between the points of a coarse k-mesh, and so are upper limits
method and order                E (eV)         gap (eV)  net moment (μB)  moments (μB)
r2SCAN+EpsX+D4, lowest order    -124518.82842  4.264     10.0             Cl |m| 0.00 to 0.12 Mn +4.51,+4.52,-4.53,+4.52 Ni +1.76,+1.76,+1.76,-1.75 Cu -0.75,-0.75,-0.75,-0.74
r2SCAN+EpsX+D4, parallel spins  -124518.82864  4.22      32.0             Cl |m| 0.00 to 0.12 Mn +4.51,+4.52,+4.53,+4.52 Ni +1.76,+1.76,+1.76,+1.76 Cu +0.75,+0.75,+0.75,+0.75
HSE06+D4, lowest order          -124312.4746   2.238     10.0             Cl |m| 0.00 to 0.15 Mn +4.45,+4.47,-4.48,+4.47 Ni +1.69,+1.69,+1.69,-1.68 Cu -0.67,-0.67,-0.67,-0.67

The lowest order's own cell after that relaxation, and its moments over 0.3 μB, polymorph F3
a =  10.5023  -0.0028  -0.0005  (Å; length 10.502)
b =  -5.2416   9.3716  -0.0173  (Å; length 10.738)
c =  -3.5022  -3.8394  11.6365  (Å; length 12.744)
element  fractional position   moment (μB)
Mn       0.1930 0.8900 0.7481  +4.51
Mn       0.1359 0.7760 0.2483  +4.52
Mn       0.5272 0.2221 0.7483  -4.53
Mn       0.8031 0.1097 0.2501  +4.52
Ni       0.8014 0.7743 0.2492  +1.76
Ni       0.4700 0.1113 0.2490  +1.76
Ni       0.1376 0.4424 0.2486  +1.76
Ni       0.5312 0.8898 0.7480  -1.75
Cu       0.8482 0.8759 0.7408  -0.74
Cu       0.1861 0.2234 0.7487  -0.75
Cu       0.2042 0.5699 0.7578  -0.75
Cu       0.8668 0.2209 0.7481  -0.74

### Limits

An order is the lowest only among the collinear ones that were tried, and on the one state of the open shells that they started from. Any temperature is for classical spins with fitted couplings. For an open f shell that isn't half filled, those leave out the shell's large anisotropy, and the temperature is no prediction.

## Charges and bonding of Mn2Zn3Cu2Ni2Cl18 in polymorph F3

Values are weighted means over 3 orderings of this polymorph, ordering F3-279 (P1) (54%), ordering S1180 (P1) (20%) and ordering F3-898 (P1) (20%), which together stand for 94% of its weight at 300 K. Each one's share includes the orderings that it stands for, which have no DFT of their own. Their spin orders differ, so the means and the spread mix the effect of that with the effect of the atoms' order.

Bader's analysis divides space at the surfaces across which the electron density has no gradient, so that each nucleus has a basin. The basins were found in the density of all electrons, rebuilt from the projector-augmented waves, with the weights of Yu and Trinkle in critic2. The smooth valence density was then added up in them, since a grid can't resolve the cusps at the nuclei.

### Ordering F3-279 (P1)

The cell has 54 atoms, and these vectors in Å, which fix the axes x, y and z and all fractional coordinates: a₁ = (10.4630, 0.0023, -0.0004); a₂ = (5.2161, 9.3420, 0.0095); a₃ = (3.4786, 3.8110, 11.5681). The density is that of r²SCAN+rVV10 in VASP at 600 eV, on a 2×2×2 mesh of k-points, and is tabulated on a grid of 180×180×216 points. A Hubbard U − J of 1.7 eV on the d shell of Mn, 2.3 eV on the d shell of Ni and 3.3 eV on the d shell of Cu is added, as calculated in VASP for this composition (for Mn chosen within the range tried to match half of HSE06's gap; for Ni and Cu chosen within the range tried to match HSE06's moment), and the structure is kept as it was relaxed, without a U and with the relaxation's own spins. The spins are parallel, as in the relaxation, which need not be the lowest order.

```
       N       E                     dE             d eps       ncg     rms          rms(c)
DAV:   1     0.144940534800E+05    0.14494E+05   -0.20860E+05 14320   0.320E+03
DAV:   2     0.448766175623E+04   -0.10006E+05   -0.91288E+04 13640   0.127E+03
DAV:   3     0.749274405298E+03   -0.37384E+04   -0.35196E+04 16776   0.782E+02
DAV:   4    -0.249916714203E+03   -0.99919E+03   -0.87854E+03 21144   0.539E+02
DAV:   5    -0.499868799427E+03   -0.24995E+03   -0.22825E+03 21156   0.365E+02
DAV:   6    -0.581338458362E+03   -0.81470E+02   -0.78680E+02 21248   0.252E+02    0.624E+01
DAV:   7    -0.460636225144E+03    0.12070E+03   -0.49719E+02 20856   0.271E+02    0.683E+01
DAV:   8    -0.456918955171E+03    0.37173E+01   -0.14044E+02 19720   0.216E+02    0.211E+01
DAV:   9    -0.465916155492E+03   -0.89972E+01   -0.58582E+01 21040   0.727E+01    0.151E+01
DAV:  10    -0.467883669972E+03   -0.19675E+01   -0.17152E+01 20336   0.516E+01    0.883E+00
DAV:  11    -0.468654599788E+03   -0.77093E+00   -0.14269E+01 20888   0.426E+01    0.473E+00
DAV:  12    -0.469424409711E+03   -0.76981E+00   -0.58077E+00 17472   0.379E+01    0.272E+00
DAV:  13    -0.469708888730E+03   -0.28448E+00   -0.22705E+00 20720   0.144E+01    0.236E+00
DAV:  14    -0.469748354985E+03   -0.39466E-01   -0.56879E-01 21064   0.852E+00    0.176E+00
DAV:  15    -0.469753817052E+03   -0.54621E-02   -0.22213E-01 20536   0.491E+00    0.915E-01
DAV:  16    -0.469762898878E+03   -0.90818E-02   -0.96120E-02 20312   0.491E+00    0.460E-01
DAV:  17    -0.469766467560E+03   -0.35687E-02   -0.38290E-02 21120   0.177E+00    0.309E-01
DAV:  18    -0.469767054816E+03   -0.58726E-03   -0.11626E-02 20536   0.118E+00    0.197E-01
DAV:  19    -0.469767384728E+03   -0.32991E-03   -0.62959E-03 20880   0.763E-01    0.886E-02
DAV:  20    -0.469767295277E+03    0.89452E-04   -0.29810E-03 18024   0.790E-01    0.475E-02
DAV:  21    -0.469767349899E+03   -0.54623E-04   -0.11958E-03 17072   0.313E-01    0.349E-02
DAV:  22    -0.469767384394E+03   -0.34495E-04   -0.36043E-04 14632   0.172E-01    0.293E-02
DAV:  23    -0.469767426538E+03   -0.42144E-04   -0.13764E-04 11576   0.168E-01    0.146E-02
DAV:  24    -0.469767447121E+03   -0.20583E-04   -0.53817E-05  9672   0.104E-01    0.107E-02
DAV:  25    -0.469767459963E+03   -0.12842E-04   -0.44955E-05  9656   0.770E-02
   1 F= -.46976746E+03 E0= -.46976746E+03  d E =-.119584E-28  mag=    31.9996
```

This is critic2's table, with the atoms in order of atomic number. Volumes are in bohr³, each of 0.14818 Å³. The last column has the valence electrons in each basin, and the columns cp, ncp and mult, which label the sites, aren't used. Nor are Pop and Lap, the sums of the whole density and its Laplacian, which the cusps spoil.

```
* Integrated atomic properties
# Integrable properties 1 to 4
# Id   cp   ncp   Name  Z   mult     Volume            Pop             Lap          electrons
  1    1    1      Cl   17  --   1.74829567E+02  1.73569667E+01  3.38207751E-01  7.56197635E+00
  2    2    2      Cl   17  --   1.80209964E+02  1.76906424E+01 -3.33112386E-01  7.64166531E+00
  3    3    3      Cl   17  --   1.76088170E+02  1.73114821E+01  9.03413965E-02  7.57001026E+00
  4    4    4      Cl   17  --   1.73498587E+02  1.79564224E+01 -1.40054915E+00  7.56368841E+00
  5    5    5      Cl   17  --   1.74365408E+02  1.74740361E+01  5.67773250E-01  7.56790727E+00
  6    6    6      Cl   17  --   1.72396368E+02  1.73026971E+01 -6.27416102E-01  7.56289317E+00
  7    7    7      Cl   17  --   1.76867446E+02  1.74044410E+01 -7.37236138E-03  7.64774629E+00
  8    8    8      Cl   17  --   1.73499106E+02  1.74426937E+01 -7.22805009E-01  7.56241142E+00
  9    9    9      Cl   17  --   1.73901485E+02  1.73218078E+01 -3.72361165E-01  7.56365491E+00
  10   10   10     Cl   17  --   1.79869499E+02  1.78603183E+01  8.76129026E-01  7.67494631E+00
  11   11   11     Cl   17  --   1.82100006E+02  1.75322077E+01 -7.07148738E-01  7.67797336E+00
  12   12   12     Cl   17  --   1.76863776E+02  1.79472034E+01 -1.92931697E+00  7.57443318E+00
  13   13   13     Cl   17  --   1.78023118E+02  1.75843308E+01 -2.38891046E-01  7.64194984E+00
  14   14   14     Cl   17  --   1.75066518E+02  1.75326084E+01  7.59485870E-01  7.63453338E+00
  15   15   15     Cl   17  --   1.78881916E+02  1.75036236E+01  8.36149180E-03  7.63156177E+00
  16   16   16     Cl   17  --   1.83974768E+02  1.75744301E+01 -5.06276740E-01  7.67879913E+00
  17   17   17     Cl   17  --   1.73293358E+02  1.75412413E+01 -3.41526913E-01  7.59191270E+00
  18   18   18     Cl   17  --   1.74692921E+02  1.75068962E+01 -8.17878338E-01  7.59902816E+00
  19   19   19     Cl   17  --   1.75176847E+02  1.73643258E+01  1.98942365E+00  7.59458356E+00
  20   20   20     Cl   17  --   1.76416642E+02  1.78847215E+01  2.82905210E-01  7.62960220E+00
  21   21   21     Cl   17  --   1.79489823E+02  1.76134633E+01 -8.29027746E-01  7.64207770E+00
  22   22   22     Cl   17  --   1.74645015E+02  1.73962720E+01 -7.19106192E-01  7.59993739E+00
  23   23   23     Cl   17  --   1.78157171E+02  1.77212795E+01  2.14566572E+00  7.63477943E+00
  24   24   24     Cl   17  --   1.77862705E+02  1.75392758E+01 -3.49468643E-01  7.63372160E+00
  25   25   25     Cl   17  --   1.82767301E+02  1.77053540E+01  8.12262522E-02  7.64601556E+00
  26   26   26     Cl   17  --   1.77727072E+02  1.77373570E+01 -7.61854261E-01  7.60318859E+00
  27   27   27     Cl   17  --   1.74750727E+02  1.79860370E+01 -1.60672156E+00  7.56756590E+00
  28   28   28     Cl   17  --   1.76259287E+02  1.76086011E+01  3.28184930E-01  7.60718361E+00
  29   29   29     Cl   17  --   1.75820120E+02  1.76851489E+01 -2.19045126E+00  7.59929140E+00
  30   30   30     Cl   17  --   1.76094049E+02  1.74698608E+01  2.76344280E-02  7.59300042E+00
  31   31   31     Cl   17  --   1.78195885E+02  1.81600428E+01 -7.38047666E-01  7.63683632E+00
  32   32   32     Cl   17  --   1.80075320E+02  1.74585973E+01 -5.74283507E-01  7.61610542E+00
  33   33   33     Cl   17  --   1.73793570E+02  1.75018234E+01 -5.97516788E-01  7.60075566E+00
  34   34   34     Cl   17  --   1.80967160E+02  1.75629497E+01  1.45861656E+00  7.64540050E+00
  35   35   35     Cl   17  --   1.78651515E+02  1.74992922E+01 -9.99588314E-02  7.60691708E+00
  36   36   36     Cl   17  --   1.74150009E+02  1.73036683E+01 -3.56525047E-01  7.56159901E+00
  37   37   37     Mn   25  --   7.32739346E+01  2.33374467E+01 -9.34725043E-03  1.35649312E+01
  38   38   38     Mn   25  --   7.32222153E+01  2.32700974E+01 -2.50219346E-01  1.35620661E+01
  39   39   39     Mn   25  --   7.37316720E+01  2.32593454E+01  3.45371606E-01  1.35629729E+01
  40   40   40     Mn   25  --   7.36612088E+01  2.33144847E+01  1.08687776E+00  1.35623314E+01
  41   41   41     Ni   28  --   6.71189280E+01  2.62239437E+01 -4.39093115E-01  1.68273499E+01
  42   42   42     Ni   28  --   6.73079386E+01  2.68546683E+01  2.25555204E+00  1.68277758E+01
  43   43   43     Ni   28  --   6.67229034E+01  2.64372812E+01 -3.07980636E-01  1.68276308E+01
  44   44   44     Ni   28  --   6.71793520E+01  2.79209356E+01 -2.33728846E-01  1.68263853E+01
  45   45   45     Cu   29  --   6.93966363E+01  2.68666334E+01  1.08411434E+00  1.79214758E+01
  46   46   46     Cu   29  --   7.03887933E+01  2.73247279E+01  2.27934762E-01  1.79320876E+01
  47   47   47     Cu   29  --   6.95109890E+01  2.73114677E+01  1.09947448E+00  1.79322495E+01
  48   48   48     Cu   29  --   6.89886019E+01  2.70142986E+01  1.66756247E-01  1.79303164E+01
  49   49   49     Zn   30  --   6.95455270E+01  2.79663449E+01 -5.47125509E-01  1.07944130E+01
  50   50   50     Zn   30  --   7.00003100E+01  2.78605855E+01  2.43381048E+00  1.07922943E+01
  51   51   51     Zn   30  --   6.99078922E+01  2.78207745E+01 -4.38649918E-01  1.07908419E+01
  52   52   52     Zn   30  --   6.92608940E+01  2.80112214E+01  6.91009883E-01  1.07925921E+01
  53   53   53     Zn   30  --   6.93726079E+01  2.82874124E+01  2.37316942E+00  1.07927665E+01
  54   54   54     Zn   30  --   6.90625929E+01  2.83046787E+01 -1.66426552E+00  1.07938686E+01
------------------------------------------------------------------------------------------------
  Sum                            7.62707520E+03  1.11042847E+03 -2.51132448E-12  5.32000002E+02
```

critic2 took 41.2 s, reading the grids included, with 16 threads (AMD EPYC).

The basins hold 532.000 of the cell's 532 valence electrons, and fill 1130.22 of its 1130.22 Å³. An atom's charge is the valence count that the calculation gives it, less the electrons N in its basin. Its radius is that of a sphere of the basin's volume.

The moments are sums of VASP's spin density in soft-edged spheres round the atoms, as large as can be without overlapping (radii Cl 1.03 Å, Mn 1.11 Å, Cu 1.03 Å, Ni 1.07 Å). They miss the spin between the spheres, so they can lie below VASP's projected moments.

| Site | Atoms | Fractional position | Valence | N | Charge (e) | Volume (Å³) | Radius (Å) | Moment in a sphere (μB) |
| --- | --- | --- | --- | --- | --- | --- | --- | --- |
| Mn1 | 1 | 0.306 0.892 0.242 | 15 | 13.565 | +1.435 | 10.86 | 1.37 | +4.44 |
| Mn2 | 1 | 0.972 0.225 0.250 | 15 | 13.562 | +1.438 | 10.85 | 1.37 | +4.44 |
| Mn3 | 1 | 0.358 0.443 0.754 | 15 | 13.563 | +1.437 | 10.93 | 1.38 | +4.44 |
| Mn4 | 1 | 0.358 0.106 0.754 | 15 | 13.562 | +1.438 | 10.92 | 1.38 | +4.44 |
| Zn1 | 1 | 0.639 0.214 0.258 | 12 | 10.794 | +1.206 | 10.31 | 1.35 | 0.00 |
| Zn2 | 1 | 0.698 0.783 0.743 | 12 | 10.792 | +1.208 | 10.37 | 1.35 | 0.00 |
| Zn3 | 1 | 0.974 0.559 0.248 | 12 | 10.791 | +1.209 | 10.36 | 1.35 | 0.00 |
| Zn4 | 1 | 0.643 0.887 0.250 | 12 | 10.793 | +1.207 | 10.26 | 1.35 | 0.00 |
| Zn5 | 1 | 0.699 0.119 0.741 | 12 | 10.793 | +1.207 | 10.28 | 1.35 | 0.00 |
| Zn6 | 1 | 0.312 0.217 0.257 | 12 | 10.794 | +1.206 | 10.23 | 1.35 | 0.00 |
| Cu1 | 1 | 0.309 0.558 0.247 | 19 | 17.922 | +1.078 | 10.28 | 1.35 | +0.69 |
| Cu2 | 1 | 0.026 0.113 0.748 | 19 | 17.932 | +1.068 | 10.43 | 1.36 | +0.68 |
| Cu3 | 1 | 0.029 0.780 0.749 | 19 | 17.932 | +1.068 | 10.30 | 1.35 | +0.68 |
| Cu4 | 1 | 0.024 0.446 0.749 | 19 | 17.930 | +1.070 | 10.22 | 1.35 | +0.68 |
| Ni1 | 1 | 0.696 0.453 0.745 | 18 | 16.827 | +1.173 | 9.95 | 1.33 | +1.69 |
| Ni2 | 1 | 0.361 0.773 0.753 | 18 | 16.828 | +1.172 | 9.97 | 1.34 | +1.69 |
| Ni3 | 1 | 0.975 0.891 0.246 | 18 | 16.828 | +1.172 | 9.89 | 1.33 | +1.69 |
| Ni4 | 1 | 0.640 0.555 0.249 | 18 | 16.826 | +1.174 | 9.95 | 1.33 | +1.69 |
| Cl1 | 1 | 0.924 0.414 0.628 | 7 | 7.562 | -0.562 | 25.91 | 1.84 | +0.12 |
| Cl2 | 1 | 0.072 0.291 0.369 | 7 | 7.642 | -0.642 | 26.70 | 1.85 | +0.03 |
| Cl3 | 1 | 0.218 0.496 0.137 | 7 | 7.570 | -0.570 | 26.09 | 1.84 | +0.07 |
| Cl4 | 1 | 0.795 0.187 0.857 | 7 | 7.564 | -0.564 | 25.71 | 1.83 | +0.10 |
| Cl5 | 1 | 0.931 0.742 0.629 | 7 | 7.568 | -0.568 | 25.84 | 1.83 | +0.07 |
| Cl6 | 1 | 0.079 0.625 0.359 | 7 | 7.563 | -0.563 | 25.55 | 1.83 | +0.10 |
| Cl7 | 1 | 0.197 0.845 0.122 | 7 | 7.648 | -0.648 | 26.21 | 1.84 | +0.07 |
| Cl8 | 1 | 0.796 0.509 0.860 | 7 | 7.562 | -0.562 | 25.71 | 1.83 | +0.11 |
| Cl9 | 1 | 0.930 0.077 0.628 | 7 | 7.564 | -0.564 | 25.77 | 1.83 | +0.07 |
| Cl10 | 1 | 0.066 0.950 0.367 | 7 | 7.675 | -0.675 | 26.65 | 1.85 | +0.09 |
| Cl11 | 1 | 0.215 0.171 0.129 | 7 | 7.678 | -0.678 | 26.98 | 1.86 | +0.05 |
| Cl12 | 1 | 0.802 0.844 0.861 | 7 | 7.574 | -0.574 | 26.21 | 1.84 | +0.07 |
| Cl13 | 1 | 0.599 0.393 0.630 | 7 | 7.642 | -0.642 | 26.38 | 1.85 | +0.07 |
| Cl14 | 1 | 0.728 0.294 0.368 | 7 | 7.635 | -0.635 | 25.94 | 1.84 | +0.07 |
| Cl15 | 1 | 0.871 0.502 0.131 | 7 | 7.632 | -0.632 | 26.51 | 1.85 | +0.07 |
| Cl16 | 1 | 0.470 0.165 0.870 | 7 | 7.679 | -0.679 | 27.26 | 1.87 | +0.05 |
| Cl17 | 1 | 0.592 0.719 0.634 | 7 | 7.592 | -0.592 | 25.68 | 1.83 | +0.08 |
| Cl18 | 1 | 0.736 0.615 0.365 | 7 | 7.599 | -0.599 | 25.89 | 1.84 | +0.04 |
| Cl19 | 1 | 0.880 0.828 0.132 | 7 | 7.595 | -0.595 | 25.96 | 1.84 | +0.04 |
| Cl20 | 1 | 0.467 0.509 0.866 | 7 | 7.630 | -0.630 | 26.14 | 1.84 | +0.11 |
| Cl21 | 1 | 0.599 0.055 0.628 | 7 | 7.642 | -0.642 | 26.60 | 1.85 | +0.03 |
| Cl22 | 1 | 0.748 0.940 0.367 | 7 | 7.600 | -0.600 | 25.88 | 1.83 | +0.04 |
| Cl23 | 1 | 0.871 0.158 0.134 | 7 | 7.635 | -0.635 | 26.40 | 1.85 | +0.07 |
| Cl24 | 1 | 0.464 0.828 0.867 | 7 | 7.634 | -0.634 | 26.36 | 1.85 | +0.07 |
| Cl25 | 1 | 0.251 0.385 0.633 | 7 | 7.646 | -0.646 | 27.08 | 1.86 | +0.11 |
| Cl26 | 1 | 0.412 0.265 0.376 | 7 | 7.603 | -0.603 | 26.34 | 1.85 | 0.00 |
| Cl27 | 1 | 0.538 0.495 0.138 | 7 | 7.568 | -0.568 | 25.90 | 1.84 | +0.11 |
| Cl28 | 1 | 0.118 0.151 0.870 | 7 | 7.607 | -0.607 | 26.12 | 1.84 | +0.09 |
| Cl29 | 1 | 0.257 0.721 0.636 | 7 | 7.599 | -0.599 | 26.05 | 1.84 | +0.13 |
| Cl30 | 1 | 0.404 0.609 0.362 | 7 | 7.593 | -0.593 | 26.09 | 1.84 | +0.13 |
| Cl31 | 1 | 0.554 0.817 0.130 | 7 | 7.637 | -0.637 | 26.41 | 1.85 | +0.07 |
| Cl32 | 1 | 0.119 0.482 0.872 | 7 | 7.616 | -0.616 | 26.68 | 1.85 | +0.09 |
| Cl33 | 1 | 0.258 0.037 0.638 | 7 | 7.601 | -0.601 | 25.75 | 1.83 | +0.13 |
| Cl34 | 1 | 0.408 0.944 0.369 | 7 | 7.645 | -0.645 | 26.82 | 1.86 | +0.03 |
| Cl35 | 1 | 0.546 0.157 0.134 | 7 | 7.607 | -0.607 | 26.47 | 1.85 | 0.00 |
| Cl36 | 1 | 0.131 0.813 0.868 | 7 | 7.562 | -0.562 | 25.81 | 1.83 | +0.11 |

For an error bar the charges were found again in r²SCAN+U with lighter settings: 500 eV, a 1×1×1 mesh, a grid of 144×150×180 points and no rVV10.

```
* Integrated atomic properties
# Integrable properties 1 to 4
# Id   cp   ncp   Name  Z   mult     Volume            Pop             Lap          electrons
  1    1    1      Cl   17  --   1.74935158E+02  1.96500855E+01  2.54331667E+00  7.56391360E+00
  2    2    2      Cl   17  --   1.80318213E+02  1.71627908E+01  6.40437594E-01  7.64523981E+00
  3    3    3      Cl   17  --   1.76186103E+02  1.70948829E+01 -1.67645389E+00  7.57222827E+00
  4    4    4      Cl   17  --   1.73596210E+02  1.71737453E+01  1.23868588E+00  7.56568058E+00
  5    5    5      Cl   17  --   1.74494991E+02  1.72685387E+01 -8.44136775E-01  7.57054723E+00
  6    6    6      Cl   17  --   1.72509743E+02  1.71566333E+01 -2.50150959E+00  7.56488441E+00
  7    7    7      Cl   17  --   1.77062907E+02  1.78513436E+01  7.49371658E-01  7.65238115E+00
  8    8    8      Cl   17  --   1.73602526E+02  1.74709530E+01 -2.84500939E+00  7.56440269E+00
  9    9    9      Cl   17  --   1.74026210E+02  1.74571164E+01 -4.06903883E+00  7.56612415E+00
  10   10   10     Cl   17  --   1.80020953E+02  1.74572475E+01 -1.81126838E+00  7.67875752E+00
  11   11   11     Cl   17  --   1.82216886E+02  1.75724306E+01  1.45558934E+00  7.68104611E+00
  12   12   12     Cl   17  --   1.76944571E+02  1.74728884E+01 -1.90843396E+00  7.57662521E+00
  13   13   13     Cl   17  --   1.78174605E+02  1.75649886E+01 -8.69272356E-01  7.64527832E+00
  14   14   14     Cl   17  --   1.75201071E+02  1.81852668E+01  5.52951996E-01  7.63816209E+00
  15   15   15     Cl   17  --   1.79019329E+02  1.71571573E+01 -2.57958176E-01  7.63392336E+00
  16   16   16     Cl   17  --   1.84106049E+02  1.72226208E+01  2.16765877E+00  7.68141104E+00
  17   17   17     Cl   17  --   1.73427007E+02  1.84676605E+01  1.18267292E+00  7.59471609E+00
  18   18   18     Cl   17  --   1.74817238E+02  1.82226630E+01 -3.62464580E+00  7.60206994E+00
  19   19   19     Cl   17  --   1.75293370E+02  1.80239679E+01 -6.55495239E-01  7.59743427E+00
  20   20   20     Cl   17  --   1.76598646E+02  1.73806129E+01  1.09049867E+00  7.63253166E+00
  21   21   21     Cl   17  --   1.79595820E+02  1.73839859E+01 -5.78452432E-02  7.64472162E+00
  22   22   22     Cl   17  --   1.74747931E+02  1.80120407E+01  4.15134996E-02  7.60311838E+00
  23   23   23     Cl   17  --   1.78300085E+02  1.76791616E+01  2.60170381E+00  7.63815466E+00
  24   24   24     Cl   17  --   1.78003598E+02  1.88620407E+01  8.78493346E-01  7.63627097E+00
  25   25   25     Cl   17  --   1.82897764E+02  1.81400675E+01 -6.09682335E-01  7.64850981E+00
  26   26   26     Cl   17  --   1.77855503E+02  1.73844130E+01  1.69541344E+00  7.60705121E+00
  27   27   27     Cl   17  --   1.74846508E+02  1.72532457E+01  5.48742831E-02  7.56947322E+00
  28   28   28     Cl   17  --   1.76422552E+02  1.73184768E+01 -1.71835243E+00  7.61002529E+00
  29   29   29     Cl   17  --   1.75953475E+02  1.74089447E+01  3.66426886E-01  7.60153888E+00
  30   30   30     Cl   17  --   1.76241630E+02  1.73364316E+01  3.65197713E-01  7.59497562E+00
  31   31   31     Cl   17  --   1.78334279E+02  1.72683418E+01 -9.39202043E-01  7.64019494E+00
  32   32   32     Cl   17  --   1.80230351E+02  1.76377495E+01 -9.19610086E-01  7.61923019E+00
  33   33   33     Cl   17  --   1.73929638E+02  1.74065776E+01  2.12023626E+00  7.60308932E+00
  34   34   34     Cl   17  --   1.81085867E+02  1.72445306E+01 -1.59842703E+00  7.64907506E+00
  35   35   35     Cl   17  --   1.78747534E+02  1.73302268E+01 -1.28996932E+00  7.61041607E+00
  36   36   36     Cl   17  --   1.74274413E+02  1.86803046E+01  3.32206684E+00  7.56355117E+00
  37   37   37     Mn   25  --   7.29073167E+01  2.29147216E+01 -1.15919787E+00  1.35562470E+01
  38   38   38     Mn   25  --   7.28511495E+01  2.62997671E+01 -3.35253148E+00  1.35532037E+01
  39   39   39     Mn   25  --   7.33265402E+01  2.29773882E+01 -2.44671408E+00  1.35539546E+01
  40   40   40     Mn   25  --   7.32610535E+01  2.26680688E+01 -2.89811994E+00  1.35533558E+01
  41   41   41     Ni   28  --   6.68549271E+01  3.17918285E+01  5.53081030E+00  1.68228493E+01
  42   42   42     Ni   28  --   6.70263969E+01  2.61236021E+01 -6.06044133E-01  1.68232195E+01
  43   43   43     Ni   28  --   6.64847773E+01  2.59186695E+01  2.24332825E+00  1.68235475E+01
  44   44   44     Ni   28  --   6.69111242E+01  2.64096193E+01  3.62174785E+00  1.68218663E+01
  45   45   45     Cu   29  --   6.92412652E+01  2.65684682E+01  1.10397265E-01  1.79203829E+01
  46   46   46     Cu   29  --   7.02808346E+01  2.69986581E+01  9.60426626E-01  1.79316969E+01
  47   47   47     Cu   29  --   6.93850361E+01  3.17737047E+01  9.66621387E-01  1.79315084E+01
  48   48   48     Cu   29  --   6.88709793E+01  2.69685551E+01  2.64270054E+00  1.79292548E+01
  49   49   49     Zn   30  --   6.93168201E+01  2.77999174E+01 -1.38084880E+00  1.07871606E+01
  50   50   50     Zn   30  --   6.97282692E+01  2.77673811E+01 -1.61393313E+00  1.07847770E+01
  51   51   51     Zn   30  --   6.96234312E+01  2.88264653E+01  2.68151804E+00  1.07829105E+01
  52   52   52     Zn   30  --   6.90189040E+01  2.81548019E+01  7.38042681E-01  1.07851164E+01
  53   53   53     Zn   30  --   6.91326323E+01  2.74985190E+01 -1.48020123E+00  1.07856010E+01
  54   54   54     Zn   30  --   6.88350035E+01  2.82285989E+01  5.71199004E-01  1.07865979E+01
------------------------------------------------------------------------------------------------
  Sum                            7.62707520E+03  1.12104887E+03  7.78044296E-13  5.32000004E+02
```

critic2 took 10.7 s, reading the grids included, with 16 threads (AMD EPYC).

Then they were found with those settings in the hybrid HSE06, with no U.

```
       N       E                     dE             d eps       ncg     rms          rms(c)
DAV:   1    -0.256907301063E+03   -0.25691E+03   -0.50606E+00  2112   0.387E+01    0.336E+00
DAV:   2    -0.257089203983E+03   -0.18190E+00   -0.19289E+00  2416   0.102E+01    0.363E+00
DAV:   3    -0.257087385846E+03    0.18181E-02   -0.15628E-01  2000   0.723E+00    0.316E+00
DAV:   4    -0.257100857496E+03   -0.13472E-01   -0.11723E-01  2048   0.243E+00    0.247E+00
DAV:   5    -0.257101677783E+03   -0.82029E-03   -0.18657E-02  1872   0.226E+00    0.183E+00
DAV:   6    -0.257100646877E+03    0.10309E-02   -0.37927E-03  1072   0.165E+00    0.137E+00
DAV:   7    -0.257100599386E+03    0.47491E-04   -0.31816E-03  1040   0.701E-01    0.104E+00
DAV:   8    -0.257100732916E+03   -0.13353E-03   -0.23996E-03   864   0.582E-01    0.784E-01
DAV:   9    -0.257100865842E+03   -0.13293E-03   -0.16407E-03   864   0.385E-01    0.594E-01
DAV:  10    -0.257100916881E+03   -0.51038E-04   -0.90514E-04   800   0.525E-01    0.451E-01
DAV:  11    -0.257100966631E+03   -0.49751E-04   -0.66709E-04   800   0.341E-01    0.344E-01
DAV:  12    -0.257101027434E+03   -0.60803E-04   -0.68314E-04   768   0.432E-01    0.263E-01
DAV:  13    -0.257101078585E+03   -0.51151E-04   -0.52407E-04   752   0.340E-01    0.203E-01
DAV:  14    -0.257101133066E+03   -0.54481E-04   -0.52119E-04   752   0.353E-01
   1 F= -.25710113E+03 E0= -.25710113E+03  d E =-.281068E-46  mag=    32.0000
```

```
* Integrated atomic properties
# Integrable properties 1 to 4
# Id   cp   ncp   Name  Z   mult     Volume            Pop             Lap          electrons
  1    1    1      Cl   17  --   1.74659259E+02  1.96477200E+01  2.02320835E+00  7.56124507E+00
  2    2    2      Cl   17  --   1.80450674E+02  1.71650842E+01  9.23382654E-01  7.64784390E+00
  3    3    3      Cl   17  --   1.76303079E+02  1.70977255E+01 -1.59574935E+00  7.57534499E+00
  4    4    4      Cl   17  --   1.73481219E+02  1.71726454E+01  1.16662910E+00  7.56462937E+00
  5    5    5      Cl   17  --   1.74417870E+02  1.72706763E+01 -2.68391670E-01  7.57243688E+00
  6    6    6      Cl   17  --   1.72416532E+02  1.71558213E+01 -2.54261211E+00  7.56435552E+00
  7    7    7      Cl   17  --   1.76780362E+02  1.78478009E+01  6.90665536E-01  7.64875832E+00
  8    8    8      Cl   17  --   1.73525543E+02  1.74697155E+01 -3.02733894E+00  7.56319544E+00
  9    9    9      Cl   17  --   1.73952537E+02  1.74587694E+01 -4.03824668E+00  7.56763967E+00
  10   10   10     Cl   17  --   1.79775598E+02  1.74527425E+01 -1.64845636E+00  7.67434971E+00
  11   11   11     Cl   17  --   1.82170641E+02  1.75720516E+01  1.45607468E+00  7.68104574E+00
  12   12   12     Cl   17  --   1.77047208E+02  1.74759836E+01 -1.96185798E+00  7.57987455E+00
  13   13   13     Cl   17  --   1.78085340E+02  1.75630988E+01 -1.27057927E+00  7.64328300E+00
  14   14   14     Cl   17  --   1.75112149E+02  1.81833587E+01  5.41041616E-01  7.63640225E+00
  15   15   15     Cl   17  --   1.78958544E+02  1.71557578E+01 -3.65601241E-01  7.63275630E+00
  16   16   16     Cl   17  --   1.84061663E+02  1.72224443E+01  2.06326536E+00  7.68143309E+00
  17   17   17     Cl   17  --   1.73311731E+02  1.84651398E+01  1.49349342E+00  7.59193205E+00
  18   18   18     Cl   17  --   1.74899760E+02  1.82237059E+01 -3.34280315E+00  7.60325911E+00
  19   19   19     Cl   17  --   1.75397605E+02  1.80248816E+01 -6.73093519E-01  7.59847189E+00
  20   20   20     Cl   17  --   1.76314599E+02  1.73750956E+01  1.15960257E+00  7.62677868E+00
  21   21   21     Cl   17  --   1.79719109E+02  1.73864985E+01 -1.16099804E-01  7.64727155E+00
  22   22   22     Cl   17  --   1.74834806E+02  1.80130824E+01 -9.76995878E-02  7.60426041E+00
  23   23   23     Cl   17  --   1.78234060E+02  1.76777099E+01  2.64368489E+00  7.63689609E+00
  24   24   24     Cl   17  --   1.77943584E+02  1.88607357E+01  1.17650447E+00  7.63485770E+00
  25   25   25     Cl   17  --   1.82681017E+02  1.81377236E+01 -5.20917156E-01  7.64622671E+00
  26   26   26     Cl   17  --   1.77977714E+02  1.73887890E+01  1.67681944E+00  7.61162728E+00
  27   27   27     Cl   17  --   1.74738115E+02  1.72517030E+01  1.04598287E-01  7.56830778E+00
  28   28   28     Cl   17  --   1.76153351E+02  1.73169666E+01 -1.65275263E+00  7.60833988E+00
  29   29   29     Cl   17  --   1.75707367E+02  1.74053429E+01  4.24793134E-01  7.59790303E+00
  30   30   30     Cl   17  --   1.76003411E+02  1.73328417E+01  2.73212530E-01  7.59155569E+00
  31   31   31     Cl   17  --   1.78251868E+02  1.72666546E+01 -9.31401369E-01  7.63874321E+00
  32   32   32     Cl   17  --   1.79983721E+02  1.76368277E+01 -1.32070475E+00  7.61806999E+00
  33   33   33     Cl   17  --   1.73652446E+02  1.74029442E+01  1.97045202E+00  7.59939294E+00
  34   34   34     Cl   17  --   1.81219704E+02  1.72467667E+01 -1.67382707E+00  7.65168743E+00
  35   35   35     Cl   17  --   1.79048619E+02  1.73354325E+01 -1.29018801E+00  7.61604584E+00
  36   36   36     Cl   17  --   1.73968532E+02  1.86776825E+01  3.38311157E+00  7.56060451E+00
  37   37   37     Mn   25  --   7.33128717E+01  2.29212504E+01 -1.09293604E+00  1.35622753E+01
  38   38   38     Mn   25  --   7.32527545E+01  2.63063336E+01 -3.59625991E+00  1.35592557E+01
  39   39   39     Mn   25  --   7.37261664E+01  2.29837396E+01 -2.44165989E+00  1.35597065E+01
  40   40   40     Mn   25  --   7.36581581E+01  2.26744258E+01 -2.82321431E+00  1.35591553E+01
  41   41   41     Ni   28  --   6.74274252E+01  3.18067237E+01  5.85832090E+00  1.68379895E+01
  42   42   42     Ni   28  --   6.75949245E+01  2.61382349E+01 -8.77573403E-01  1.68380053E+01
  43   43   43     Ni   28  --   6.70598086E+01  2.59340739E+01  2.16195650E+00  1.68391801E+01
  44   44   44     Ni   28  --   6.74798843E+01  2.64243284E+01  3.54948937E+00  1.68368404E+01
  45   45   45     Cu   29  --   6.96859378E+01  2.65677432E+01  9.82982811E-02  1.79191416E+01
  46   46   46     Cu   29  --   7.07162075E+01  2.69977466E+01  9.43559558E-01  1.79302632E+01
  47   47   47     Cu   29  --   6.98353373E+01  3.17735677E+01  1.03812969E+00  1.79308641E+01
  48   48   48     Cu   29  --   6.93341205E+01  2.69689114E+01  2.73976193E+00  1.79292296E+01
  49   49   49     Zn   30  --   6.88305119E+01  2.77895478E+01 -1.41012644E+00  1.07769728E+01
  50   50   50     Zn   30  --   6.92244099E+01  2.77566660E+01 -1.64592569E+00  1.07741217E+01
  51   51   51     Zn   30  --   6.91258806E+01  2.88157420E+01  2.78716318E+00  1.07724095E+01
  52   52   52     Zn   30  --   6.85443303E+01  2.81445614E+01  8.13674353E-01  1.07750412E+01
  53   53   53     Zn   30  --   6.86575085E+01  2.74884708E+01 -1.48441914E+00  1.07756450E+01
  54   54   54     Zn   30  --   6.83696217E+01  2.82188880E+01  5.49542090E-01  1.07770817E+01
------------------------------------------------------------------------------------------------
  Sum                            7.62707520E+03  1.12104888E+03 -1.50847113E-11  5.32000004E+02
```

The error bar is the root of the sum of the squares of the two changes in each element's mean. It covers the settings and the choice between these two functionals, and not the choice of how to divide space.

| Element | First run (e) | Lighter settings (e) | HSE06 (e) | ± |
| --- | --- | --- | --- | --- |
| Mn | +1.437 | +1.446 | +1.440 | 0.011 |
| Zn | +1.207 | +1.215 | +1.225 | 0.013 |
| Cu | +1.071 | +1.072 | +1.073 | 0.001 |
| Ni | +1.173 | +1.177 | +1.162 | 0.016 |
| Cl | -0.610 | -0.613 | -0.612 | 0.003 |

Hirshfeld's rule divides space otherwise. It shares the density at each point among the atoms in proportion to their free, neutral densities, and usually gives smaller charges. Here it was applied to the smooth valence density of the first run.

```
* Integrated atomic properties
# Integrable properties 1 to 4
# Id   cp   ncp   Name  Z   mult     Volume            Pop             Lap          electrons
  1    1    1      Cl   17  --   1.53358826E+02  1.69463777E+01 -5.13620779E-01  7.16133083E+00
  2    2    2      Cl   17  --   1.52697070E+02  1.71848570E+01 -8.04758169E-01  7.13880997E+00
  3    3    3      Cl   17  --   1.53531377E+02  1.68892096E+01 -5.69655696E-01  7.15287320E+00
  4    4    4      Cl   17  --   1.51318762E+02  1.75135321E+01 -5.94252883E-01  7.12795124E+00
  5    5    5      Cl   17  --   1.53284282E+02  1.70763141E+01 -4.95735178E-01  7.17697234E+00
  6    6    6      Cl   17  --   1.50614717E+02  1.68590613E+01 -5.99977965E-01  7.12640181E+00
  7    7    7      Cl   17  --   1.49314183E+02  1.68993799E+01 -7.81588837E-01  7.15096008E+00
  8    8    8      Cl   17  --   1.51364259E+02  1.70003639E+01 -5.83061735E-01  7.12772634E+00
  9    9    9      Cl   17  --   1.52799084E+02  1.69228364E+01 -4.85425842E-01  7.17173119E+00
  10   10   10     Cl   17  --   1.49427421E+02  1.72872744E+01 -9.45536010E-01  7.11000195E+00
  11   11   11     Cl   17  --   1.50533854E+02  1.69744131E+01 -9.36108672E-01  7.12540547E+00
  12   12   12     Cl   17  --   1.54488327E+02  1.75262242E+01 -5.72298525E-01  7.15819210E+00
  13   13   13     Cl   17  --   1.49987288E+02  1.70598956E+01 -8.37815087E-01  7.12335671E+00
  14   14   14     Cl   17  --   1.48262525E+02  1.70086104E+01 -8.19826621E-01  7.11631888E+00
  15   15   15     Cl   17  --   1.51334280E+02  1.69835486E+01 -8.13475371E-01  7.11714960E+00
  16   16   16     Cl   17  --   1.52060479E+02  1.70179920E+01 -9.35297333E-01  7.12751821E+00
  17   17   17     Cl   17  --   1.49098619E+02  1.70512799E+01 -7.22311661E-01  7.10801710E+00
  18   18   18     Cl   17  --   1.50462615E+02  1.70326288E+01 -7.02786968E-01  7.12823033E+00
  19   19   19     Cl   17  --   1.51578394E+02  1.68935425E+01 -6.78808659E-01  7.12734452E+00
  20   20   20     Cl   17  --   1.48681018E+02  1.73447496E+01 -8.40655491E-01  7.09819576E+00
  21   21   21     Cl   17  --   1.51870432E+02  1.71073800E+01 -8.07221326E-01  7.13887905E+00
  22   22   22     Cl   17  --   1.50836110E+02  1.69251456E+01 -6.90517339E-01  7.13231392E+00
  23   23   23     Cl   17  --   1.50515125E+02  1.71979340E+01 -8.26129902E-01  7.11700867E+00
  24   24   24     Cl   17  --   1.49906800E+02  1.70166057E+01 -8.25583781E-01  7.11671855E+00
  25   25   25     Cl   17  --   1.53429382E+02  1.71820238E+01 -8.30517149E-01  7.13153374E+00
  26   26   26     Cl   17  --   1.54435004E+02  1.73093032E+01 -5.98729033E-01  7.17698759E+00
  27   27   27     Cl   17  --   1.51947021E+02  1.75452558E+01 -6.00255271E-01  7.13444138E+00
  28   28   28     Cl   17  --   1.50900633E+02  1.71531915E+01 -6.38283389E-01  7.16162962E+00
  29   29   29     Cl   17  --   1.50313124E+02  1.71907527E+01 -7.18234954E-01  7.11448287E+00
  30   30   30     Cl   17  --   1.50796336E+02  1.69800272E+01 -7.05841405E-01  7.11295952E+00
  31   31   31     Cl   17  --   1.50371484E+02  1.76366441E+01 -8.22767060E-01  7.11918217E+00
  32   32   32     Cl   17  --   1.53990434E+02  1.70050483E+01 -6.53507603E-01  7.17190743E+00
  33   33   33     Cl   17  --   1.48751754E+02  1.70076978E+01 -7.26122905E-01  7.11606408E+00
  34   34   34     Cl   17  --   1.53225268E+02  1.70571789E+01 -8.08754715E-01  7.14256459E+00
  35   35   35     Cl   17  --   1.54601138E+02  1.70468409E+01 -6.72231207E-01  7.15502710E+00
  36   36   36     Cl   17  --   1.52169759E+02  1.68897956E+01 -5.24303787E-01  7.15763706E+00
  37   37   37     Mn   25  --   1.45515807E+02  2.45848358E+01  2.28203043E+00  1.47966621E+01
  38   38   38     Mn   25  --   1.45740154E+02  2.45177230E+01  2.28726585E+00  1.47935406E+01
  39   39   39     Mn   25  --   1.47332397E+02  2.45046315E+01  2.29352217E+00  1.47932304E+01
  40   40   40     Mn   25  --   1.46959770E+02  2.45637826E+01  2.30347582E+00  1.47962453E+01
  41   41   41     Ni   28  --   1.17221815E+02  2.72620680E+01  1.51477049E+00  1.78470159E+01
  42   42   42     Ni   28  --   1.16864729E+02  2.78855360E+01  1.48486391E+00  1.78404308E+01
  43   43   43     Ni   28  --   1.15723537E+02  2.74746673E+01  1.48501584E+00  1.78460645E+01
  44   44   44     Ni   28  --   1.17202799E+02  2.89567770E+01  1.49474167E+00  1.78435664E+01
  45   45   45     Cu   29  --   1.07411135E+02  2.75908545E+01  7.62764428E-01  1.86233738E+01
  46   46   46     Cu   29  --   1.08261797E+02  2.80426099E+01  7.33289073E-01  1.86275555E+01
  47   47   47     Cu   29  --   1.07535045E+02  2.80364296E+01  7.41406430E-01  1.86345826E+01
  48   48   48     Cu   29  --   1.06668898E+02  2.77371080E+01  7.21185036E-01  1.86304851E+01
  49   49   49     Zn   30  --   1.15018313E+02  2.88484323E+01  1.25879885E+00  1.16762599E+01
  50   50   50     Zn   30  --   1.16226400E+02  2.87409441E+01  1.27501921E+00  1.16727657E+01
  51   51   51     Zn   30  --   1.16218584E+02  2.87012925E+01  1.27681070E+00  1.16712380E+01
  52   52   52     Zn   30  --   1.14910273E+02  2.88951858E+01  1.26472313E+00  1.16761856E+01
  53   53   53     Zn   30  --   1.15341497E+02  2.91705395E+01  1.25231464E+00  1.16760206E+01
  54   54   54     Zn   30  --   1.14665063E+02  2.91921340E+01  1.25000062E+00  1.16809536E+01
------------------------------------------------------------------------------------------------
  Sum                            7.62707520E+03  1.11042847E+03 -3.04456016E-10  5.32000002E+02
```

critic2 took 40.9 s, reading the grids included, with 16 threads (AMD EPYC).

| Element | Valence | Mean N | Hirshfeld charge (e) | Bader charge (e) |
| --- | --- | --- | --- | --- |
| Mn | 15 | 14.795 | +0.205 | +1.437 |
| Zn | 12 | 11.676 | +0.324 | +1.207 |
| Cu | 19 | 18.629 | +0.371 | +1.071 |
| Ni | 18 | 17.844 | +0.156 | +1.173 |
| Cl | 7 | 7.135 | -0.135 | -0.610 |

The nominal charges are oxidation states that were assumed with the composition, and not calculated, so they need not be this structure's. Against them the mean Bader charges are Mn +1.44 for +2 (72%), Zn +1.21 for +2 (60%), Cu +1.07 for +2 (54%), Ni +1.17 for +2 (59%) and Cl -0.61 for -1 (61%).

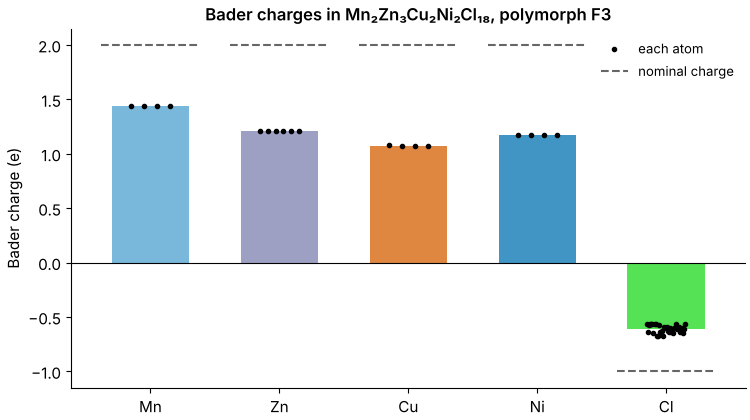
Ordering F3-279 (P1). The Bader charge of each atom (dots) and each element's mean (bars), with the assumed nominal charges (dashed).

Neighbours are pairs with no third atom in the sphere that they span, and within 1.2 times either atom's nearest distance, with each distance scaled by the two covalent radii. A contact with under a fifth of the density of the densest one between the same elements is left out, as is one whose line dips twice. Along each pair's straight line the density of all electrons was interpolated, and its least value found. That lies close to the bond critical point of an unbent bond. It is low where closed shells touch, and higher where electrons are shared. Its place divides the distance into two radii.

| Pair | Distance (Å) | In the cell | Least density (e/Å³) | First radius (Å) | Second radius (Å) |
| --- | --- | --- | --- | --- | --- |
| Cu2–Cl9 | 2.273 | 1 | 0.485 | 1.00 | 1.27 |
| Cu2–Cl28 | 2.273 | 1 | 0.484 | 1.00 | 1.27 |
| Cu4–Cl1 | 2.283 | 1 | 0.478 | 1.00 | 1.28 |
| Cu3–Cl36 | 2.284 | 1 | 0.477 | 1.00 | 1.28 |
| Cu3–Cl5 | 2.291 | 1 | 0.467 | 1.01 | 1.28 |
| Cu4–Cl32 | 2.292 | 1 | 0.464 | 1.01 | 1.28 |
| Cu1–Cl3 | 2.312 | 1 | 0.445 | 1.02 | 1.29 |
| Cu1–Cl30 | 2.318 | 1 | 0.439 | 1.02 | 1.30 |
| Cu1–Cl27 | 2.339 | 1 | 0.422 | 1.03 | 1.31 |
| Cu3–Cl12 | 2.340 | 1 | 0.421 | 1.03 | 1.31 |
| Cu4–Cl8 | 2.340 | 1 | 0.421 | 1.03 | 1.31 |
| Cu3–Cl29 | 2.346 | 1 | 0.414 | 1.03 | 1.31 |
| Cu1–Cl6 | 2.353 | 1 | 0.409 | 1.04 | 1.32 |
| Cu4–Cl25 | 2.354 | 1 | 0.405 | 1.04 | 1.32 |
| Cu2–Cl4 | 2.356 | 1 | 0.407 | 1.04 | 1.32 |
| Cu2–Cl33 | 2.368 | 1 | 0.396 | 1.04 | 1.33 |
| Cu1–Cl7 | 2.637 | 1 | 0.231 | 1.19 | 1.45 |
| Cu4–Cl5 | 2.690 | 1 | 0.206 | 1.21 | 1.48 |
| Cu4–Cl28 | 2.690 | 1 | 0.206 | 1.21 | 1.48 |
| Cu1–Cl26 | 2.696 | 1 | 0.205 | 1.21 | 1.48 |
| Cu3–Cl9 | 2.708 | 1 | 0.199 | 1.22 | 1.49 |
| Cu3–Cl32 | 2.717 | 1 | 0.195 | 1.22 | 1.49 |
| Cu2–Cl36 | 2.724 | 1 | 0.193 | 1.23 | 1.50 |
| Cu2–Cl1 | 2.730 | 1 | 0.190 | 1.23 | 1.50 |
| Ni3–Cl7 | 2.362 | 1 | 0.390 | 1.04 | 1.32 |
| Ni1–Cl1 | 2.368 | 1 | 0.387 | 1.04 | 1.33 |
| Ni2–Cl36 | 2.373 | 1 | 0.383 | 1.04 | 1.33 |
| Ni3–Cl19 | 2.389 | 1 | 0.366 | 1.05 | 1.34 |
| Ni3–Cl22 | 2.393 | 1 | 0.363 | 1.05 | 1.34 |
| Ni4–Cl15 | 2.398 | 1 | 0.358 | 1.06 | 1.34 |
| Ni4–Cl18 | 2.398 | 1 | 0.359 | 1.06 | 1.34 |
| Ni1–Cl8 | 2.399 | 1 | 0.358 | 1.06 | 1.34 |
| Ni4–Cl27 | 2.399 | 1 | 0.360 | 1.06 | 1.34 |
| Ni1–Cl13 | 2.401 | 1 | 0.356 | 1.06 | 1.34 |
| Ni1–Cl20 | 2.403 | 1 | 0.355 | 1.06 | 1.35 |
| Ni2–Cl24 | 2.405 | 1 | 0.352 | 1.06 | 1.35 |
| Ni2–Cl17 | 2.405 | 1 | 0.354 | 1.06 | 1.35 |
| Ni3–Cl10 | 2.406 | 1 | 0.351 | 1.06 | 1.35 |
| Ni4–Cl30 | 2.409 | 1 | 0.350 | 1.06 | 1.35 |
| Ni2–Cl29 | 2.413 | 1 | 0.347 | 1.06 | 1.35 |
| Ni4–Cl14 | 2.416 | 1 | 0.344 | 1.06 | 1.35 |
| Ni4–Cl31 | 2.417 | 1 | 0.343 | 1.06 | 1.35 |
| Ni2–Cl20 | 2.419 | 1 | 0.342 | 1.06 | 1.35 |
| Ni2–Cl33 | 2.422 | 1 | 0.338 | 1.07 | 1.36 |
| Ni1–Cl17 | 2.425 | 1 | 0.338 | 1.07 | 1.36 |
| Ni1–Cl4 | 2.431 | 1 | 0.332 | 1.07 | 1.36 |
| Ni3–Cl6 | 2.436 | 1 | 0.328 | 1.07 | 1.36 |
| Ni3–Cl23 | 2.437 | 1 | 0.328 | 1.07 | 1.36 |
| Zn6–Cl26 | 2.367 | 1 | 0.411 | 1.07 | 1.30 |
| Zn1–Cl26 | 2.372 | 1 | 0.406 | 1.07 | 1.30 |
| Zn5–Cl9 | 2.386 | 1 | 0.395 | 1.07 | 1.31 |
| Zn2–Cl5 | 2.397 | 1 | 0.386 | 1.08 | 1.32 |
| Zn5–Cl21 | 2.428 | 1 | 0.359 | 1.09 | 1.34 |
| Zn1–Cl23 | 2.436 | 1 | 0.355 | 1.10 | 1.34 |
| Zn4–Cl34 | 2.437 | 1 | 0.353 | 1.10 | 1.34 |
| Zn6–Cl2 | 2.437 | 1 | 0.353 | 1.10 | 1.34 |
| Zn4–Cl22 | 2.438 | 1 | 0.353 | 1.10 | 1.34 |
| Zn4–Cl19 | 2.440 | 1 | 0.351 | 1.10 | 1.34 |
| Zn6–Cl11 | 2.440 | 1 | 0.350 | 1.10 | 1.34 |
| Zn3–Cl18 | 2.441 | 1 | 0.351 | 1.10 | 1.34 |
| Zn3–Cl15 | 2.442 | 1 | 0.349 | 1.10 | 1.34 |
| Zn1–Cl14 | 2.444 | 1 | 0.348 | 1.10 | 1.34 |
| Zn5–Cl16 | 2.445 | 1 | 0.346 | 1.10 | 1.34 |
| Zn1–Cl35 | 2.449 | 1 | 0.345 | 1.10 | 1.35 |
| Zn2–Cl17 | 2.450 | 1 | 0.345 | 1.10 | 1.35 |
| Zn6–Cl35 | 2.451 | 1 | 0.343 | 1.10 | 1.35 |
| Zn2–Cl24 | 2.453 | 1 | 0.342 | 1.10 | 1.35 |
| Zn4–Cl31 | 2.459 | 1 | 0.337 | 1.11 | 1.35 |
| Zn5–Cl4 | 2.465 | 1 | 0.333 | 1.11 | 1.36 |
| Zn3–Cl6 | 2.466 | 1 | 0.333 | 1.11 | 1.36 |
| Zn3–Cl3 | 2.469 | 1 | 0.331 | 1.11 | 1.36 |
| Zn3–Cl19 | 2.470 | 1 | 0.331 | 1.11 | 1.36 |
| Zn3–Cl2 | 2.476 | 1 | 0.325 | 1.11 | 1.36 |
| Zn4–Cl35 | 2.477 | 1 | 0.325 | 1.11 | 1.36 |
| Zn2–Cl12 | 2.481 | 1 | 0.322 | 1.12 | 1.36 |
| Zn2–Cl21 | 2.482 | 1 | 0.320 | 1.12 | 1.37 |
| Zn6–Cl34 | 2.488 | 1 | 0.316 | 1.12 | 1.37 |
| Zn1–Cl22 | 2.489 | 1 | 0.316 | 1.12 | 1.37 |
| Zn4–Cl18 | 2.490 | 1 | 0.316 | 1.12 | 1.37 |
| Zn5–Cl13 | 2.492 | 1 | 0.314 | 1.12 | 1.37 |
| Zn2–Cl8 | 2.508 | 1 | 0.304 | 1.13 | 1.38 |
| Zn5–Cl12 | 2.525 | 1 | 0.293 | 1.14 | 1.39 |
| Zn6–Cl3 | 2.557 | 1 | 0.273 | 1.15 | 1.41 |
| Zn1–Cl27 | 2.572 | 1 | 0.265 | 1.16 | 1.41 |
| Mn1–Cl7 | 2.440 | 1 | 0.365 | 1.10 | 1.34 |
| Mn4–Cl28 | 2.461 | 1 | 0.349 | 1.11 | 1.35 |
| Mn3–Cl32 | 2.466 | 1 | 0.345 | 1.11 | 1.36 |
| Mn2–Cl14 | 2.496 | 1 | 0.323 | 1.12 | 1.37 |
| Mn1–Cl31 | 2.499 | 1 | 0.321 | 1.12 | 1.37 |
| Mn2–Cl11 | 2.501 | 1 | 0.319 | 1.13 | 1.38 |
| Mn3–Cl20 | 2.501 | 1 | 0.320 | 1.13 | 1.38 |
| Mn2–Cl23 | 2.502 | 1 | 0.320 | 1.13 | 1.38 |
| Mn3–Cl13 | 2.507 | 1 | 0.317 | 1.13 | 1.38 |
| Mn4–Cl16 | 2.507 | 1 | 0.316 | 1.13 | 1.38 |
| Mn1–Cl10 | 2.508 | 1 | 0.315 | 1.13 | 1.38 |
| Mn1–Cl34 | 2.512 | 1 | 0.313 | 1.13 | 1.38 |
| Mn4–Cl33 | 2.512 | 1 | 0.313 | 1.13 | 1.38 |
| Mn2–Cl2 | 2.513 | 1 | 0.312 | 1.13 | 1.38 |
| Mn4–Cl21 | 2.518 | 1 | 0.309 | 1.13 | 1.38 |
| Mn2–Cl10 | 2.521 | 1 | 0.307 | 1.13 | 1.39 |
| Mn4–Cl24 | 2.526 | 1 | 0.304 | 1.14 | 1.39 |
| Mn3–Cl25 | 2.530 | 1 | 0.300 | 1.14 | 1.39 |
| Mn1–Cl11 | 2.536 | 1 | 0.296 | 1.14 | 1.39 |
| Mn2–Cl15 | 2.536 | 1 | 0.298 | 1.14 | 1.39 |
| Mn3–Cl16 | 2.539 | 1 | 0.294 | 1.14 | 1.40 |
| Mn3–Cl29 | 2.548 | 1 | 0.290 | 1.15 | 1.40 |
| Mn4–Cl25 | 2.563 | 1 | 0.281 | 1.15 | 1.41 |
| Mn1–Cl30 | 2.586 | 1 | 0.268 | 1.16 | 1.42 |

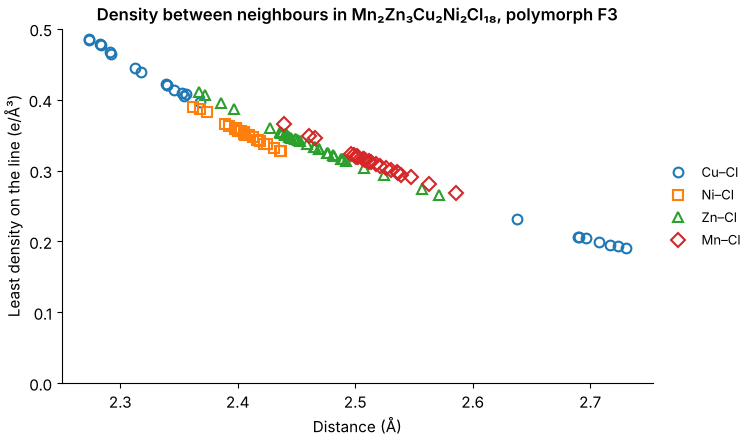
Ordering F3-279 (P1). The least electron density on the straight line between each pair of neighbours, against their distance.

This is the density in e/Å³ along the densest contact of each pair of elements, against the share of the way from the first atom to the second.

| Share | Cu–Cl, 2.27 Å | Ni–Cl, 2.36 Å | Zn–Cl, 2.37 Å | Mn–Cl, 2.44 Å |
| --- | --- | --- | --- | --- |
| 0.15 | 26.1 | 21.5 | 27.8 | 17 |
| 0.20 | 10.5 | 8.65 | 9.97 | 8.32 |
| 0.25 | 3.92 | 3.21 | 3.54 | 3.51 |
| 0.30 | 1.6 | 1.28 | 1.42 | 1.49 |
| 0.35 | 0.801 | 0.63 | 0.703 | 0.708 |
| 0.40 | 0.536 | 0.424 | 0.463 | 0.43 |
| 0.45 | 0.486 | 0.393 | 0.411 | 0.365 |
| 0.50 | 0.549 | 0.455 | 0.458 | 0.407 |
| 0.55 | 0.692 | 0.59 | 0.587 | 0.527 |
| 0.60 | 0.916 | 0.805 | 0.799 | 0.73 |
| 0.65 | 1.23 | 1.11 | 1.11 | 1.03 |
| 0.70 | 1.61 | 1.51 | 1.5 | 1.44 |
| 0.75 | 1.99 | 1.92 | 1.91 | 1.87 |
| 0.80 | 2.72 | 2.51 | 2.5 | 2.39 |
| 0.85 | 8.28 | 6.89 | 6.83 | 5.94 |

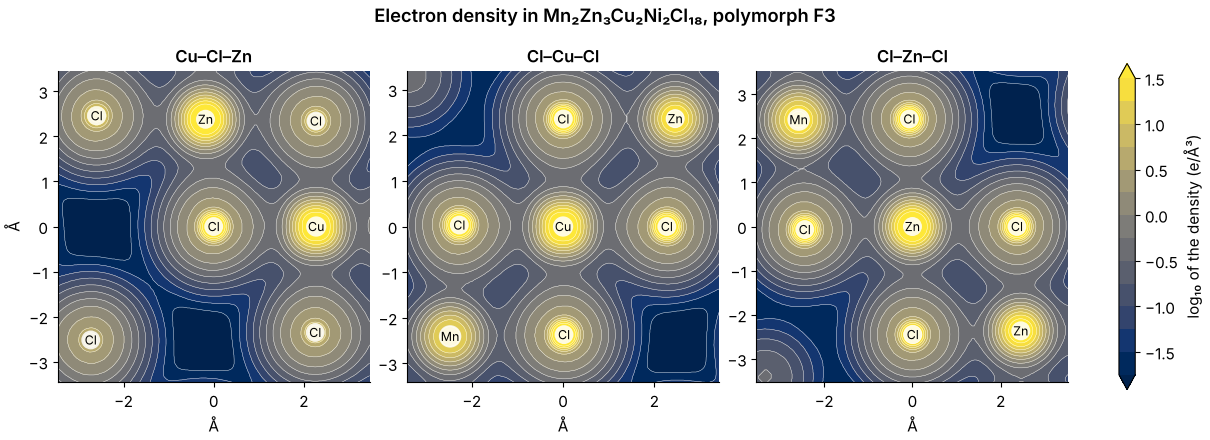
Ordering F3-279 (P1). The density of all electrons in planes through Cu–Cl–Zn, Cl–Cu–Cl and Cl–Zn–Cl, with contours a quarter of a decade apart. Atoms within 0.35 Å of a plane are labelled.

The electron localisation function, ELF, is near 1 where electrons pair, 0.5 in a uniform gas, and near 0 between closed shells. It was found from the smooth valence orbitals, as the mean of the two spins', on a grid of 64×64×80 points, so it is only qualitative near a nucleus, and means nothing inside the cores. These are its values along the same lines.

| Share | Cu–Cl | Ni–Cl | Zn–Cl | Mn–Cl |
| --- | --- | --- | --- | --- |
| 0.25 | 0.32 | 0.26 | 0.09 | 0.64 |
| 0.30 | 0.18 | 0.15 | 0.15 | 0.40 |
| 0.35 | 0.10 | 0.09 | 0.17 | 0.18 |
| 0.40 | 0.11 | 0.08 | 0.15 | 0.11 |
| 0.45 | 0.26 | 0.21 | 0.22 | 0.23 |
| 0.50 | 0.52 | 0.49 | 0.46 | 0.46 |
| 0.55 | 0.74 | 0.73 | 0.71 | 0.68 |
| 0.60 | 0.84 | 0.84 | 0.83 | 0.82 |
| 0.65 | 0.87 | 0.87 | 0.87 | 0.87 |
| 0.70 | 0.86 | 0.87 | 0.87 | 0.87 |
| 0.75 | 0.81 | 0.83 | 0.83 | 0.84 |

| Pair | Mean ELF where the density is least |
| --- | --- |
| Cu–Cl | 0.16 |
| Ni–Cl | 0.16 |
| Zn–Cl | 0.19 |
| Mn–Cl | 0.21 |

Its maxima above 0.6 that lie over 0.45 Å from every nucleus mark bonding pairs, lone pairs, or the closed outer shell of an anion or a cation. One this close to a heavy atom can lie inside its core. In a void with almost no density the function is unreliable. Those over 0.5 Å beyond the nearest atom's covalent radius aren't listed. This is the highest beside each site.

| Nearest site | ELF | Fractional position | Distance (Å) | Next nearest | Its distance (Å) |
| --- | --- | --- | --- | --- | --- |
| Cl6 | 0.91 | 0.078 0.594 0.425 | 0.77 | Cu1 | 2.80 |
| Cl4 | 0.91 | 0.797 0.156 0.925 | 0.79 | Cu2 | 2.79 |
| Cl27 | 0.91 | 0.531 0.531 0.075 | 0.74 | Cu1 | 2.71 |
| Cl8 | 0.91 | 0.797 0.469 0.925 | 0.76 | Cu4 | 2.77 |
| Cl33 | 0.91 | 0.250 0.062 0.575 | 0.75 | Cu2 | 2.74 |
| Cl17 | 0.91 | 0.594 0.750 0.562 | 0.83 | Ni2 | 2.91 |
| Cl30 | 0.91 | 0.406 0.562 0.425 | 0.76 | Cu1 | 2.74 |
| Cl3 | 0.91 | 0.234 0.531 0.075 | 0.73 | Cu1 | 2.66 |
| Cl12 | 0.91 | 0.797 0.828 0.925 | 0.75 | Cu3 | 2.80 |
| Cl1 | 0.91 | 0.922 0.469 0.562 | 0.81 | Cu4 | 2.73 |
| Cl19 | 0.91 | 0.891 0.859 0.062 | 0.81 | Ni3 | 2.89 |
| Cl36 | 0.91 | 0.125 0.766 0.938 | 0.83 | Cu3 | 2.76 |
| Cl9 | 0.91 | 0.938 0.125 0.562 | 0.79 | Cu2 | 2.69 |
| Cl15 | 0.91 | 0.875 0.531 0.062 | 0.79 | Ni4 | 2.89 |
| Cl22 | 0.91 | 0.750 0.906 0.438 | 0.82 | Ni3 | 2.88 |
| Cl5 | 0.91 | 0.938 0.781 0.562 | 0.78 | Cu3 | 2.78 |
| Cl13 | 0.91 | 0.609 0.422 0.562 | 0.78 | Ni1 | 2.88 |
| Cl29 | 0.91 | 0.250 0.766 0.575 | 0.73 | Cu3 | 2.71 |
| Cl14 | 0.91 | 0.719 0.266 0.438 | 0.80 | Zn1 | 2.94 |
| Cl31 | 0.91 | 0.562 0.844 0.062 | 0.79 | Ni4 | 2.93 |
| Cl20 | 0.91 | 0.469 0.484 0.938 | 0.84 | Cl27 | 2.88 |
| Cl18 | 0.91 | 0.734 0.578 0.438 | 0.84 | Zn3 | 2.94 |
| Cl21 | 0.91 | 0.609 0.078 0.562 | 0.76 | Zn5 | 2.92 |
| Cl24 | 0.91 | 0.453 0.797 0.938 | 0.81 | Ni2 | 2.90 |
| Cl2 | 0.91 | 0.062 0.266 0.438 | 0.79 | Zn6 | 2.94 |
| Cl23 | 0.91 | 0.875 0.188 0.062 | 0.83 | Cl4 | 2.94 |
| Cl28 | 0.91 | 0.109 0.109 0.938 | 0.80 | Cu2 | 2.75 |
| Cl25 | 0.91 | 0.250 0.422 0.562 | 0.82 | Cu4 | 2.83 |
| Cl32 | 0.91 | 0.109 0.438 0.938 | 0.79 | Cu4 | 2.73 |
| Cl34 | 0.91 | 0.406 0.922 0.438 | 0.80 | Zn4 | 2.92 |
| Cl26 | 0.91 | 0.422 0.203 0.438 | 0.79 | Zn6 | 2.75 |
| Cl35 | 0.91 | 0.562 0.188 0.062 | 0.83 | Zn1 | 2.96 |
| Cl16 | 0.91 | 0.469 0.141 0.938 | 0.79 | Cl35 | 2.91 |
| Cl10 | 0.91 | 0.047 0.922 0.438 | 0.82 | Cl5 | 2.83 |
| Cl11 | 0.91 | 0.234 0.203 0.062 | 0.79 | Zn6 | 2.88 |
| Cl7 | 0.91 | 0.188 0.891 0.062 | 0.72 | Ni3 | 2.74 |
| Mn2 | 0.72 | 0.953 0.219 0.225 | 0.46 | Cl23 | 2.05 |
| Mn4 | 0.72 | 0.344 0.156 0.738 | 0.46 | Cl25 | 2.12 |
| Mn1 | 0.72 | 0.312 0.844 0.262 | 0.45 | Cl30 | 2.15 |
| Mn3 | 0.72 | 0.344 0.422 0.738 | 0.46 | Cl25 | 2.09 |

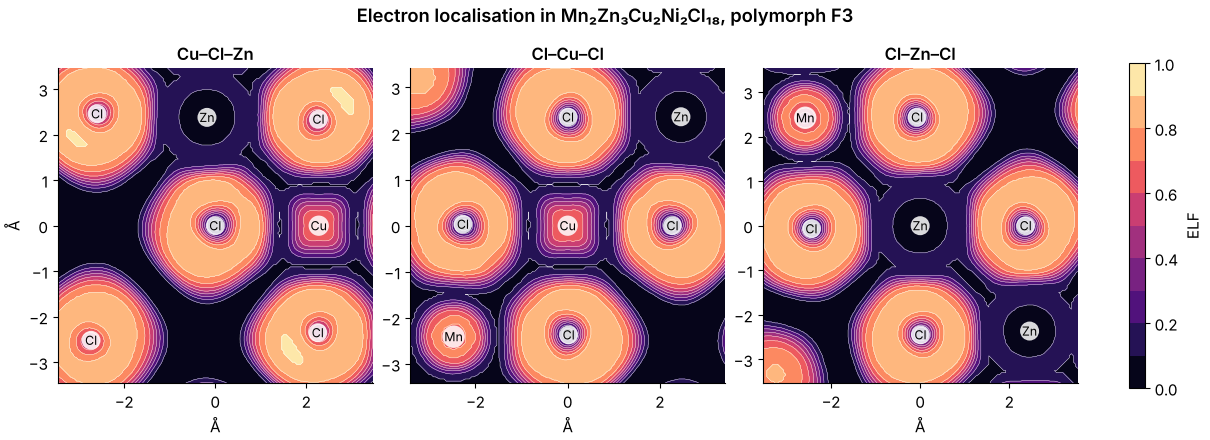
Ordering F3-279 (P1). The electron localisation function of the valence electrons in planes through Cu–Cl–Zn, Cl–Cu–Cl and Cl–Zn–Cl. Atoms within 0.35 Å of a plane are labelled, and values inside their cores mean nothing. Any specks or ragged edges where the density is low are numerical noise.

VASP averages an electron's electrostatic energy in the smooth density over a small sphere round each nucleus. Between atoms of one element, a lower energy tends to bind the core electrons more tightly. It isn't a core level, which also feels exchange and correlation, and the true shape of the atom's own shells inside its sphere. So calculated core levels can split by more or less. These are VASP's values in eV, with the atoms in order of atomic number.

```
 average (electrostatic) potential at core
       1-150.2997       2-150.4006       3-150.5677       4-150.5485       5-150.3321
       6-150.6122       7-150.0536       8-150.5582       9-150.3754      10-150.3289
      11-150.3721      12-150.4959      13-150.3435      14-150.4260      15-150.4453
      16-150.3883      17-150.4547      18-150.4480      19-150.4237      20-150.4096
      21-150.4120      22-150.4021      23-150.3751      24-150.4026      25-150.4712
      26-150.1976      27-150.5439      28-150.2931      29-150.5614      30-150.6346
      31-150.4129      32-150.2499      33-150.5468      34-150.3593      35-150.3701
      36-150.3018      37 -95.3915      38 -95.4387      39 -95.4320      40 -95.4461
      41 -91.0494      42 -91.0797      43 -91.0404      44 -91.1345      45-100.0932
      46 -99.9670      47 -99.9530      48 -99.9462      49 -70.3526      50 -70.3876
      51 -70.4327      52 -70.3689      53 -70.3746      54 -70.3587
```

| Site | Energy at the core (eV) | Below the element's mean (eV) | Madelung potential of the Bader charges (V) | Of the nominal charges (V) |
| --- | --- | --- | --- | --- |
| Mn1 | -95.391 | -0.04 | -10.38 | -14.93 |
| Mn2 | -95.439 | +0.01 | -10.41 | -15.02 |
| Mn3 | -95.432 | 0.00 | -10.47 | -15.05 |
| Mn4 | -95.446 | +0.02 | -10.42 | -14.99 |
| Zn1 | -70.353 | -0.03 | -9.44 | -15.58 |
| Zn2 | -70.388 | +0.01 | -9.49 | -15.64 |
| Zn3 | -70.433 | +0.05 | -9.46 | -15.66 |
| Zn4 | -70.369 | -0.01 | -9.41 | -15.54 |
| Zn5 | -70.375 | 0.00 | -9.47 | -15.62 |
| Zn6 | -70.359 | -0.02 | -9.36 | -15.50 |
| Cu1 | -100.093 | +0.10 | -8.84 | -15.97 |
| Cu2 | -99.967 | -0.02 | -8.86 | -15.89 |
| Cu3 | -99.953 | -0.04 | -8.85 | -15.90 |
| Cu4 | -99.946 | -0.04 | -8.84 | -15.90 |
| Ni1 | -91.049 | -0.03 | -9.66 | -16.29 |
| Ni2 | -91.080 | 0.00 | -9.56 | -16.19 |
| Ni3 | -91.040 | -0.04 | -9.54 | -16.09 |
| Ni4 | -91.135 | +0.06 | -9.49 | -16.16 |
| Cl1 | -150.300 | -0.11 | +5.58 | +10.51 |
| Cl2 | -150.401 | -0.01 | +6.88 | +10.53 |
| Cl3 | -150.568 | +0.16 | +6.00 | +10.68 |
| Cl4 | -150.548 | +0.14 | +5.86 | +10.73 |
| Cl5 | -150.332 | -0.08 | +5.69 | +10.56 |
| Cl6 | -150.612 | +0.20 | +5.97 | +10.80 |
| Cl7 | -150.054 | -0.36 | +6.61 | +10.31 |
| Cl8 | -150.558 | +0.15 | +5.82 | +10.68 |
| Cl9 | -150.375 | -0.04 | +5.70 | +10.64 |
| Cl10 | -150.329 | -0.08 | +7.33 | +10.51 |
| Cl11 | -150.372 | -0.04 | +7.50 | +10.58 |
| Cl12 | -150.496 | +0.08 | +5.91 | +10.63 |
| Cl13 | -150.344 | -0.07 | +6.78 | +10.39 |
| Cl14 | -150.426 | +0.01 | +6.83 | +10.59 |
| Cl15 | -150.445 | +0.03 | +6.74 | +10.47 |
| Cl16 | -150.388 | -0.02 | +7.41 | +10.46 |
| Cl17 | -150.455 | +0.04 | +6.24 | +10.61 |
| Cl18 | -150.448 | +0.04 | +6.31 | +10.54 |
| Cl19 | -150.424 | +0.01 | +6.17 | +10.56 |
| Cl20 | -150.410 | 0.00 | +6.68 | +10.46 |
| Cl21 | -150.412 | 0.00 | +6.93 | +10.58 |
| Cl22 | -150.402 | -0.01 | +6.34 | +10.70 |
| Cl23 | -150.375 | -0.04 | +6.78 | +10.51 |
| Cl24 | -150.403 | -0.01 | +6.74 | +10.47 |
| Cl25 | -150.471 | +0.06 | +7.01 | +10.62 |
| Cl26 | -150.198 | -0.21 | +6.10 | +10.42 |
| Cl27 | -150.544 | +0.13 | +5.92 | +10.61 |
| Cl28 | -150.293 | -0.12 | +6.30 | +10.58 |
| Cl29 | -150.561 | +0.15 | +6.42 | +10.70 |
| Cl30 | -150.635 | +0.22 | +6.46 | +10.76 |
| Cl31 | -150.413 | 0.00 | +6.85 | +10.59 |
| Cl32 | -150.250 | -0.16 | +6.33 | +10.47 |
| Cl33 | -150.547 | +0.14 | +6.48 | +10.82 |
| Cl34 | -150.359 | -0.05 | +6.95 | +10.54 |
| Cl35 | -150.370 | -0.04 | +6.33 | +10.52 |
| Cl36 | -150.302 | -0.11 | +5.58 | +10.52 |

The Madelung potentials are Ewald sums over point charges at the other nuclei. A higher one binds electrons more tightly, but it leaves out the atom's own charge and the shapes of its neighbours, so it need not follow small shifts. Their energy, E = ½ Σ qV, is -3.27 eV per atom with the Bader charges and -8.75 with the nominal ones.

### Ordering S1180 (P1)

The cell has 54 atoms, and these vectors in Å, which fix the axes x, y and z and all fractional coordinates: a₁ = (10.4579, 0.0050, -0.0035); a₂ = (-5.2124, 9.3390, -0.0063); a₃ = (-3.4936, -3.8184, 11.5566). The density is that of r²SCAN+rVV10 in VASP at 600 eV, on a 2×2×2 mesh of k-points, and is tabulated on a grid of 180×180×216 points. A Hubbard U − J of 1.7 eV on the d shell of Mn, 2.3 eV on the d shell of Ni and 3.3 eV on the d shell of Cu is added, as calculated in VASP for this composition (for Mn chosen within the range tried to match half of HSE06's gap; for Ni and Cu chosen within the range tried to match HSE06's moment), and the structure is kept as it was relaxed, without a U and with the relaxation's own spins. The spins are in the lowest collinear order that was found for a cell of 54 atoms, with opposed sublattices.

```
       N       E                     dE             d eps       ncg     rms          rms(c)
DAV:   1     0.147796632596E+05    0.14780E+05   -0.20985E+05 13528   0.331E+03
DAV:   2     0.477681548734E+04   -0.10003E+05   -0.92229E+04 13104   0.135E+03
DAV:   3     0.861610661400E+03   -0.39152E+04   -0.37238E+04 16096   0.844E+02
DAV:   4    -0.196039878312E+03   -0.10577E+04   -0.94261E+03 20352   0.586E+02
DAV:   5    -0.467018225316E+03   -0.27098E+03   -0.24781E+03 20376   0.391E+02
DAV:   6    -0.562079557707E+03   -0.95061E+02   -0.91568E+02 20480   0.279E+02    0.624E+01
DAV:   7    -0.451015799368E+03    0.11106E+03   -0.59027E+02 20032   0.291E+02    0.669E+01
DAV:   8    -0.454450767766E+03   -0.34350E+01   -0.19347E+02 18960   0.236E+02    0.210E+01
DAV:   9    -0.464928934988E+03   -0.10478E+02   -0.72392E+01 20296   0.852E+01    0.149E+01
DAV:  10    -0.467296337858E+03   -0.23674E+01   -0.26509E+01 19824   0.652E+01    0.874E+00
DAV:  11    -0.468473186643E+03   -0.11768E+01   -0.18599E+01 20352   0.455E+01    0.460E+00
DAV:  12    -0.469291420204E+03   -0.81823E+00   -0.77420E+00 16488   0.452E+01    0.270E+00
DAV:  13    -0.469665200913E+03   -0.37378E+00   -0.30410E+00 19440   0.198E+01    0.209E+00
DAV:  14    -0.469779394625E+03   -0.11419E+00   -0.12184E+00 20320   0.119E+01    0.147E+00
DAV:  15    -0.469814512391E+03   -0.35118E-01   -0.44493E-01 20432   0.577E+00    0.948E-01
DAV:  16    -0.469826905106E+03   -0.12393E-01   -0.16421E-01 18776   0.560E+00    0.539E-01
DAV:  17    -0.469836779079E+03   -0.98740E-02   -0.93210E-02 20352   0.260E+00    0.356E-01
DAV:  18    -0.469838866616E+03   -0.20875E-02   -0.34136E-02 16448   0.301E+00    0.191E-01
DAV:  19    -0.469841033806E+03   -0.21672E-02   -0.22535E-02 20480   0.118E+00    0.142E-01
DAV:  20    -0.469841469934E+03   -0.43613E-03   -0.87641E-03 18960   0.102E+00    0.916E-02
DAV:  21    -0.469841767493E+03   -0.29756E-03   -0.41657E-03 17440   0.503E-01    0.497E-02
DAV:  22    -0.469841913817E+03   -0.14632E-03   -0.18922E-03 17152   0.360E-01    0.229E-02
DAV:  23    -0.469842053939E+03   -0.14012E-03   -0.87159E-04 14344   0.241E-01    0.132E-02
DAV:  24    -0.469842114953E+03   -0.61014E-04   -0.42844E-04 14264   0.164E-01    0.958E-03
DAV:  25    -0.469842142704E+03   -0.27751E-04   -0.17608E-04  9904   0.108E-01    0.710E-03
DAV:  26    -0.469842157691E+03   -0.14987E-04   -0.88229E-05  9176   0.804E-02
   1 F= -.46984216E+03 E0= -.46984216E+03  d E =-.433428E-67  mag=     9.9999
```

This is critic2's table, with the atoms in order of atomic number. Volumes are in bohr³, each of 0.14818 Å³. The last column has the valence electrons in each basin, and the columns cp, ncp and mult, which label the sites, aren't used. Nor are Pop and Lap, the sums of the whole density and its Laplacian, which the cusps spoil.

```
* Integrated atomic properties
# Integrable properties 1 to 4
# Id   cp   ncp   Name  Z   mult     Volume            Pop             Lap          electrons
  1    1    1      Cl   17  --   1.78722407E+02  1.74361393E+01 -2.44500334E+00  7.60263094E+00
  2    2    2      Cl   17  --   1.71619484E+02  1.74608607E+01  1.97917107E+00  7.59461690E+00
  3    3    3      Cl   17  --   1.73663412E+02  1.74290663E+01  1.45287658E-01  7.59685183E+00
  4    4    4      Cl   17  --   1.77913606E+02  1.73539099E+01  1.09013410E+00  7.60992573E+00
  5    5    5      Cl   17  --   1.79846988E+02  1.75252739E+01 -5.43445973E-01  7.61120583E+00
  6    6    6      Cl   17  --   1.75084432E+02  1.74867630E+01 -9.85811064E-01  7.59850686E+00
  7    7    7      Cl   17  --   1.78193057E+02  1.73953174E+01  7.82573981E-01  7.63426017E+00
  8    8    8      Cl   17  --   1.81529668E+02  1.74130029E+01 -1.17189989E+00  7.64304757E+00
  9    9    9      Cl   17  --   1.77570532E+02  1.78305173E+01 -2.01842842E+00  7.61438613E+00
  10   10   10     Cl   17  --   1.77507829E+02  1.76545486E+01  1.70975096E+00  7.63635942E+00
  11   11   11     Cl   17  --   1.75330725E+02  1.73927627E+01 -7.21184683E-01  7.63045919E+00
  12   12   12     Cl   17  --   1.80777379E+02  1.75950249E+01 -8.96132133E-01  7.64034842E+00
  13   13   13     Cl   17  --   1.76442323E+02  1.75038606E+01  1.44200061E+00  7.60331601E+00
  14   14   14     Cl   17  --   1.77207898E+02  1.73957644E+01 -2.39784443E+00  7.63704667E+00
  15   15   15     Cl   17  --   1.74870373E+02  1.76218742E+01 -3.41026187E-01  7.59790931E+00
  16   16   16     Cl   17  --   1.78021420E+02  1.75758559E+01 -5.72864340E-02  7.65041307E+00
  17   17   17     Cl   17  --   1.75858035E+02  1.81229879E+01 -8.11336872E-01  7.60748330E+00
  18   18   18     Cl   17  --   1.74629831E+02  1.76733524E+01 -9.70079753E-01  7.59669566E+00
  19   19   19     Cl   17  --   1.75816899E+02  1.75767177E+01 -1.52995047E+00  7.59914246E+00
  20   20   20     Cl   17  --   1.77588723E+02  1.77636223E+01  3.16318148E-02  7.57083426E+00
  21   21   21     Cl   17  --   1.82286886E+02  1.74337796E+01  2.99875952E-01  7.67610053E+00
  22   22   22     Cl   17  --   1.78325125E+02  1.75653365E+01  1.34095490E+00  7.63427714E+00
  23   23   23     Cl   17  --   1.78089066E+02  1.74498730E+01 -8.16844622E-01  7.64117141E+00
  24   24   24     Cl   17  --   1.75654412E+02  1.74580847E+01 -1.18815250E+00  7.59951715E+00
  25   25   25     Cl   17  --   1.71141163E+02  1.74360143E+01  9.68651254E-01  7.56180117E+00
  26   26   26     Cl   17  --   1.75518571E+02  1.83861956E+01  2.57165783E+00  7.63361459E+00
  27   27   27     Cl   17  --   1.79119112E+02  1.73826795E+01  3.55852084E-01  7.63632547E+00
  28   28   28     Cl   17  --   1.71034565E+02  1.74993111E+01  2.35786696E+00  7.56046184E+00
  29   29   29     Cl   17  --   1.74621205E+02  1.73291487E+01 -1.69430747E+00  7.52594563E+00
  30   30   30     Cl   17  --   1.79548606E+02  1.73956498E+01 -6.96217319E-01  7.63626302E+00
  31   31   31     Cl   17  --   1.77516301E+02  1.74590836E+01  3.67002146E-01  7.63746628E+00
  32   32   32     Cl   17  --   1.74832200E+02  1.79200449E+01 -1.91060174E+00  7.56556646E+00
  33   33   33     Cl   17  --   1.72495095E+02  1.73816440E+01  1.62292709E+00  7.56163253E+00
  34   34   34     Cl   17  --   1.78024696E+02  1.74398705E+01 -1.18882389E-01  7.63894639E+00
  35   35   35     Cl   17  --   1.77925707E+02  1.74388756E+01 -5.43096680E-01  7.63601129E+00
  36   36   36     Cl   17  --   1.73494769E+02  1.74210813E+01  6.89482476E-01  7.52399106E+00
  37   37   37     Mn   25  --   7.36378973E+01  2.32621208E+01 -9.67366877E-01  1.35624577E+01
  38   38   38     Mn   25  --   7.37711967E+01  2.30515793E+01 -1.13333243E+00  1.35608812E+01
  39   39   39     Mn   25  --   7.46713589E+01  2.32225017E+01  8.28118337E-01  1.35606169E+01
  40   40   40     Mn   25  --   7.36612631E+01  2.31853488E+01 -2.12966722E-02  1.35607129E+01
  41   41   41     Ni   28  --   6.68098553E+01  2.73857929E+01 -8.87228628E-02  1.68273536E+01
  42   42   42     Ni   28  --   6.68274976E+01  2.71874728E+01 -1.44812302E+00  1.68274093E+01
  43   43   43     Ni   28  --   6.66819658E+01  2.66547814E+01 -2.70207219E-01  1.68271939E+01
  44   44   44     Ni   28  --   6.66613369E+01  2.62707815E+01 -1.08534670E+00  1.68302025E+01
  45   45   45     Cu   29  --   6.94554737E+01  2.93974693E+01  7.32305497E-01  1.79354979E+01
  46   46   46     Cu   29  --   6.94229068E+01  2.69649514E+01  2.30831016E+00  1.79340530E+01
  47   47   47     Cu   29  --   6.97436573E+01  2.87323338E+01 -2.30908170E+00  1.79336995E+01
  48   48   48     Cu   29  --   6.98313107E+01  2.72093152E+01  2.24698620E+00  1.79336181E+01
  49   49   49     Zn   30  --   6.97065731E+01  2.80759282E+01  2.61469788E+00  1.07915012E+01
  50   50   50     Zn   30  --   6.93775061E+01  2.98842654E+01 -6.99900203E-01  1.07939773E+01
  51   51   51     Zn   30  --   6.98239421E+01  2.77431951E+01  1.43212771E+00  1.07944927E+01
  52   52   52     Zn   30  --   6.91556203E+01  2.81980309E+01  9.38941270E-01  1.07933456E+01
  53   53   53     Zn   30  --   6.93634868E+01  2.87289847E+01 -1.01003391E-01  1.07951747E+01
  54   54   54     Zn   30  --   6.94861679E+01  2.79898377E+01  1.12560549E+00  1.07932796E+01
------------------------------------------------------------------------------------------------
  Sum                            7.61591151E+03  1.11474859E+03 -8.79363249E-12  5.31999999E+02
```

critic2 took 20.5 s, reading the grids included, with 16 threads (AMD EPYC).

The basins hold 532.000 of the cell's 532 valence electrons, and fill 1128.56 of its 1128.56 Å³. An atom's charge is the valence count that the calculation gives it, less the electrons N in its basin. Its radius is that of a sphere of the basin's volume.

The moments are sums of VASP's spin density in soft-edged spheres round the atoms, as large as can be without overlapping (radii Cl 1.04 Å, Mn 1.11 Å, Ni 1.07 Å, Cu 1.04 Å). They miss the spin between the spheres, so they can lie below VASP's projected moments.

| Site | Atoms | Fractional position | Valence | N | Charge (e) | Volume (Å³) | Radius (Å) | Moment in a sphere (μB) |
| --- | --- | --- | --- | --- | --- | --- | --- | --- |
| Mn1 | 1 | 0.192 0.889 0.748 | 15 | 13.562 | +1.438 | 10.91 | 1.38 | +4.45 |
| Mn2 | 1 | 0.136 0.776 0.249 | 15 | 13.561 | +1.439 | 10.93 | 1.38 | +4.45 |
| Mn3 | 1 | 0.527 0.222 0.748 | 15 | 13.561 | +1.439 | 11.07 | 1.38 | -4.45 |
| Mn4 | 1 | 0.802 0.109 0.250 | 15 | 13.561 | +1.439 | 10.92 | 1.38 | +4.45 |
| Zn1 | 1 | 0.469 0.443 0.250 | 12 | 10.791 | +1.209 | 10.33 | 1.35 | 0.00 |
| Zn2 | 1 | 0.137 0.110 0.250 | 12 | 10.794 | +1.206 | 10.28 | 1.35 | 0.00 |
| Zn3 | 1 | 0.526 0.557 0.752 | 12 | 10.794 | +1.206 | 10.35 | 1.35 | 0.00 |
| Zn4 | 1 | 0.803 0.443 0.250 | 12 | 10.793 | +1.207 | 10.25 | 1.35 | 0.00 |
| Zn5 | 1 | 0.861 0.555 0.753 | 12 | 10.795 | +1.205 | 10.28 | 1.35 | 0.00 |
| Zn6 | 1 | 0.469 0.774 0.249 | 12 | 10.793 | +1.207 | 10.30 | 1.35 | 0.00 |
| Cu1 | 1 | 0.849 0.877 0.741 | 19 | 17.936 | +1.064 | 10.29 | 1.35 | -0.67 |
| Cu2 | 1 | 0.186 0.222 0.748 | 19 | 17.934 | +1.066 | 10.29 | 1.35 | -0.67 |
| Cu3 | 1 | 0.204 0.572 0.758 | 19 | 17.934 | +1.066 | 10.33 | 1.35 | -0.67 |
| Cu4 | 1 | 0.866 0.221 0.748 | 19 | 17.934 | +1.066 | 10.35 | 1.35 | -0.67 |
| Ni1 | 1 | 0.801 0.774 0.250 | 18 | 16.827 | +1.173 | 9.90 | 1.33 | +1.69 |
| Ni2 | 1 | 0.470 0.111 0.249 | 18 | 16.827 | +1.173 | 9.90 | 1.33 | +1.69 |
| Ni3 | 1 | 0.137 0.442 0.249 | 18 | 16.827 | +1.173 | 9.88 | 1.33 | +1.69 |
| Ni4 | 1 | 0.530 0.890 0.747 | 18 | 16.830 | +1.170 | 9.88 | 1.33 | -1.68 |
| Cl1 | 1 | 0.665 0.582 0.627 | 7 | 7.603 | -0.603 | 26.48 | 1.85 | 0.00 |
| Cl2 | 1 | 0.647 0.714 0.365 | 7 | 7.595 | -0.595 | 25.43 | 1.82 | +0.04 |
| Cl3 | 1 | 0.291 0.502 0.133 | 7 | 7.597 | -0.597 | 25.73 | 1.83 | +0.04 |
| Cl4 | 1 | 0.021 0.829 0.864 | 7 | 7.610 | -0.610 | 26.36 | 1.85 | -0.04 |
| Cl5 | 1 | 0.333 0.279 0.633 | 7 | 7.611 | -0.611 | 26.65 | 1.85 | -0.09 |
| Cl6 | 1 | 0.308 0.382 0.366 | 7 | 7.598 | -0.598 | 25.94 | 1.84 | +0.04 |
| Cl7 | 1 | 0.970 0.179 0.132 | 7 | 7.634 | -0.634 | 26.41 | 1.85 | +0.07 |
| Cl8 | 1 | 0.703 0.494 0.872 | 7 | 7.643 | -0.643 | 26.90 | 1.86 | -0.03 |
| Cl9 | 1 | 0.991 0.924 0.626 | 7 | 7.614 | -0.614 | 26.31 | 1.85 | -0.04 |
| Cl10 | 1 | 0.978 0.038 0.367 | 7 | 7.636 | -0.636 | 26.30 | 1.84 | +0.07 |
| Cl11 | 1 | 0.628 0.832 0.132 | 7 | 7.630 | -0.630 | 25.98 | 1.84 | +0.07 |
| Cl12 | 1 | 0.357 0.171 0.865 | 7 | 7.640 | -0.640 | 26.79 | 1.86 | -0.06 |
| Cl13 | 1 | 0.024 0.609 0.634 | 7 | 7.603 | -0.603 | 26.15 | 1.84 | -0.04 |
| Cl14 | 1 | 0.970 0.712 0.367 | 7 | 7.637 | -0.637 | 26.26 | 1.84 | +0.07 |
| Cl15 | 1 | 0.631 0.510 0.134 | 7 | 7.598 | -0.598 | 25.91 | 1.84 | +0.04 |
| Cl16 | 1 | 0.397 0.862 0.874 | 7 | 7.650 | -0.650 | 26.38 | 1.85 | -0.01 |
| Cl17 | 1 | 0.701 0.279 0.634 | 7 | 7.607 | -0.607 | 26.06 | 1.84 | -0.09 |
| Cl18 | 1 | 0.640 0.374 0.365 | 7 | 7.597 | -0.597 | 25.88 | 1.83 | +0.04 |
| Cl19 | 1 | 0.297 0.170 0.134 | 7 | 7.599 | -0.599 | 26.05 | 1.84 | +0.04 |
| Cl20 | 1 | 0.057 0.522 0.871 | 7 | 7.571 | -0.571 | 26.32 | 1.85 | -0.07 |
| Cl21 | 1 | 0.357 0.949 0.627 | 7 | 7.676 | -0.676 | 27.01 | 1.86 | -0.04 |
| Cl22 | 1 | 0.318 0.055 0.367 | 7 | 7.634 | -0.634 | 26.43 | 1.85 | +0.07 |
| Cl23 | 1 | 0.954 0.838 0.131 | 7 | 7.641 | -0.641 | 26.39 | 1.85 | +0.07 |
| Cl24 | 1 | 0.715 0.157 0.860 | 7 | 7.599 | -0.599 | 26.03 | 1.84 | -0.13 |
| Cl25 | 1 | 0.348 0.624 0.639 | 7 | 7.562 | -0.562 | 25.36 | 1.82 | -0.11 |
| Cl26 | 1 | 0.310 0.705 0.366 | 7 | 7.634 | -0.634 | 26.01 | 1.84 | +0.07 |
| Cl27 | 1 | 0.961 0.497 0.131 | 7 | 7.636 | -0.636 | 26.54 | 1.85 | +0.06 |
| Cl28 | 1 | 0.708 0.833 0.861 | 7 | 7.561 | -0.561 | 25.34 | 1.82 | -0.11 |
| Cl29 | 1 | 0.008 0.264 0.632 | 7 | 7.526 | -0.526 | 25.88 | 1.83 | -0.14 |
| Cl30 | 1 | 0.985 0.387 0.367 | 7 | 7.636 | -0.636 | 26.61 | 1.85 | +0.06 |
| Cl31 | 1 | 0.622 0.174 0.131 | 7 | 7.638 | -0.638 | 26.31 | 1.84 | +0.07 |
| Cl32 | 1 | 0.376 0.521 0.870 | 7 | 7.566 | -0.566 | 25.91 | 1.84 | -0.07 |
| Cl33 | 1 | 0.674 0.922 0.627 | 7 | 7.562 | -0.562 | 25.56 | 1.83 | -0.11 |
| Cl34 | 1 | 0.637 0.046 0.367 | 7 | 7.639 | -0.639 | 26.38 | 1.85 | +0.07 |
| Cl35 | 1 | 0.303 0.848 0.132 | 7 | 7.636 | -0.636 | 26.37 | 1.85 | +0.07 |
| Cl36 | 1 | 0.045 0.182 0.864 | 7 | 7.524 | -0.524 | 25.71 | 1.83 | -0.14 |

For an error bar the charges were found again in r²SCAN+U with lighter settings: 500 eV, a 1×1×1 mesh, a grid of 144×150×180 points and no rVV10.

```
* Integrated atomic properties
# Integrable properties 1 to 4
# Id   cp   ncp   Name  Z   mult     Volume            Pop             Lap          electrons
  1    1    1      Cl   17  --   1.78826882E+02  1.74006672E+01  1.40401150E+00  7.60597212E+00
  2    2    2      Cl   17  --   1.71713217E+02  1.77252863E+01  3.63537254E+00  7.59747435E+00
  3    3    3      Cl   17  --   1.73765865E+02  1.75322715E+01  1.73528239E-01  7.59980342E+00
  4    4    4      Cl   17  --   1.78049291E+02  1.71261590E+01 -3.25355656E+00  7.61233821E+00
  5    5    5      Cl   17  --   1.79968303E+02  2.06927105E+01  5.65997119E+00  7.61317890E+00
  6    6    6      Cl   17  --   1.75184671E+02  1.75574613E+01  1.29534184E+00  7.60156436E+00
  7    7    7      Cl   17  --   1.78332945E+02  1.78158324E+01  1.70478316E+00  7.63735351E+00
  8    8    8      Cl   17  --   1.81661474E+02  1.89237036E+01 -3.40058087E-01  7.64589270E+00
  9    9    9      Cl   17  --   1.77700473E+02  1.74741061E+01 -1.67965465E+00  7.61679877E+00
  10   10   10     Cl   17  --   1.77625636E+02  1.78847302E+01  1.36807464E+00  7.63975136E+00
  11   11   11     Cl   17  --   1.75436185E+02  1.74508386E+01 -3.70797258E+00  7.63344117E+00
  12   12   12     Cl   17  --   1.80914893E+02  1.72846090E+01 -4.88325558E-01  7.64284919E+00
  13   13   13     Cl   17  --   1.76568267E+02  1.74750057E+01 -5.43124272E-01  7.60613671E+00
  14   14   14     Cl   17  --   1.77336258E+02  1.78416856E+01 -2.84631162E+00  7.64029333E+00
  15   15   15     Cl   17  --   1.74977278E+02  1.74661830E+01 -9.16016933E-02  7.60093923E+00
  16   16   16     Cl   17  --   1.78193501E+02  1.77313739E+01  2.99607494E+00  7.65379927E+00
  17   17   17     Cl   17  --   1.75975922E+02  1.83059292E+01 -2.76539146E-03  7.60956744E+00
  18   18   18     Cl   17  --   1.74733257E+02  1.76585632E+01 -2.18821783E+00  7.59978224E+00
  19   19   19     Cl   17  --   1.75935681E+02  1.74922765E+01 -5.28663079E-01  7.60228195E+00
  20   20   20     Cl   17  --   1.77705750E+02  1.76906143E+01  1.03706460E+00  7.57301901E+00
  21   21   21     Cl   17  --   1.82469662E+02  1.74716397E+01  3.05819704E+00  7.67907754E+00
  22   22   22     Cl   17  --   1.78447034E+02  1.75940634E+01  3.33132836E+00  7.63755307E+00
  23   23   23     Cl   17  --   1.78215420E+02  1.72166271E+01 -2.28763585E+00  7.64474716E+00
  24   24   24     Cl   17  --   1.75777221E+02  1.75144138E+01  7.19693213E+00  7.60164659E+00
  25   25   25     Cl   17  --   1.71262569E+02  1.74139660E+01 -3.60538416E+00  7.56410885E+00
  26   26   26     Cl   17  --   1.75624099E+02  1.80663833E+01  2.09458851E-01  7.63689440E+00
  27   27   27     Cl   17  --   1.79259174E+02  1.72449493E+01 -1.26217072E-01  7.63975922E+00
  28   28   28     Cl   17  --   1.71135499E+02  2.06474689E+01 -9.28979756E-01  7.56177701E+00
  29   29   29     Cl   17  --   1.74718357E+02  1.71466422E+01 -7.78475121E+00  7.52653503E+00
  30   30   30     Cl   17  --   1.79684192E+02  1.82297514E+01  2.46883605E+00  7.63968034E+00
  31   31   31     Cl   17  --   1.77639529E+02  1.72870082E+01 -2.61613664E-01  7.64048422E+00
  32   32   32     Cl   17  --   1.74938879E+02  1.73794705E+01 -4.90432343E-01  7.56775016E+00
  33   33   33     Cl   17  --   1.72608150E+02  1.79145971E+01  7.84804712E-01  7.56335442E+00
  34   34   34     Cl   17  --   1.78164007E+02  1.76814496E+01 -3.98472129E+00  7.64245264E+00
  35   35   35     Cl   17  --   1.78054163E+02  1.73243950E+01  1.31152908E-01  7.63942240E+00
  36   36   36     Cl   17  --   1.73567259E+02  1.71421563E+01 -2.80373754E+00  7.52455262E+00
  37   37   37     Mn   25  --   7.32642154E+01  2.25824318E+01 -1.39690306E+00  1.35538003E+01
  38   38   38     Mn   25  --   7.34086544E+01  2.26723816E+01  3.54980344E-01  1.35518240E+01
  39   39   39     Mn   25  --   7.42517981E+01  2.25564597E+01 -2.65900211E+00  1.35511786E+01
  40   40   40     Mn   25  --   7.33010487E+01  2.28238558E+01  2.42754234E-01  1.35516465E+01
  41   41   41     Ni   28  --   6.65716983E+01  2.67142639E+01 -1.18244079E-01  1.68230206E+01
  42   42   42     Ni   28  --   6.65991756E+01  2.75090854E+01  9.56165937E-01  1.68233160E+01
  43   43   43     Ni   28  --   6.64410187E+01  2.58700596E+01 -1.77165949E+00  1.68229183E+01
  44   44   44     Ni   28  --   6.64197675E+01  2.56987044E+01 -1.78486312E+00  1.68262208E+01
  45   45   45     Cu   29  --   6.93614726E+01  2.67073436E+01  4.35604876E+00  1.79363471E+01
  46   46   46     Cu   29  --   6.92982343E+01  2.66214365E+01  2.73378965E-01  1.79331687E+01
  47   47   47     Cu   29  --   6.96293111E+01  2.66289965E+01 -7.71250693E-01  1.79340107E+01
  48   48   48     Cu   29  --   6.96977000E+01  2.67770916E+01  8.01406578E-01  1.79320367E+01
  49   49   49     Zn   30  --   6.94638809E+01  2.78364686E+01  6.67191403E-01  1.07838203E+01
  50   50   50     Zn   30  --   6.91565746E+01  2.79605359E+01  3.41367041E-01  1.07870495E+01
  51   51   51     Zn   30  --   6.95748594E+01  2.74384446E+01 -2.99527831E+00  1.07870768E+01
  52   52   52     Zn   30  --   6.89316828E+01  2.77747099E+01  3.03027968E+00  1.07864752E+01
  53   53   53     Zn   30  --   6.91022692E+01  2.76200777E+01  3.42581374E+00  1.07878539E+01
  54   54   54     Zn   30  --   6.92671916E+01  2.75774323E+01 -1.46339431E+00  1.07862011E+01
------------------------------------------------------------------------------------------------
  Sum                            7.61591151E+03  1.10917477E+03 -1.06721298E-11  5.31999998E+02
```

critic2 took 11.8 s, reading the grids included, with 16 threads (AMD EPYC).

Then they were found with those settings in the hybrid HSE06, with no U.

```
       N       E                     dE             d eps       ncg     rms          rms(c)
DAV:   1    -0.257023645969E+03   -0.25702E+03   -0.57188E+00  2016   0.413E+01    0.343E+00
DAV:   2    -0.257153977592E+03   -0.13033E+00   -0.14251E+00  2256   0.117E+01    0.359E+00
DAV:   3    -0.257158372830E+03   -0.43952E-02   -0.21646E-01  2208   0.738E+00    0.312E+00
DAV:   4    -0.257166285147E+03   -0.79123E-02   -0.61669E-02  2000   0.252E+00    0.249E+00
DAV:   5    -0.257166588716E+03   -0.30357E-03   -0.14600E-02  1680   0.222E+00    0.187E+00
DAV:   6    -0.257165895565E+03    0.69315E-03   -0.44227E-03  1008   0.156E+00    0.140E+00
DAV:   7    -0.257165733949E+03    0.16162E-03   -0.20583E-03   768   0.677E-01    0.106E+00
DAV:   8    -0.257165944114E+03   -0.21017E-03   -0.38442E-03   960   0.554E-01    0.795E-01
DAV:   9    -0.257166070363E+03   -0.12625E-03   -0.14920E-03   800   0.424E-01    0.602E-01
DAV:  10    -0.257166124755E+03   -0.54392E-04   -0.77612E-04   720   0.447E-01    0.457E-01
DAV:  11    -0.257166188604E+03   -0.63849E-04   -0.71900E-04   720   0.348E-01    0.347E-01
DAV:  12    -0.257166255299E+03   -0.66695E-04   -0.65689E-04   720   0.395E-01    0.265E-01
DAV:  13    -0.257166311182E+03   -0.55883E-04   -0.52132E-04   720   0.335E-01    0.203E-01
DAV:  14    -0.257166364080E+03   -0.52899E-04   -0.48227E-04   720   0.330E-01
   1 F= -.25716636E+03 E0= -.25716636E+03  d E =-.393325-112  mag=    10.0000
```

```
* Integrated atomic properties
# Integrable properties 1 to 4
# Id   cp   ncp   Name  Z   mult     Volume            Pop             Lap          electrons
  1    1    1      Cl   17  --   1.78974458E+02  1.74058133E+01  1.56541229E+00  7.61095759E+00
  2    2    2      Cl   17  --   1.71779353E+02  1.77259251E+01  3.63520809E+00  7.59830204E+00
  3    3    3      Cl   17  --   1.73841395E+02  1.75329180E+01  2.89220758E-01  7.60067803E+00
  4    4    4      Cl   17  --   1.77985245E+02  1.71265905E+01 -3.24228110E+00  7.61269861E+00
  5    5    5      Cl   17  --   1.79912904E+02  2.06933252E+01  5.31173735E+00  7.61383318E+00
  6    6    6      Cl   17  --   1.75255982E+02  1.75581740E+01  1.39190739E+00  7.60251797E+00
  7    7    7      Cl   17  --   1.78271900E+02  1.78144185E+01  1.71741023E+00  7.63608646E+00
  8    8    8      Cl   17  --   1.81798433E+02  1.89263390E+01 -2.46799598E-01  7.64850045E+00
  9    9    9      Cl   17  --   1.77413805E+02  1.74724739E+01 -1.58049238E+00  7.61497249E+00
  10   10   10     Cl   17  --   1.77554031E+02  1.78832783E+01  1.14940299E+00  7.63845580E+00
  11   11   11     Cl   17  --   1.75348307E+02  1.74487482E+01 -3.84434546E+00  7.63143753E+00
  12   12   12     Cl   17  --   1.80668538E+02  1.72822926E+01 -4.12785152E-01  7.64041534E+00
  13   13   13     Cl   17  --   1.76495375E+02  1.74752486E+01 -6.88737117E-01  7.60634759E+00
  14   14   14     Cl   17  --   1.77260122E+02  1.78397967E+01 -2.59505948E+00  7.63855805E+00
  15   15   15     Cl   17  --   1.75060612E+02  1.74673404E+01 -7.25995299E-02  7.60234573E+00
  16   16   16     Cl   17  --   1.77930734E+02  1.77287935E+01  2.73831620E+00  7.65081229E+00
  17   17   17     Cl   17  --   1.75892487E+02  1.83060694E+01 -2.83708261E-01  7.60972091E+00
  18   18   18     Cl   17  --   1.74809733E+02  1.76596442E+01 -2.11742297E+00  7.60111587E+00
  19   19   19     Cl   17  --   1.76024233E+02  1.74931060E+01 -5.66059277E-01  7.60338529E+00
  20   20   20     Cl   17  --   1.77611423E+02  1.76922114E+01  8.93405957E-01  7.57454791E+00
  21   21   21     Cl   17  --   1.82245705E+02  1.74676232E+01  2.96669591E+00  7.67480414E+00
  22   22   22     Cl   17  --   1.78380962E+02  1.75922374E+01  3.02485070E+00  7.63588513E+00
  23   23   23     Cl   17  --   1.78129135E+02  1.72146532E+01 -2.20297817E+00  7.64292908E+00
  24   24   24     Cl   17  --   1.75522192E+02  1.75113132E+01  6.62392273E+00  7.59846282E+00
  25   25   25     Cl   17  --   1.71154664E+02  1.74132422E+01 -3.60832046E+00  7.56333389E+00
  26   26   26     Cl   17  --   1.75542642E+02  1.80645959E+01  1.78713790E-01  7.63523426E+00
  27   27   27     Cl   17  --   1.79176591E+02  1.72431240E+01 -2.03155853E-01  7.63806934E+00
  28   28   28     Cl   17  --   1.71041316E+02  2.06465362E+01 -4.74686974E-01  7.56086838E+00
  29   29   29     Cl   17  --   1.74451230E+02  1.71452902E+01 -7.27958565E+00  7.52536468E+00
  30   30   30     Cl   17  --   1.79623527E+02  1.82280708E+01  2.33866632E+00  7.63817911E+00
  31   31   31     Cl   17  --   1.77566276E+02  1.72852559E+01 -1.45638293E-01  7.63880151E+00
  32   32   32     Cl   17  --   1.74838345E+02  1.73808453E+01 -5.84528310E-01  7.56910156E+00
  33   33   33     Cl   17  --   1.72294921E+02  1.79111798E+01  7.33597390E-01  7.55989662E+00
  34   34   34     Cl   17  --   1.78096109E+02  1.76796789E+01 -3.78312553E+00  7.64082087E+00
  35   35   35     Cl   17  --   1.77985706E+02  1.73227908E+01  1.86277900E-01  7.63787792E+00
  36   36   36     Cl   17  --   1.73286862E+02  1.71408055E+01 -2.75480587E+00  7.52338858E+00
  37   37   37     Mn   25  --   7.36807883E+01  2.25898006E+01 -1.43949143E+00  1.35606886E+01
  38   38   38     Mn   25  --   7.38114760E+01  2.26790121E+01  3.85633201E-01  1.35580562E+01
  39   39   39     Mn   25  --   7.46380079E+01  2.25624355E+01 -2.64222363E+00  1.35568119E+01
  40   40   40     Mn   25  --   7.37050060E+01  2.28305936E+01  3.06832052E-01  1.35580127E+01
  41   41   41     Ni   28  --   6.71644415E+01  2.67300516E+01 -2.57635759E-01  1.68389804E+01
  42   42   42     Ni   28  --   6.71927882E+01  2.75249236E+01  9.92374978E-01  1.68392896E+01
  43   43   43     Ni   28  --   6.70345502E+01  2.58861267E+01 -1.89745283E+00  1.68390441E+01
  44   44   44     Ni   28  --   6.70110108E+01  2.57145918E+01 -1.65209899E+00  1.68419889E+01
  45   45   45     Cu   29  --   6.98159338E+01  2.67064024E+01  4.51919603E+00  1.79350120E+01
  46   46   46     Cu   29  --   6.97638044E+01  2.66208245E+01  4.26761008E-01  1.79322079E+01
  47   47   47     Cu   29  --   7.00899698E+01  2.66283385E+01 -6.99375911E-01  1.79329911E+01
  48   48   48     Cu   29  --   7.01574307E+01  2.67765554E+01  8.95956206E-01  1.79312071E+01
  49   49   49     Zn   30  --   6.89691900E+01  2.78256750E+01  6.51133737E-01  1.07731929E+01
  50   50   50     Zn   30  --   6.86829593E+01  2.79501152E+01  3.86627386E-01  1.07767642E+01
  51   51   51     Zn   30  --   6.90792379E+01  2.74280490E+01 -2.93598057E+00  1.07767483E+01
  52   52   52     Zn   30  --   6.84692047E+01  2.77644857E+01  2.99538687E+00  1.07763959E+01
  53   53   53     Zn   30  --   6.86273333E+01  2.76101628E+01  3.36829685E+00  1.07779895E+01
  54   54   54     Zn   30  --   6.87931321E+01  2.75670361E+01 -1.46156974E+00  1.07759100E+01
------------------------------------------------------------------------------------------------
  Sum                            7.61591151E+03  1.10917493E+03  3.42836870E-12  5.31999998E+02
```

The error bar is the root of the sum of the squares of the two changes in each element's mean. It covers the settings and the choice between these two functionals, and not the choice of how to divide space.

| Element | First run (e) | Lighter settings (e) | HSE06 (e) | ± |
| --- | --- | --- | --- | --- |
| Mn | +1.439 | +1.448 | +1.442 | 0.011 |
| Zn | +1.206 | +1.214 | +1.224 | 0.013 |
| Cu | +1.066 | +1.066 | +1.067 | 0.001 |
| Ni | +1.172 | +1.176 | +1.160 | 0.017 |
| Cl | -0.610 | -0.612 | -0.612 | 0.003 |

Hirshfeld's rule divides space otherwise. It shares the density at each point among the atoms in proportion to their free, neutral densities, and usually gives smaller charges. Here it was applied to the smooth valence density of the first run.

```
* Integrated atomic properties
# Integrable properties 1 to 4
# Id   cp   ncp   Name  Z   mult     Volume            Pop             Lap          electrons
  1    1    1      Cl   17  --   1.55271611E+02  1.70072244E+01 -6.11711232E-01  7.17569050E+00
  2    2    2      Cl   17  --   1.48518565E+02  1.69885591E+01 -6.84464201E-01  7.12590036E+00
  3    3    3      Cl   17  --   1.49921935E+02  1.69573132E+01 -6.88245048E-01  7.12865492E+00
  4    4    4      Cl   17  --   1.52152806E+02  1.68776756E+01 -6.96594507E-01  7.14078750E+00
  5    5    5      Cl   17  --   1.53511035E+02  1.70509777E+01 -7.02745736E-01  7.14417373E+00
  6    6    6      Cl   17  --   1.51364980E+02  1.70155097E+01 -6.89805205E-01  7.13083688E+00
  7    7    7      Cl   17  --   1.50575932E+02  1.68729529E+01 -8.19526927E-01  7.11750119E+00
  8    8    8      Cl   17  --   1.53251496E+02  1.69074047E+01 -8.06027492E-01  7.14035157E+00
  9    9    9      Cl   17  --   1.52322886E+02  1.73804496E+01 -6.40382046E-01  7.17360584E+00
  10   10   10     Cl   17  --   1.49932718E+02  1.71303294E+01 -8.30823482E-01  7.11774434E+00
  11   11   11     Cl   17  --   1.48359603E+02  1.68715027E+01 -8.09540106E-01  7.11497958E+00
  12   12   12     Cl   17  --   1.51647301E+02  1.70724532E+01 -8.14150448E-01  7.12699147E+00
  13   13   13     Cl   17  --   1.51949834E+02  1.70310076E+01 -6.81100719E-01  7.13760554E+00
  14   14   14     Cl   17  --   1.49586705E+02  1.68704169E+01 -8.29434800E-01  7.11763171E+00
  15   15   15     Cl   17  --   1.50722198E+02  1.71505242E+01 -6.95928009E-01  7.12980319E+00
  16   16   16     Cl   17  --   1.50261111E+02  1.70712193E+01 -7.86450260E-01  7.15390053E+00
  17   17   17     Cl   17  --   1.50656339E+02  1.76476730E+01 -6.86445066E-01  7.13966060E+00
  18   18   18     Cl   17  --   1.50881563E+02  1.72016083E+01 -6.91344657E-01  7.12822066E+00
  19   19   19     Cl   17  --   1.51448772E+02  1.71056214E+01 -6.90645330E-01  7.13158157E+00
  20   20   20     Cl   17  --   1.55071017E+02  1.73667963E+01 -5.12628648E-01  7.18026580E+00
  21   21   21     Cl   17  --   1.50361810E+02  1.68566209E+01 -9.66473509E-01  7.10694510E+00
  22   22   22     Cl   17  --   1.50479945E+02  1.70431465E+01 -8.17495196E-01  7.11770224E+00
  23   23   23     Cl   17  --   1.50196022E+02  1.69247895E+01 -8.30069745E-01  7.12204863E+00
  24   24   24     Cl   17  --   1.49497061E+02  1.69639924E+01 -7.23300843E-01  7.11506552E+00
  25   25   25     Cl   17  --   1.49495677E+02  1.69919294E+01 -5.92479375E-01  7.12514724E+00
  26   26   26     Cl   17  --   1.48620516E+02  1.78618978E+01 -8.17028340E-01  7.11503103E+00
  27   27   27     Cl   17  --   1.50879137E+02  1.68609451E+01 -8.26488729E-01  7.12023667E+00
  28   28   28     Cl   17  --   1.49437348E+02  1.70567295E+01 -5.74880266E-01  7.12572372E+00
  29   29   29     Cl   17  --   1.55186295E+02  1.69684358E+01 -3.75208185E-01  7.17635039E+00
  30   30   30     Cl   17  --   1.51797830E+02  1.68734243E+01 -8.23848670E-01  7.11966046E+00
  31   31   31     Cl   17  --   1.49603066E+02  1.69342638E+01 -8.24343166E-01  7.11853902E+00
  32   32   32     Cl   17  --   1.53574395E+02  1.75256244E+01 -4.87735688E-01  7.17776153E+00
  33   33   33     Cl   17  --   1.51416555E+02  1.69705417E+01 -5.09129694E-01  7.16049235E+00
  34   34   34     Cl   17  --   1.50329495E+02  1.69152561E+01 -8.32468771E-01  7.12026207E+00
  35   35   35     Cl   17  --   1.49770902E+02  1.69138401E+01 -8.33919247E-01  7.11661631E+00
  36   36   36     Cl   17  --   1.54436701E+02  1.70589868E+01 -3.71492493E-01  7.17315509E+00
  37   37   37     Mn   25  --   1.46406420E+02  2.45125886E+01  2.30270677E+00  1.47980742E+01
  38   38   38     Mn   25  --   1.46581656E+02  2.42970183E+01  2.30561573E+00  1.47904124E+01
  39   39   39     Mn   25  --   1.49267959E+02  2.44635169E+01  2.30107685E+00  1.47865899E+01
  40   40   40     Mn   25  --   1.46582336E+02  2.44313735E+01  2.30827051E+00  1.47908060E+01
  41   41   41     Ni   28  --   1.15943787E+02  2.84229567E+01  1.48768051E+00  1.78453488E+01
  42   42   42     Ni   28  --   1.16166419E+02  2.82247518E+01  1.48416413E+00  1.78455569E+01
  43   43   43     Ni   28  --   1.16227298E+02  2.76939631E+01  1.49173605E+00  1.78471160E+01
  44   44   44     Ni   28  --   1.15771048E+02  2.73090391E+01  1.49036452E+00  1.78500320E+01
  45   45   45     Cu   29  --   1.07179403E+02  3.01214751E+01  7.23993065E-01  1.86366633E+01
  46   46   46     Cu   29  --   1.07770996E+02  2.76895259E+01  7.26588385E-01  1.86359845E+01
  47   47   47     Cu   29  --   1.07562245E+02  2.94552474E+01  7.32147015E-01  1.86340115E+01
  48   48   48     Cu   29  --   1.08177789E+02  2.79333165E+01  7.38505453E-01  1.86350722E+01
  49   49   49     Zn   30  --   1.15572972E+02  2.89588226E+01  1.28554341E+00  1.16739753E+01
  50   50   50     Zn   30  --   1.14594747E+02  3.07587414E+01  1.21516925E+00  1.16685201E+01
  51   51   51     Zn   30  --   1.15858298E+02  2.86268631E+01  1.27560468E+00  1.16782868E+01
  52   52   52     Zn   30  --   1.14338344E+02  2.90747877E+01  1.23033645E+00  1.16701194E+01
  53   53   53     Zn   30  --   1.15109934E+02  2.96140168E+01  1.24848122E+00  1.16803555E+01
  54   54   54     Zn   30  --   1.14308701E+02  2.88629379E+01  1.22637183E+00  1.16664496E+01
------------------------------------------------------------------------------------------------
  Sum                            7.61591151E+03  1.11474859E+03 -2.57570631E-10  5.31999999E+02
```

critic2 took 25.8 s, reading the grids included, with 16 threads (AMD EPYC).

| Element | Valence | Mean N | Hirshfeld charge (e) | Bader charge (e) |
| --- | --- | --- | --- | --- |
| Mn | 15 | 14.791 | +0.209 | +1.439 |
| Zn | 12 | 11.673 | +0.327 | +1.206 |
| Cu | 19 | 18.635 | +0.365 | +1.066 |
| Ni | 18 | 17.847 | +0.153 | +1.172 |
| Cl | 7 | 7.135 | -0.135 | -0.610 |

The nominal charges are oxidation states that were assumed with the composition, and not calculated, so they need not be this structure's. Against them the mean Bader charges are Mn +1.44 for +2 (72%), Zn +1.21 for +2 (60%), Cu +1.07 for +2 (53%), Ni +1.17 for +2 (59%) and Cl -0.61 for -1 (61%).

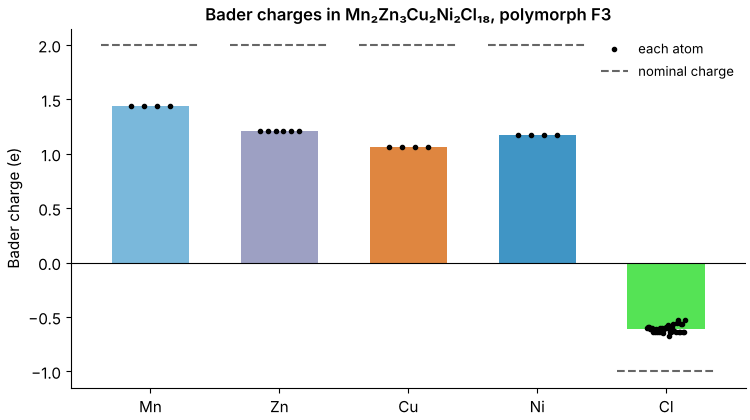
Ordering S1180 (P1). The Bader charge of each atom (dots) and each element's mean (bars), with the assumed nominal charges (dashed).

Neighbours are pairs with no third atom in the sphere that they span, and within 1.2 times either atom's nearest distance, with each distance scaled by the two covalent radii. A contact with under a fifth of the density of the densest one between the same elements is left out, as is one whose line dips twice. Along each pair's straight line the density of all electrons was interpolated, and its least value found. That lies close to the bond critical point of an unbent bond. It is low where closed shells touch, and higher where electrons are shared. Its place divides the distance into two radii.

| Pair | Distance (Å) | In the cell | Least density (e/Å³) | First radius (Å) | Second radius (Å) |
| --- | --- | --- | --- | --- | --- |
| Cu1–Cl33 | 2.291 | 1 | 0.470 | 1.01 | 1.28 |
| Cu4–Cl36 | 2.292 | 1 | 0.468 | 1.01 | 1.28 |
| Cu2–Cl29 | 2.294 | 1 | 0.467 | 1.01 | 1.28 |
| Cu3–Cl32 | 2.294 | 1 | 0.465 | 1.01 | 1.28 |
| Cu1–Cl9 | 2.295 | 1 | 0.464 | 1.01 | 1.29 |
| Cu2–Cl36 | 2.301 | 1 | 0.460 | 1.01 | 1.29 |
| Cu4–Cl29 | 2.301 | 1 | 0.459 | 1.01 | 1.29 |
| Cu3–Cl20 | 2.312 | 1 | 0.448 | 1.02 | 1.29 |
| Cu4–Cl17 | 2.312 | 1 | 0.444 | 1.02 | 1.29 |
| Cu2–Cl5 | 2.320 | 1 | 0.437 | 1.02 | 1.30 |
| Cu3–Cl13 | 2.322 | 1 | 0.435 | 1.02 | 1.30 |
| Cu2–Cl12 | 2.323 | 1 | 0.433 | 1.02 | 1.30 |
| Cu1–Cl28 | 2.325 | 1 | 0.434 | 1.02 | 1.30 |
| Cu4–Cl24 | 2.328 | 1 | 0.430 | 1.02 | 1.30 |
| Cu1–Cl4 | 2.335 | 1 | 0.422 | 1.03 | 1.31 |
| Cu3–Cl25 | 2.339 | 1 | 0.422 | 1.03 | 1.31 |
| Cu3–Cl16 | 2.635 | 1 | 0.231 | 1.19 | 1.45 |
| Cu1–Cl1 | 2.668 | 1 | 0.215 | 1.20 | 1.47 |
| Cu2–Cl9 | 2.712 | 1 | 0.198 | 1.22 | 1.49 |
| Cu4–Cl33 | 2.713 | 1 | 0.197 | 1.22 | 1.49 |
| Cu2–Cl32 | 2.722 | 1 | 0.194 | 1.22 | 1.50 |
| Cu4–Cl20 | 2.745 | 1 | 0.185 | 1.24 | 1.51 |
| Ni4–Cl33 | 2.360 | 1 | 0.394 | 1.04 | 1.32 |
| Ni4–Cl16 | 2.364 | 1 | 0.388 | 1.04 | 1.32 |
| Ni3–Cl6 | 2.385 | 1 | 0.369 | 1.05 | 1.34 |
| Ni1–Cl2 | 2.386 | 1 | 0.369 | 1.05 | 1.34 |
| Ni1–Cl11 | 2.388 | 1 | 0.366 | 1.05 | 1.34 |
| Ni3–Cl3 | 2.388 | 1 | 0.367 | 1.05 | 1.34 |
| Ni2–Cl19 | 2.390 | 1 | 0.366 | 1.05 | 1.34 |
| Ni1–Cl14 | 2.393 | 1 | 0.361 | 1.05 | 1.34 |
| Ni2–Cl22 | 2.393 | 1 | 0.362 | 1.05 | 1.34 |
| Ni3–Cl27 | 2.394 | 1 | 0.361 | 1.05 | 1.34 |
| Ni2–Cl31 | 2.398 | 1 | 0.358 | 1.06 | 1.34 |
| Ni2–Cl34 | 2.399 | 1 | 0.358 | 1.06 | 1.34 |
| Ni4–Cl28 | 2.401 | 1 | 0.356 | 1.06 | 1.34 |
| Ni1–Cl23 | 2.402 | 1 | 0.355 | 1.06 | 1.35 |
| Ni3–Cl30 | 2.402 | 1 | 0.355 | 1.06 | 1.35 |
| Ni4–Cl21 | 2.413 | 1 | 0.344 | 1.06 | 1.35 |
| Ni2–Cl18 | 2.419 | 1 | 0.342 | 1.06 | 1.35 |
| Ni3–Cl26 | 2.421 | 1 | 0.339 | 1.07 | 1.36 |
| Ni1–Cl15 | 2.422 | 1 | 0.340 | 1.07 | 1.36 |
| Ni2–Cl35 | 2.425 | 1 | 0.337 | 1.07 | 1.36 |
| Ni3–Cl7 | 2.425 | 1 | 0.337 | 1.07 | 1.36 |
| Ni4–Cl25 | 2.426 | 1 | 0.335 | 1.07 | 1.36 |
| Ni1–Cl10 | 2.430 | 1 | 0.334 | 1.07 | 1.36 |
| Ni4–Cl24 | 2.445 | 1 | 0.321 | 1.08 | 1.37 |
| Zn3–Cl1 | 2.385 | 1 | 0.397 | 1.07 | 1.31 |
| Zn3–Cl32 | 2.389 | 1 | 0.394 | 1.08 | 1.31 |
| Zn5–Cl1 | 2.390 | 1 | 0.392 | 1.08 | 1.31 |
| Zn5–Cl20 | 2.391 | 1 | 0.393 | 1.08 | 1.32 |
| Zn2–Cl22 | 2.427 | 1 | 0.360 | 1.09 | 1.33 |
| Zn6–Cl11 | 2.434 | 1 | 0.355 | 1.10 | 1.34 |
| Zn2–Cl7 | 2.436 | 1 | 0.354 | 1.10 | 1.34 |
| Zn6–Cl2 | 2.437 | 1 | 0.354 | 1.10 | 1.34 |
| Zn1–Cl3 | 2.439 | 1 | 0.352 | 1.10 | 1.34 |
| Zn6–Cl26 | 2.440 | 1 | 0.350 | 1.10 | 1.34 |
| Zn1–Cl6 | 2.441 | 1 | 0.351 | 1.10 | 1.34 |
| Zn2–Cl19 | 2.441 | 1 | 0.351 | 1.10 | 1.34 |
| Zn4–Cl30 | 2.444 | 1 | 0.348 | 1.10 | 1.34 |
| Zn4–Cl18 | 2.445 | 1 | 0.347 | 1.10 | 1.34 |
| Zn1–Cl18 | 2.448 | 1 | 0.345 | 1.10 | 1.35 |
| Zn2–Cl10 | 2.448 | 1 | 0.345 | 1.10 | 1.35 |
| Zn4–Cl15 | 2.448 | 1 | 0.346 | 1.10 | 1.35 |
| Zn4–Cl27 | 2.450 | 1 | 0.344 | 1.10 | 1.35 |
| Zn1–Cl15 | 2.451 | 1 | 0.343 | 1.10 | 1.35 |
| Zn6–Cl35 | 2.454 | 1 | 0.341 | 1.10 | 1.35 |
| Zn5–Cl8 | 2.455 | 1 | 0.340 | 1.10 | 1.35 |
| Zn3–Cl8 | 2.468 | 1 | 0.330 | 1.11 | 1.36 |
| Zn4–Cl31 | 2.470 | 1 | 0.329 | 1.11 | 1.36 |
| Zn4–Cl14 | 2.473 | 1 | 0.327 | 1.11 | 1.36 |
| Zn3–Cl25 | 2.477 | 1 | 0.324 | 1.11 | 1.36 |
| Zn1–Cl2 | 2.479 | 1 | 0.324 | 1.12 | 1.36 |
| Zn5–Cl13 | 2.485 | 1 | 0.319 | 1.12 | 1.37 |
| Zn6–Cl3 | 2.488 | 1 | 0.318 | 1.12 | 1.37 |
| Zn2–Cl6 | 2.492 | 1 | 0.314 | 1.12 | 1.37 |
| Zn6–Cl34 | 2.494 | 1 | 0.313 | 1.12 | 1.37 |
| Zn1–Cl19 | 2.496 | 1 | 0.312 | 1.12 | 1.37 |
| Zn2–Cl23 | 2.498 | 1 | 0.310 | 1.12 | 1.37 |
| Zn5–Cl4 | 2.498 | 1 | 0.309 | 1.12 | 1.37 |
| Zn3–Cl28 | 2.504 | 1 | 0.306 | 1.13 | 1.38 |
| Zn5–Cl17 | 2.531 | 1 | 0.287 | 1.14 | 1.39 |
| Zn3–Cl5 | 2.545 | 1 | 0.279 | 1.15 | 1.40 |
| Mn1–Cl16 | 2.455 | 1 | 0.354 | 1.10 | 1.35 |
| Mn1–Cl9 | 2.472 | 1 | 0.342 | 1.11 | 1.36 |
| Mn2–Cl23 | 2.489 | 1 | 0.329 | 1.12 | 1.37 |
| Mn2–Cl26 | 2.498 | 1 | 0.322 | 1.12 | 1.37 |
| Mn4–Cl34 | 2.498 | 1 | 0.322 | 1.12 | 1.37 |
| Mn4–Cl31 | 2.503 | 1 | 0.319 | 1.13 | 1.38 |
| Mn2–Cl14 | 2.504 | 1 | 0.318 | 1.13 | 1.38 |
| Mn2–Cl35 | 2.506 | 1 | 0.317 | 1.13 | 1.38 |
| Mn4–Cl10 | 2.506 | 1 | 0.317 | 1.13 | 1.38 |
| Mn3–Cl21 | 2.508 | 1 | 0.316 | 1.13 | 1.38 |
| Mn4–Cl7 | 2.510 | 1 | 0.314 | 1.13 | 1.38 |
| Mn3–Cl8 | 2.513 | 1 | 0.312 | 1.13 | 1.38 |
| Mn3–Cl17 | 2.517 | 1 | 0.310 | 1.13 | 1.38 |
| Mn1–Cl4 | 2.523 | 1 | 0.305 | 1.14 | 1.39 |
| Mn1–Cl21 | 2.526 | 1 | 0.303 | 1.14 | 1.39 |
| Mn3–Cl12 | 2.528 | 1 | 0.303 | 1.14 | 1.39 |
| Mn3–Cl5 | 2.532 | 1 | 0.301 | 1.14 | 1.39 |
| Mn4–Cl11 | 2.534 | 1 | 0.300 | 1.14 | 1.39 |
| Mn3–Cl24 | 2.537 | 1 | 0.298 | 1.14 | 1.40 |
| Mn4–Cl30 | 2.540 | 1 | 0.295 | 1.14 | 1.40 |
| Mn2–Cl27 | 2.546 | 1 | 0.291 | 1.15 | 1.40 |
| Mn1–Cl13 | 2.547 | 1 | 0.290 | 1.15 | 1.40 |
| Mn2–Cl22 | 2.555 | 1 | 0.286 | 1.15 | 1.41 |
| Mn1–Cl12 | 2.578 | 1 | 0.271 | 1.16 | 1.42 |

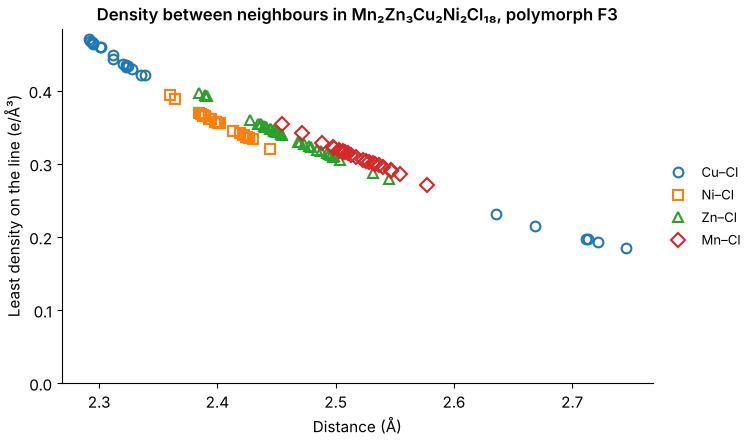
Ordering S1180 (P1). The least electron density on the straight line between each pair of neighbours, against their distance.

This is the density in e/Å³ along the densest contact of each pair of elements, against the share of the way from the first atom to the second.

| Share | Cu–Cl, 2.29 Å | Ni–Cl, 2.36 Å | Zn–Cl, 2.38 Å | Mn–Cl, 2.45 Å |
| --- | --- | --- | --- | --- |
| 0.15 | 26.1 | 21.6 | 27.2 | 16.8 |
| 0.20 | 10.3 | 8.71 | 9.65 | 8.16 |
| 0.25 | 3.85 | 3.23 | 3.41 | 3.42 |
| 0.30 | 1.58 | 1.3 | 1.36 | 1.44 |
| 0.35 | 0.787 | 0.636 | 0.676 | 0.684 |
| 0.40 | 0.522 | 0.428 | 0.447 | 0.416 |
| 0.45 | 0.471 | 0.397 | 0.397 | 0.354 |
| 0.50 | 0.53 | 0.46 | 0.444 | 0.396 |
| 0.55 | 0.669 | 0.597 | 0.569 | 0.513 |
| 0.60 | 0.889 | 0.815 | 0.778 | 0.714 |
| 0.65 | 1.2 | 1.13 | 1.08 | 1.01 |
| 0.70 | 1.59 | 1.53 | 1.48 | 1.42 |
| 0.75 | 1.97 | 1.94 | 1.89 | 1.85 |
| 0.80 | 2.67 | 2.53 | 2.46 | 2.36 |
| 0.85 | 7.97 | 6.94 | 6.59 | 5.77 |

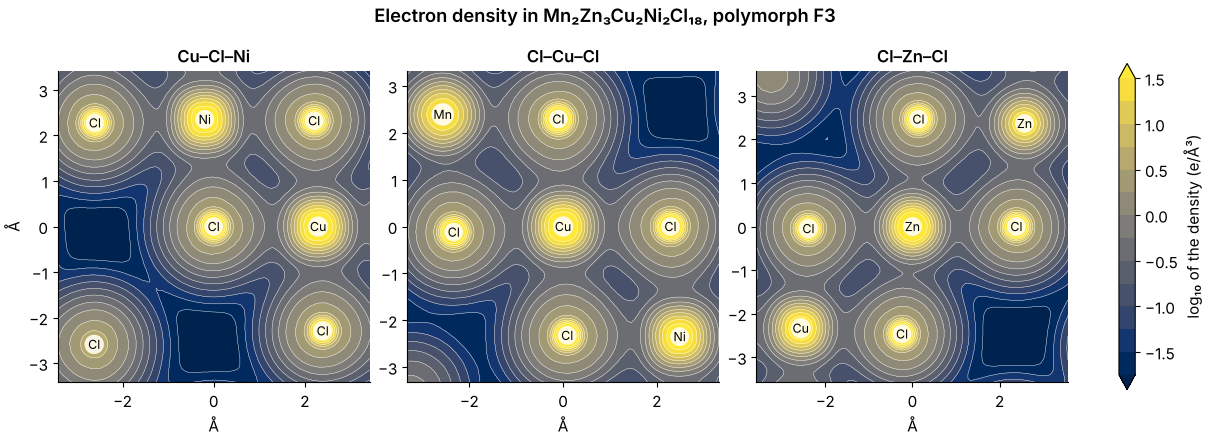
Ordering S1180 (P1). The density of all electrons in planes through Cu–Cl–Ni, Cl–Cu–Cl and Cl–Zn–Cl, with contours a quarter of a decade apart. Atoms within 0.35 Å of a plane are labelled.

The electron localisation function, ELF, is near 1 where electrons pair, 0.5 in a uniform gas, and near 0 between closed shells. It was found from the smooth valence orbitals, as the mean of the two spins', on a grid of 64×64×80 points, so it is only qualitative near a nucleus, and means nothing inside the cores. These are its values along the same lines.

| Share | Cu–Cl | Ni–Cl | Zn–Cl | Mn–Cl |
| --- | --- | --- | --- | --- |
| 0.25 | 0.32 | 0.26 | 0.09 | 0.63 |
| 0.30 | 0.19 | 0.15 | 0.15 | 0.39 |
| 0.35 | 0.11 | 0.09 | 0.16 | 0.17 |
| 0.40 | 0.11 | 0.08 | 0.15 | 0.11 |
| 0.45 | 0.25 | 0.22 | 0.22 | 0.22 |
| 0.50 | 0.51 | 0.50 | 0.46 | 0.46 |
| 0.55 | 0.73 | 0.73 | 0.71 | 0.68 |
| 0.60 | 0.84 | 0.85 | 0.83 | 0.82 |
| 0.65 | 0.87 | 0.88 | 0.87 | 0.87 |
| 0.70 | 0.86 | 0.88 | 0.87 | 0.87 |
| 0.75 | 0.81 | 0.84 | 0.83 | 0.85 |

| Pair | Mean ELF where the density is least |
| --- | --- |
| Cu–Cl | 0.17 |
| Ni–Cl | 0.16 |
| Zn–Cl | 0.19 |
| Mn–Cl | 0.21 |

Its maxima above 0.6 that lie over 0.45 Å from every nucleus mark bonding pairs, lone pairs, or the closed outer shell of an anion or a cation. One this close to a heavy atom can lie inside its core. In a void with almost no density the function is unreliable. Those over 0.5 Å beyond the nearest atom's covalent radius aren't listed. This is the highest beside each site.

| Nearest site | ELF | Fractional position | Distance (Å) | Next nearest | Its distance (Å) |
| --- | --- | --- | --- | --- | --- |
| Cl25 | 0.91 | 0.297 0.594 0.575 | 0.76 | Cu3 | 2.74 |
| Cl24 | 0.91 | 0.750 0.172 0.925 | 0.76 | Cu4 | 2.82 |
| Cl28 | 0.91 | 0.750 0.859 0.925 | 0.75 | Cu1 | 2.79 |
| Cl36 | 0.91 | 0.094 0.234 0.925 | 0.75 | Cu2 | 2.69 |
| Cl3 | 0.91 | 0.250 0.469 0.062 | 0.82 | Ni3 | 2.91 |
| Cl33 | 0.91 | 0.625 0.875 0.562 | 0.77 | Cu1 | 2.76 |
| Cl29 | 0.91 | 0.953 0.203 0.575 | 0.75 | Cu4 | 2.61 |
| Cl32 | 0.91 | 0.422 0.562 0.938 | 0.79 | Cu3 | 2.79 |
| Cl15 | 0.91 | 0.594 0.484 0.062 | 0.83 | Cl8 | 2.93 |
| Cl11 | 0.91 | 0.594 0.797 0.062 | 0.81 | Ni1 | 2.87 |
| Cl19 | 0.91 | 0.266 0.141 0.062 | 0.82 | Ni2 | 2.89 |
| Cl20 | 0.91 | 0.109 0.562 0.938 | 0.78 | Cu3 | 2.72 |
| Cl2 | 0.91 | 0.688 0.750 0.438 | 0.84 | Cl9 | 2.85 |
| Cl5 | 0.91 | 0.281 0.250 0.562 | 0.83 | Cu2 | 2.79 |
| Cl6 | 0.91 | 0.344 0.406 0.438 | 0.83 | Ni3 | 2.95 |
| Cl27 | 0.91 | 0.922 0.453 0.062 | 0.81 | Ni3 | 2.84 |
| Cl4 | 0.91 | 0.031 0.844 0.925 | 0.73 | Cu1 | 2.76 |
| Cl35 | 0.91 | 0.281 0.828 0.062 | 0.81 | Ni2 | 2.90 |
| Cl22 | 0.91 | 0.359 0.094 0.438 | 0.82 | Ni2 | 2.91 |
| Cl30 | 0.91 | 0.031 0.422 0.438 | 0.81 | Ni3 | 2.89 |
| Cl18 | 0.91 | 0.688 0.406 0.438 | 0.84 | Zn4 | 2.93 |
| Cl10 | 0.91 | 0.016 0.062 0.438 | 0.81 | Ni1 | 2.93 |
| Cl7 | 0.91 | 0.938 0.156 0.062 | 0.80 | Ni3 | 2.91 |
| Cl23 | 0.91 | 0.906 0.812 0.062 | 0.81 | Ni1 | 2.87 |
| Cl34 | 0.91 | 0.672 0.078 0.438 | 0.81 | Ni2 | 2.90 |
| Cl31 | 0.91 | 0.578 0.141 0.062 | 0.80 | Ni2 | 2.88 |
| Cl14 | 0.91 | 0.000 0.734 0.438 | 0.81 | Ni1 | 2.92 |
| Cl17 | 0.91 | 0.672 0.250 0.562 | 0.84 | Cu4 | 2.81 |
| Cl8 | 0.91 | 0.734 0.516 0.938 | 0.76 | Zn3 | 2.97 |
| Cl9 | 0.91 | 0.938 0.875 0.562 | 0.77 | Cu1 | 2.67 |
| Cl26 | 0.91 | 0.359 0.734 0.438 | 0.83 | Zn6 | 2.92 |
| Cl21 | 0.91 | 0.328 0.922 0.562 | 0.75 | Ni4 | 2.87 |
| Cl13 | 0.91 | 0.000 0.562 0.575 | 0.74 | Cu3 | 2.63 |
| Cl12 | 0.91 | 0.391 0.203 0.938 | 0.84 | Cu2 | 2.85 |
| Cl1 | 0.91 | 0.625 0.531 0.562 | 0.78 | Zn5 | 2.81 |
| Cl16 | 0.91 | 0.453 0.906 0.938 | 0.76 | Ni4 | 2.75 |
| Mn4 | 0.72 | 0.828 0.156 0.275 | 0.46 | Cl30 | 2.09 |
| Mn1 | 0.72 | 0.219 0.906 0.725 | 0.45 | Cl21 | 2.08 |
| Mn3 | 0.72 | 0.562 0.219 0.775 | 0.45 | Cl24 | 2.10 |
| Mn2 | 0.72 | 0.109 0.766 0.275 | 0.48 | Cl14 | 2.03 |

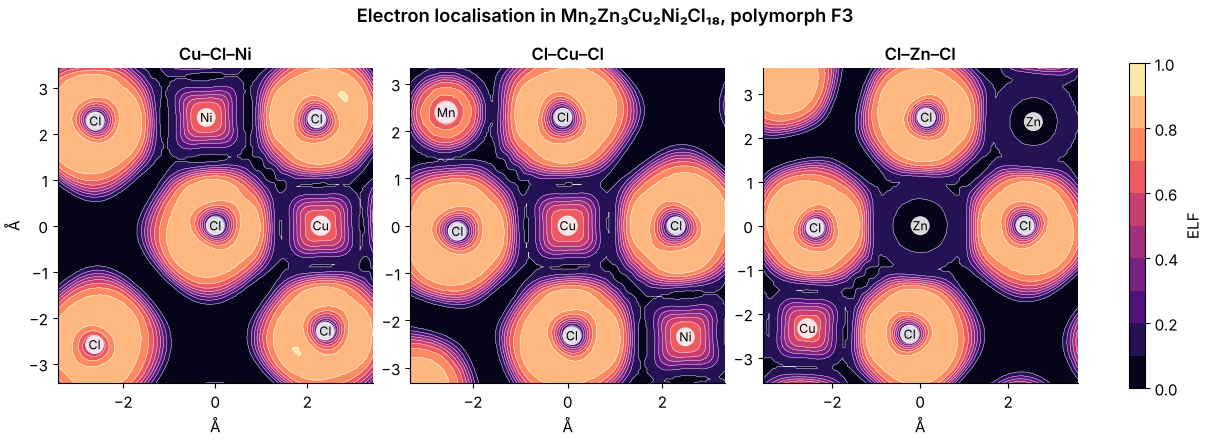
Ordering S1180 (P1). The electron localisation function of the valence electrons in planes through Cu–Cl–Ni, Cl–Cu–Cl and Cl–Zn–Cl. Atoms within 0.35 Å of a plane are labelled, and values inside their cores mean nothing. Any specks or ragged edges where the density is low are numerical noise.

VASP averages an electron's electrostatic energy in the smooth density over a small sphere round each nucleus. Between atoms of one element, a lower energy tends to bind the core electrons more tightly. It isn't a core level, which also feels exchange and correlation, and the true shape of the atom's own shells inside its sphere. So calculated core levels can split by more or less. These are VASP's values in eV, with the atoms in order of atomic number.

```
 average (electrostatic) potential at core
       1-150.1996       2-150.3882       3-150.3880       4-150.4999       5-150.5325
       6-150.4079       7-150.4038       8-150.4150       9-150.1747      10-150.3840
      11-150.3803      12-150.5415      13-150.5273      14-150.3888      15-150.4201
      16-150.0415      17-150.5395      18-150.4413      19-150.4003      20-150.2776
      21-150.3773      22-150.4118      23-150.3624      24-150.5893      25-150.5583
      26-150.4043      27-150.3859      28-150.5674      29-150.4504      30-150.3869
      31-150.3826      32-150.2882      33-150.2422      34-150.3566      35-150.3901
      36-150.4798      37 -95.4242      38 -95.4507      39 -95.5681      40 -95.4380
      41 -91.0596      42 -91.0717      43 -91.0590      44 -91.0013      45 -99.8881
      46 -99.9407      47 -99.9195      48 -99.9487      49 -70.3590      50 -70.3673
      51 -70.3636      52 -70.3608      53 -70.3579      54 -70.3609
```

| Site | Energy at the core (eV) | Below the element's mean (eV) | Madelung potential of the Bader charges (V) | Of the nominal charges (V) |
| --- | --- | --- | --- | --- |
| Mn1 | -95.424 | -0.05 | -10.43 | -14.87 |
| Mn2 | -95.451 | -0.02 | -10.45 | -15.02 |
| Mn3 | -95.568 | +0.10 | -10.32 | -14.90 |
| Mn4 | -95.438 | -0.03 | -10.51 | -15.11 |
| Zn1 | -70.359 | 0.00 | -9.54 | -15.71 |
| Zn2 | -70.367 | +0.01 | -9.40 | -15.63 |
| Zn3 | -70.364 | 0.00 | -9.46 | -15.54 |
| Zn4 | -70.361 | 0.00 | -9.41 | -15.63 |
| Zn5 | -70.358 | 0.00 | -9.35 | -15.44 |
| Zn6 | -70.361 | 0.00 | -9.43 | -15.65 |
| Cu1 | -99.888 | -0.04 | -8.85 | -15.89 |
| Cu2 | -99.941 | +0.02 | -8.82 | -16.01 |
| Cu3 | -99.919 | 0.00 | -8.83 | -15.91 |
| Cu4 | -99.949 | +0.02 | -8.88 | -16.04 |
| Ni1 | -91.060 | +0.01 | -9.53 | -16.16 |
| Ni2 | -91.072 | +0.02 | -9.50 | -16.13 |
| Ni3 | -91.059 | +0.01 | -9.54 | -16.18 |
| Ni4 | -91.001 | -0.05 | -9.56 | -16.09 |
| Cl1 | -150.200 | -0.20 | +6.12 | +10.45 |
| Cl2 | -150.388 | -0.01 | +6.20 | +10.57 |
| Cl3 | -150.388 | -0.01 | +6.21 | +10.50 |
| Cl4 | -150.500 | +0.10 | +6.58 | +10.84 |
| Cl5 | -150.532 | +0.13 | +6.59 | +10.70 |
| Cl6 | -150.408 | +0.01 | +6.27 | +10.55 |
| Cl7 | -150.404 | 0.00 | +6.74 | +10.44 |
| Cl8 | -150.415 | +0.02 | +6.89 | +10.55 |
| Cl9 | -150.175 | -0.22 | +6.21 | +10.40 |
| Cl10 | -150.384 | -0.02 | +6.82 | +10.52 |
| Cl11 | -150.380 | -0.02 | +6.71 | +10.50 |
| Cl12 | -150.542 | +0.14 | +7.01 | +10.65 |
| Cl13 | -150.527 | +0.13 | +6.47 | +10.74 |
| Cl14 | -150.389 | -0.01 | +6.86 | +10.58 |
| Cl15 | -150.420 | +0.02 | +6.27 | +10.56 |
| Cl16 | -150.042 | -0.36 | +6.64 | +10.34 |
| Cl17 | -150.540 | +0.14 | +6.51 | +10.68 |
| Cl18 | -150.441 | +0.04 | +6.27 | +10.58 |
| Cl19 | -150.400 | 0.00 | +6.24 | +10.51 |
| Cl20 | -150.278 | -0.12 | +5.72 | +10.50 |
| Cl21 | -150.377 | -0.02 | +7.40 | +10.56 |
| Cl22 | -150.412 | +0.01 | +6.86 | +10.62 |
| Cl23 | -150.362 | -0.04 | +6.85 | +10.51 |
| Cl24 | -150.589 | +0.19 | +6.50 | +10.80 |
| Cl25 | -150.558 | +0.16 | +5.90 | +10.83 |
| Cl26 | -150.404 | 0.00 | +6.78 | +10.52 |
| Cl27 | -150.386 | -0.01 | +6.85 | +10.57 |
| Cl28 | -150.567 | +0.17 | +5.86 | +10.85 |
| Cl29 | -150.450 | +0.05 | +5.19 | +10.55 |
| Cl30 | -150.387 | -0.01 | +6.78 | +10.47 |
| Cl31 | -150.383 | -0.02 | +6.84 | +10.52 |
| Cl32 | -150.288 | -0.11 | +5.58 | +10.43 |
| Cl33 | -150.242 | -0.16 | +5.51 | +10.47 |
| Cl34 | -150.357 | -0.04 | +6.80 | +10.46 |
| Cl35 | -150.390 | -0.01 | +6.88 | +10.60 |
| Cl36 | -150.480 | +0.08 | +5.16 | +10.55 |

The Madelung potentials are Ewald sums over point charges at the other nuclei. A higher one binds electrons more tightly, but it leaves out the atom's own charge and the shapes of its neighbours, so it need not follow small shifts. Their energy, E = ½ Σ qV, is -3.26 eV per atom with the Bader charges and -8.74 with the nominal ones.

### Ordering F3-898 (P1)

The cell has 54 atoms, and these vectors in Å, which fix the axes x, y and z and all fractional coordinates: a₁ = (10.4602, -0.0140, 0.0083); a₂ = (-5.2079, 9.3522, 0.0379); a₃ = (-3.5049, -3.8682, 11.5327). The density is that of r²SCAN+rVV10 in VASP at 600 eV, on a 2×2×2 mesh of k-points, and is tabulated on a grid of 180×180×216 points. A Hubbard U − J of 1.7 eV on the d shell of Mn, 2.3 eV on the d shell of Ni and 3.3 eV on the d shell of Cu is added, as calculated in VASP for this composition (for Mn chosen within the range tried to match half of HSE06's gap; for Ni and Cu chosen within the range tried to match HSE06's moment), and the structure is kept as it was relaxed, without a U and with the relaxation's own spins. The spins are parallel, as in the relaxation, which need not be the lowest order.

```
       N       E                     dE             d eps       ncg     rms          rms(c)
DAV:   1     0.144827404980E+05    0.14483E+05   -0.20854E+05 14300   0.320E+03
DAV:   2     0.448637075859E+04   -0.99964E+04   -0.91112E+04 13672   0.127E+03
DAV:   3     0.755619891341E+03   -0.37308E+04   -0.35111E+04 16684   0.782E+02
DAV:   4    -0.248563067729E+03   -0.10042E+04   -0.88333E+03 21168   0.540E+02
DAV:   5    -0.499621815053E+03   -0.25106E+03   -0.22910E+03 21128   0.363E+02
DAV:   6    -0.581132730145E+03   -0.81511E+02   -0.78681E+02 21224   0.251E+02    0.625E+01
DAV:   7    -0.461622798062E+03    0.11951E+03   -0.50510E+02 20920   0.272E+02    0.622E+01
DAV:   8    -0.457829011085E+03    0.37938E+01   -0.13946E+02 19864   0.201E+02    0.215E+01
DAV:   9    -0.465982951311E+03   -0.81539E+01   -0.54639E+01 21124   0.726E+01    0.151E+01
DAV:  10    -0.467882534694E+03   -0.18996E+01   -0.17700E+01 21040   0.536E+01    0.885E+00
DAV:  11    -0.468597737788E+03   -0.71520E+00   -0.14026E+01 20844   0.453E+01    0.470E+00
DAV:  12    -0.469375435104E+03   -0.77770E+00   -0.59591E+00 17812   0.385E+01    0.271E+00
DAV:  13    -0.469645497433E+03   -0.27006E+00   -0.22331E+00 20436   0.143E+01    0.227E+00
DAV:  14    -0.469691434561E+03   -0.45937E-01   -0.59526E-01 21076   0.817E+00    0.173E+00
DAV:  15    -0.469700508828E+03   -0.90743E-02   -0.20959E-01 21032   0.401E+00    0.974E-01
DAV:  16    -0.469708104409E+03   -0.75956E-02   -0.86256E-02 20332   0.428E+00    0.483E-01
DAV:  17    -0.469711632561E+03   -0.35282E-02   -0.35506E-02 21136   0.182E+00    0.317E-01
DAV:  18    -0.469712549287E+03   -0.91673E-03   -0.11719E-02 18440   0.141E+00    0.200E-01
DAV:  19    -0.469712986811E+03   -0.43752E-03   -0.74065E-03 21216   0.853E-01    0.105E-01
DAV:  20    -0.469712797719E+03    0.18909E-03   -0.30793E-03 17152   0.862E-01    0.701E-02
DAV:  21    -0.469712971485E+03   -0.17377E-03   -0.15640E-03 17368   0.362E-01    0.490E-02
DAV:  22    -0.469712997940E+03   -0.26455E-04   -0.49475E-04 15704   0.217E-01    0.370E-02
DAV:  23    -0.469713045339E+03   -0.47399E-04   -0.20155E-04 12448   0.166E-01    0.224E-02
DAV:  24    -0.469713084345E+03   -0.39006E-04   -0.92224E-05 10944   0.144E-01    0.150E-02
DAV:  25    -0.469713096049E+03   -0.11704E-04   -0.49082E-05  9560   0.996E-02
   1 F= -.46971310E+03 E0= -.46971310E+03  d E =-.599662E-34  mag=    31.9995
```

This is critic2's table, with the atoms in order of atomic number. Volumes are in bohr³, each of 0.14818 Å³. The last column has the valence electrons in each basin, and the columns cp, ncp and mult, which label the sites, aren't used. Nor are Pop and Lap, the sums of the whole density and its Laplacian, which the cusps spoil.

```
* Integrated atomic properties
# Integrable properties 1 to 4
# Id   cp   ncp   Name  Z   mult     Volume            Pop             Lap          electrons
  1    1    1      Cl   17  --   1.77092778E+02  1.74074524E+01 -1.42170179E+00  7.59640679E+00
  2    2    2      Cl   17  --   1.74616766E+02  1.73290093E+01  1.43285590E+00  7.56623097E+00
  3    3    3      Cl   17  --   1.78159661E+02  1.72706502E+01  3.35690041E-03  7.56887558E+00
  4    4    4      Cl   17  --   1.75538123E+02  1.75586255E+01  5.60640926E-01  7.59884614E+00
  5    5    5      Cl   17  --   1.85739403E+02  1.76342032E+01 -1.39077930E+00  7.68532778E+00
  6    6    6      Cl   17  --   1.76719645E+02  1.73643662E+01 -1.32124395E+00  7.60510054E+00
  7    7    7      Cl   17  --   1.76178859E+02  1.86462974E+01 -4.14988321E+00  7.60703255E+00
  8    8    8      Cl   17  --   1.81046203E+02  1.73965293E+01 -7.60123540E+00  7.63786000E+00
  9    9    9      Cl   17  --   1.77693347E+02  1.74449227E+01 -5.93796016E-02  7.63502976E+00
  10   10   10     Cl   17  --   1.78574369E+02  1.76757336E+01  3.12475627E-01  7.61336776E+00
  11   11   11     Cl   17  --   1.75054370E+02  1.74839727E+01  9.34675674E-01  7.56646245E+00
  12   12   12     Cl   17  --   1.81996982E+02  1.75340409E+01  1.72290583E+00  7.68290333E+00
  13   13   13     Cl   17  --   1.73271886E+02  1.74117963E+01 -2.64383208E+00  7.56374388E+00
  14   14   14     Cl   17  --   1.82249316E+02  1.85944467E+01 -7.51410088E-01  7.64279675E+00
  15   15   15     Cl   17  --   1.76252047E+02  1.75726434E+01 -9.70985303E-01  7.57375791E+00
  16   16   16     Cl   17  --   1.76214884E+02  1.73527971E+01 -5.31272567E-01  7.60051700E+00
  17   17   17     Cl   17  --   1.76201643E+02  1.74774385E+01 -4.39428002E+00  7.63705177E+00
  18   18   18     Cl   17  --   1.73437019E+02  1.75863268E+01 -1.35581368E+00  7.56246086E+00
  19   19   19     Cl   17  --   1.77661859E+02  1.75141197E+01 -1.04142933E-01  7.64953861E+00
  20   20   20     Cl   17  --   1.77211492E+02  1.77569073E+01 -2.13785487E+00  7.57242793E+00
  21   21   21     Cl   17  --   1.79482407E+02  1.76205243E+01 -1.11108749E+00  7.64098792E+00
  22   22   22     Cl   17  --   1.81490631E+02  1.79324787E+01 -1.30430895E+00  7.67656307E+00
  23   23   23     Cl   17  --   1.82051360E+02  1.76212261E+01  4.62542230E-02  7.67725623E+00
  24   24   24     Cl   17  --   1.73539284E+02  1.74178326E+01 -1.40419244E+00  7.62997040E+00
  25   25   25     Cl   17  --   1.72883566E+02  1.74309762E+01 -3.77636315E+00  7.56602921E+00
  26   26   26     Cl   17  --   1.76714620E+02  1.73464670E+01  1.92149738E+00  7.60805162E+00
  27   27   27     Cl   17  --   1.82602122E+02  1.74632118E+01  2.51414770E+00  7.64244290E+00
  28   28   28     Cl   17  --   1.71668316E+02  1.73816835E+01  2.03703810E+00  7.59062195E+00
  29   29   29     Cl   17  --   1.75439563E+02  1.84492032E+01 -7.92835044E-01  7.64433992E+00
  30   30   30     Cl   17  --   1.79015981E+02  1.74239341E+01 -2.05662254E+00  7.60276513E+00
  31   31   31     Cl   17  --   1.69713861E+02  1.74612233E+01  3.23889616E+00  7.55753874E+00
  32   32   32     Cl   17  --   1.76948738E+02  1.79258451E+01 -3.97915856E+00  7.59578505E+00
  33   33   33     Cl   17  --   1.71044646E+02  1.74154369E+01  2.38468188E+00  7.58579307E+00
  34   34   34     Cl   17  --   1.70417654E+02  1.72970464E+01  3.50937668E-01  7.55692799E+00
  35   35   35     Cl   17  --   1.76489408E+02  1.73507026E+01  1.04717391E+00  7.60096403E+00
  36   36   36     Cl   17  --   1.73832929E+02  1.78344957E+01 -5.77752130E-02  7.62783865E+00
  37   37   37     Mn   25  --   7.36627374E+01  2.77040134E+01 -5.24610659E+00  1.35619872E+01
  38   38   38     Mn   25  --   7.29315331E+01  2.36014031E+01  3.18308507E-01  1.35636106E+01
  39   39   39     Mn   25  --   7.30443195E+01  2.31729249E+01  3.98114219E+00  1.35654286E+01
  40   40   40     Mn   25  --   7.36035994E+01  2.34819162E+01  1.47539545E+00  1.35640378E+01
  41   41   41     Ni   28  --   6.68608062E+01  2.72541062E+01 -2.13784318E-03  1.68285360E+01
  42   42   42     Ni   28  --   6.73790763E+01  2.62946510E+01 -2.37156701E+00  1.68258566E+01
  43   43   43     Ni   28  --   6.73612298E+01  2.63679086E+01  2.16823952E-01  1.68288538E+01
  44   44   44     Ni   28  --   6.70929698E+01  2.58952685E+01 -2.16015797E+00  1.68271809E+01
  45   45   45     Cu   29  --   6.93584810E+01  2.72336599E+01  1.97626951E+00  1.79276590E+01
  46   46   46     Cu   29  --   6.92858402E+01  2.78977935E+01  1.03685908E+00  1.79244623E+01
  47   47   47     Cu   29  --   6.98166096E+01  2.89678435E+01  4.76435152E+00  1.79182967E+01
  48   48   48     Cu   29  --   6.95574272E+01  2.74206611E+01 -5.89258106E-01  1.79340830E+01
  49   49   49     Zn   30  --   6.91675201E+01  2.80253325E+01  1.54608874E+00  1.07947544E+01
  50   50   50     Zn   30  --   6.92326141E+01  2.78907601E+01  6.67876508E-01  1.07952944E+01
  51   51   51     Zn   30  --   6.98644300E+01  4.16749202E+01  1.43903397E+01  1.07914568E+01
  52   52   52     Zn   30  --   6.94469144E+01  2.77858117E+01  2.03332120E-01  1.07947340E+01
  53   53   53     Zn   30  --   6.94007230E+01  2.80850027E+01  2.90704479E+00  1.07917316E+01
  54   54   54     Zn   30  --   6.96871161E+01  2.79190973E+01  1.69401573E+00  1.07924225E+01
------------------------------------------------------------------------------------------------
  Sum                            7.62099968E+03  1.13005764E+03  1.08770770E-11  5.32000000E+02
```

critic2 took 26.5 s, reading the grids included, with 16 threads (AMD EPYC).

The basins hold 532.000 of the cell's 532 valence electrons, and fill 1129.32 of its 1129.32 Å³. An atom's charge is the valence count that the calculation gives it, less the electrons N in its basin. Its radius is that of a sphere of the basin's volume.

The moments are sums of VASP's spin density in soft-edged spheres round the atoms, as large as can be without overlapping (radii Cl 1.04 Å, Mn 1.10 Å, Cu 1.04 Å, Ni 1.07 Å). They miss the spin between the spheres, so they can lie below VASP's projected moments.

| Site | Atoms | Fractional position | Valence | N | Charge (e) | Volume (Å³) | Radius (Å) | Moment in a sphere (μB) |
| --- | --- | --- | --- | --- | --- | --- | --- | --- |
| Mn1 | 1 | 0.138 0.777 0.250 | 15 | 13.562 | +1.438 | 10.92 | 1.38 | +4.43 |
| Mn2 | 1 | 0.526 0.221 0.746 | 15 | 13.564 | +1.436 | 10.81 | 1.37 | +4.42 |
| Mn3 | 1 | 0.184 0.218 0.743 | 15 | 13.565 | +1.435 | 10.82 | 1.37 | +4.42 |
| Mn4 | 1 | 0.136 0.107 0.245 | 15 | 13.564 | +1.436 | 10.91 | 1.38 | +4.43 |
| Zn1 | 1 | 0.797 0.777 0.253 | 12 | 10.795 | +1.205 | 10.25 | 1.35 | 0.00 |
| Zn2 | 1 | 0.135 0.442 0.247 | 12 | 10.795 | +1.205 | 10.26 | 1.35 | 0.00 |
| Zn3 | 1 | 0.861 0.555 0.750 | 12 | 10.791 | +1.209 | 10.35 | 1.35 | 0.00 |
| Zn4 | 1 | 0.201 0.893 0.758 | 12 | 10.795 | +1.205 | 10.29 | 1.35 | 0.00 |
| Zn5 | 1 | 0.528 0.560 0.748 | 12 | 10.792 | +1.208 | 10.28 | 1.35 | 0.00 |
| Zn6 | 1 | 0.807 0.446 0.253 | 12 | 10.792 | +1.208 | 10.33 | 1.35 | 0.00 |
| Cu1 | 1 | 0.802 0.114 0.252 | 19 | 17.928 | +1.072 | 10.28 | 1.35 | +0.68 |
| Cu2 | 1 | 0.463 0.434 0.244 | 19 | 17.924 | +1.076 | 10.27 | 1.35 | +0.68 |
| Cu3 | 1 | 0.193 0.556 0.749 | 19 | 17.918 | +1.082 | 10.35 | 1.35 | +0.69 |
| Cu4 | 1 | 0.474 0.777 0.249 | 19 | 17.934 | +1.066 | 10.31 | 1.35 | +0.67 |
| Ni1 | 1 | 0.474 0.111 0.250 | 18 | 16.828 | +1.172 | 9.91 | 1.33 | +1.69 |
| Ni2 | 1 | 0.858 0.887 0.750 | 18 | 16.826 | +1.174 | 9.98 | 1.34 | +1.69 |
| Ni3 | 1 | 0.858 0.217 0.747 | 18 | 16.829 | +1.171 | 9.98 | 1.34 | +1.69 |
| Ni4 | 1 | 0.529 0.892 0.752 | 18 | 16.827 | +1.173 | 9.94 | 1.33 | +1.69 |
| Cl1 | 1 | 0.689 0.624 0.632 | 7 | 7.596 | -0.596 | 26.24 | 1.84 | +0.04 |
| Cl2 | 1 | 0.645 0.730 0.369 | 7 | 7.566 | -0.566 | 25.88 | 1.83 | +0.07 |
| Cl3 | 1 | 0.284 0.476 0.127 | 7 | 7.569 | -0.569 | 26.40 | 1.85 | +0.07 |
| Cl4 | 1 | 0.030 0.825 0.866 | 7 | 7.599 | -0.599 | 26.01 | 1.84 | +0.04 |
| Cl5 | 1 | 0.352 0.292 0.626 | 7 | 7.685 | -0.685 | 27.52 | 1.87 | +0.05 |
| Cl6 | 1 | 0.320 0.385 0.364 | 7 | 7.605 | -0.605 | 26.19 | 1.84 | +0.09 |
| Cl7 | 1 | 0.944 0.166 0.134 | 7 | 7.607 | -0.607 | 26.11 | 1.84 | +0.09 |
| Cl8 | 1 | 0.703 0.499 0.867 | 7 | 7.638 | -0.638 | 26.83 | 1.86 | +0.03 |
| Cl9 | 1 | 0.013 0.938 0.633 | 7 | 7.635 | -0.635 | 26.33 | 1.85 | +0.07 |
| Cl10 | 1 | 0.970 0.055 0.366 | 7 | 7.613 | -0.613 | 26.46 | 1.85 | +0.09 |
| Cl11 | 1 | 0.609 0.817 0.130 | 7 | 7.566 | -0.566 | 25.94 | 1.84 | +0.07 |
| Cl12 | 1 | 0.369 0.165 0.870 | 7 | 7.683 | -0.683 | 26.97 | 1.86 | +0.05 |
| Cl13 | 1 | 0.028 0.614 0.638 | 7 | 7.564 | -0.564 | 25.68 | 1.83 | +0.07 |
| Cl14 | 1 | 0.973 0.717 0.370 | 7 | 7.643 | -0.643 | 27.01 | 1.86 | +0.03 |
| Cl15 | 1 | 0.619 0.496 0.135 | 7 | 7.574 | -0.574 | 26.12 | 1.84 | +0.06 |
| Cl16 | 1 | 0.384 0.847 0.873 | 7 | 7.601 | -0.601 | 26.11 | 1.84 | +0.05 |
| Cl17 | 1 | 0.693 0.286 0.631 | 7 | 7.637 | -0.637 | 26.11 | 1.84 | +0.07 |
| Cl18 | 1 | 0.632 0.378 0.360 | 7 | 7.562 | -0.562 | 25.70 | 1.83 | +0.10 |
| Cl19 | 1 | 0.289 0.146 0.123 | 7 | 7.649 | -0.649 | 26.33 | 1.85 | +0.07 |
| Cl20 | 1 | 0.035 0.485 0.861 | 7 | 7.572 | -0.572 | 26.26 | 1.84 | +0.10 |
| Cl21 | 1 | 0.351 0.945 0.632 | 7 | 7.641 | -0.641 | 26.60 | 1.85 | +0.07 |
| Cl22 | 1 | 0.322 0.051 0.369 | 7 | 7.677 | -0.677 | 26.89 | 1.86 | +0.09 |
| Cl23 | 1 | 0.947 0.830 0.129 | 7 | 7.677 | -0.677 | 26.98 | 1.86 | +0.05 |
| Cl24 | 1 | 0.707 0.158 0.864 | 7 | 7.630 | -0.630 | 25.72 | 1.83 | +0.11 |
| Cl25 | 1 | 0.352 0.627 0.638 | 7 | 7.566 | -0.566 | 25.62 | 1.83 | +0.10 |
| Cl26 | 1 | 0.327 0.718 0.363 | 7 | 7.608 | -0.608 | 26.19 | 1.84 | +0.09 |
| Cl27 | 1 | 0.959 0.503 0.128 | 7 | 7.642 | -0.642 | 27.06 | 1.86 | +0.03 |
| Cl28 | 1 | 0.702 0.830 0.864 | 7 | 7.591 | -0.591 | 25.44 | 1.82 | +0.08 |
| Cl29 | 1 | 0.000 0.267 0.624 | 7 | 7.644 | -0.644 | 26.00 | 1.84 | +0.08 |
| Cl30 | 1 | 0.997 0.408 0.373 | 7 | 7.603 | -0.603 | 26.53 | 1.85 | 0.00 |
| Cl31 | 1 | 0.635 0.172 0.138 | 7 | 7.558 | -0.558 | 25.15 | 1.82 | +0.11 |
| Cl32 | 1 | 0.361 0.501 0.862 | 7 | 7.596 | -0.596 | 26.22 | 1.84 | +0.09 |
| Cl33 | 1 | 0.685 0.950 0.636 | 7 | 7.586 | -0.586 | 25.35 | 1.82 | +0.13 |
| Cl34 | 1 | 0.662 0.075 0.368 | 7 | 7.557 | -0.557 | 25.25 | 1.82 | +0.12 |
| Cl35 | 1 | 0.313 0.842 0.137 | 7 | 7.601 | -0.601 | 26.15 | 1.84 | +0.13 |
| Cl36 | 1 | 0.022 0.149 0.864 | 7 | 7.628 | -0.628 | 25.76 | 1.83 | +0.11 |

For an error bar the charges were found again in r²SCAN+U with lighter settings: 500 eV, a 1×1×1 mesh, a grid of 144×150×180 points and no rVV10.

```
* Integrated atomic properties
# Integrable properties 1 to 4
# Id   cp   ncp   Name  Z   mult     Volume            Pop             Lap          electrons
  1    1    1      Cl   17  --   1.77167834E+02  1.72716917E+01 -3.04704324E-01  7.59830981E+00
  2    2    2      Cl   17  --   1.74741181E+02  1.71306987E+01 -5.06681547E-01  7.56904424E+00
  3    3    3      Cl   17  --   1.78302727E+02  1.76122773E+01 -5.99255379E-01  7.57135432E+00
  4    4    4      Cl   17  --   1.75630969E+02  1.73254211E+01 -8.26269482E-01  7.60139825E+00
  5    5    5      Cl   17  --   1.85835519E+02  1.78618751E+01 -7.30280704E-01  7.68825497E+00
  6    6    6      Cl   17  --   1.76877627E+02  1.72547954E+01 -2.66191195E+00  7.60804869E+00
  7    7    7      Cl   17  --   1.76294160E+02  2.03916163E+01  1.11795900E+01  7.60942598E+00
  8    8    8      Cl   17  --   1.81145171E+02  1.83622741E+01 -4.15832786E+00  7.64047537E+00
  9    9    9      Cl   17  --   1.77788804E+02  1.79498364E+01 -2.47025231E+00  7.63780119E+00
  10   10   10     Cl   17  --   1.78704430E+02  1.73215586E+01  8.07965794E-03  7.61591472E+00
  11   11   11     Cl   17  --   1.75181335E+02  1.72206543E+01  9.12601219E-01  7.56944348E+00
  12   12   12     Cl   17  --   1.82123909E+02  1.73103922E+01 -5.84688704E-01  7.68634404E+00
  13   13   13     Cl   17  --   1.73359398E+02  1.88849223E+01 -1.90225199E+00  7.56529733E+00
  14   14   14     Cl   17  --   1.82355981E+02  1.72020605E+01  5.89401947E-02  7.64589527E+00
  15   15   15     Cl   17  --   1.76352249E+02  1.72859725E+01 -8.44928006E-01  7.57578213E+00
  16   16   16     Cl   17  --   1.76376076E+02  1.84299128E+01 -2.16194494E+00  7.60390542E+00
  17   17   17     Cl   17  --   1.76297665E+02  1.74060695E+01 -7.31016485E-01  7.63995561E+00
  18   18   18     Cl   17  --   1.73570566E+02  1.82265348E+01 -5.45278677E-01  7.56494280E+00
  19   19   19     Cl   17  --   1.77870714E+02  1.76354908E+01  3.14534178E-01  7.65397481E+00
  20   20   20     Cl   17  --   1.77302708E+02  1.82925352E+01 -1.34534630E+00  7.57393754E+00
  21   21   21     Cl   17  --   1.79632293E+02  1.76370065E+01  8.80876288E-01  7.64452013E+00
  22   22   22     Cl   17  --   1.81687462E+02  1.72607895E+01  1.00519971E+00  7.68017929E+00
  23   23   23     Cl   17  --   1.82181494E+02  1.75972900E+01 -7.24986053E-01  7.68063391E+00
  24   24   24     Cl   17  --   1.73675958E+02  1.74864316E+01  2.54047912E+00  7.63307393E+00
  25   25   25     Cl   17  --   1.72957008E+02  1.80940888E+01 -5.45261487E+00  7.56746129E+00
  26   26   26     Cl   17  --   1.76846814E+02  1.72220141E+01  8.37119760E-01  7.61049386E+00
  27   27   27     Cl   17  --   1.82749937E+02  1.76873619E+01 -6.55524235E+00  7.64546695E+00
  28   28   28     Cl   17  --   1.71781758E+02  1.70959209E+01  6.19778003E-01  7.59310129E+00
  29   29   29     Cl   17  --   1.75604249E+02  1.75602178E+01 -7.69447684E-01  7.64827165E+00
  30   30   30     Cl   17  --   1.79147489E+02  1.73345601E+01  7.72280251E-01  7.60650857E+00
  31   31   31     Cl   17  --   1.69788458E+02  1.72759396E+01 -3.96875755E+00  7.55933744E+00
  32   32   32     Cl   17  --   1.77047245E+02  1.86038593E+01 -1.12584310E+00  7.59750578E+00
  33   33   33     Cl   17  --   1.71170219E+02  1.72655059E+01  2.46768369E-01  7.58835623E+00
  34   34   34     Cl   17  --   1.70520267E+02  1.77715089E+01  1.20274972E+00  7.55896299E+00
  35   35   35     Cl   17  --   1.76630231E+02  1.72430794E+01  2.09093942E+00  7.60379696E+00
  36   36   36     Cl   17  --   1.73971033E+02  1.72347729E+01 -5.28907111E+00  7.63099272E+00
  37   37   37     Mn   25  --   7.32581581E+01  2.36582708E+01 -1.41158792E+00  1.35526573E+01
  38   38   38     Mn   25  --   7.25883834E+01  2.27035332E+01  8.01376496E-01  1.35549871E+01
  39   39   39     Mn   25  --   7.27039898E+01  2.29277282E+01 -6.44655640E-01  1.35570497E+01
  40   40   40     Mn   25  --   7.32139171E+01  2.29220809E+01 -3.69561531E+00  1.35552246E+01
  41   41   41     Ni   28  --   6.66064066E+01  2.58712651E+01 -9.95107935E-01  1.68240872E+01
  42   42   42     Ni   28  --   6.71306008E+01  2.61156458E+01  1.50096890E+00  1.68214971E+01
  43   43   43     Ni   28  --   6.71442640E+01  2.57392019E+01  1.31065577E-01  1.68247594E+01
  44   44   44     Ni   28  --   6.68410880E+01  2.60911059E+01 -2.72934364E+00  1.68228258E+01
  45   45   45     Cu   29  --   6.92354561E+01  2.70973092E+01  1.45612981E-01  1.79265541E+01
  46   46   46     Cu   29  --   6.91657873E+01  2.71219026E+01  5.30746385E-02  1.79247189E+01
  47   47   47     Cu   29  --   6.96866250E+01  2.69677416E+01  1.14230581E+00  1.79186021E+01
  48   48   48     Cu   29  --   6.94526575E+01  2.69053861E+01  1.66213855E+00  1.79332943E+01
  49   49   49     Zn   30  --   6.89334288E+01  2.76503587E+01 -3.65535503E-01  1.07875347E+01
  50   50   50     Zn   30  --   6.89836010E+01  2.77849130E+01  3.13016760E+00  1.07877935E+01
  51   51   51     Zn   30  --   6.96155902E+01  2.91427111E+01  7.43897765E+00  1.07839173E+01
  52   52   52     Zn   30  --   6.91969769E+01  2.82511173E+01  4.81952893E+00  1.07874068E+01
  53   53   53     Zn   30  --   6.91553522E+01  2.86254735E+01  8.43807809E+00  1.07843168E+01
  54   54   54     Zn   30  --   6.94164633E+01  2.74772732E+01  2.16771620E+00  1.07846040E+01
------------------------------------------------------------------------------------------------
  Sum                            7.62099968E+03  1.10979995E+03  1.64135372E-12  5.32000000E+02
```

critic2 took 27.7 s, reading the grids included, with 16 threads (AMD EPYC).

Then they were found with those settings in the hybrid HSE06, with no U.

```
       N       E                     dE             d eps       ncg     rms          rms(c)
DAV:   1    -0.256794800698E+03   -0.25679E+03   -0.47022E+00  2016   0.393E+01    0.330E+00
DAV:   2    -0.257010941360E+03   -0.21614E+00   -0.22637E+00  2432   0.103E+01    0.365E+00
DAV:   3    -0.257009128078E+03    0.18133E-02   -0.17855E-01  2032   0.778E+00    0.318E+00
DAV:   4    -0.257023679326E+03   -0.14551E-01   -0.12167E-01  2096   0.263E+00    0.250E+00
DAV:   5    -0.257024567823E+03   -0.88850E-03   -0.19135E-02  1856   0.232E+00    0.185E+00
DAV:   6    -0.257023588957E+03    0.97887E-03   -0.53873E-03  1184   0.175E+00    0.139E+00
DAV:   7    -0.257023603759E+03   -0.14801E-04   -0.33163E-03  1040   0.676E-01    0.105E+00
DAV:   8    -0.257023653187E+03   -0.49428E-04   -0.15805E-03   848   0.582E-01    0.790E-01
DAV:   9    -0.257023826077E+03   -0.17289E-03   -0.22447E-03   944   0.388E-01    0.599E-01
DAV:  10    -0.257023862593E+03   -0.36516E-04   -0.79431E-04   800   0.510E-01    0.454E-01
DAV:  11    -0.257023906106E+03   -0.43513E-04   -0.63309E-04   800   0.327E-01    0.346E-01
DAV:  12    -0.257023962567E+03   -0.56461E-04   -0.65946E-04   768   0.424E-01    0.264E-01
DAV:  13    -0.257024008061E+03   -0.45494E-04   -0.48883E-04   752   0.330E-01    0.203E-01
DAV:  14    -0.257024057010E+03   -0.48949E-04   -0.48460E-04   752   0.339E-01
   1 F= -.25702406E+03 E0= -.25702406E+03  d E =-.873710E-17  mag=    32.0000
```

```
* Integrated atomic properties
# Integrable properties 1 to 4
# Id   cp   ncp   Name  Z   mult     Volume            Pop             Lap          electrons
  1    1    1      Cl   17  --   1.77307154E+02  1.72735843E+01 -3.43473148E-01  7.60053873E+00
  2    2    2      Cl   17  --   1.74639966E+02  1.71321492E+01 -5.05595465E-01  7.57025991E+00
  3    3    3      Cl   17  --   1.78203342E+02  1.76137650E+01 -5.88696800E-01  7.57258811E+00
  4    4    4      Cl   17  --   1.75730342E+02  1.73266673E+01 -8.41313562E-01  7.60287104E+00
  5    5    5      Cl   17  --   1.85821440E+02  1.78615068E+01 -7.06973123E-01  7.68836680E+00
  6    6    6      Cl   17  --   1.76794599E+02  1.72549317E+01 -2.62298097E+00  7.60813327E+00
  7    7    7      Cl   17  --   1.76229794E+02  2.03920401E+01  1.06782648E+01  7.60960643E+00
  8    8    8      Cl   17  --   1.81290122E+02  1.83650699E+01 -3.99256014E+00  7.64375526E+00
  9    9    9      Cl   17  --   1.77717260E+02  1.79485534E+01 -2.33742582E+00  7.63671248E+00
  10   10   10     Cl   17  --   1.78619696E+02  1.73215804E+01  1.31817705E-01  7.61584002E+00
  11   11   11     Cl   17  --   1.75083477E+02  1.72220815E+01  8.77954967E-01  7.57061788E+00
  12   12   12     Cl   17  --   1.82091940E+02  1.73095996E+01 -5.95769296E-01  7.68587162E+00
  13   13   13     Cl   17  --   1.73437550E+02  1.88874194E+01 -2.05242412E+00  7.56802666E+00
  14   14   14     Cl   17  --   1.82480309E+02  1.72046621E+01  1.12193200E-01  7.64843821E+00
  15   15   15     Cl   17  --   1.76429314E+02  1.72889199E+01 -7.67036326E-01  7.57874320E+00
  16   16   16     Cl   17  --   1.76300120E+02  1.84303204E+01 -1.87321790E+00  7.60427541E+00
  17   17   17     Cl   17  --   1.76233069E+02  1.74043952E+01 -7.43566939E-01  7.63852913E+00
  18   18   18     Cl   17  --   1.73476556E+02  1.82261408E+01 -5.80921427E-01  7.56435645E+00
  19   19   19     Cl   17  --   1.77587553E+02  1.76322797E+01  2.11591669E-01  7.65041154E+00
  20   20   20     Cl   17  --   1.77235137E+02  1.82915158E+01 -1.33051547E+00  7.57358556E+00
  21   21   21     Cl   17  --   1.79563289E+02  1.76352228E+01  7.99193361E-01  7.64299359E+00
  22   22   22     Cl   17  --   1.81437626E+02  1.72563569E+01  9.98157647E-01  7.67555548E+00
  23   23   23     Cl   17  --   1.82114845E+02  1.75968062E+01 -6.34796222E-01  7.68006552E+00
  24   24   24     Cl   17  --   1.73396577E+02  1.74805763E+01  2.38685324E+00  7.62738979E+00
  25   25   25     Cl   17  --   1.72860841E+02  1.80927314E+01 -5.25766490E+00  7.56673258E+00
  26   26   26     Cl   17  --   1.76783928E+02  1.72224959E+01  7.78143770E-01  7.61076839E+00
  27   27   27     Cl   17  --   1.82895613E+02  1.76902719E+01 -6.35853265E+00  7.64829031E+00
  28   28   28     Cl   17  --   1.71665777E+02  1.70924598E+01  3.73832541E-01  7.58978188E+00
  29   29   29     Cl   17  --   1.75335980E+02  1.75571852E+01 -7.16705904E-01  7.64517938E+00
  30   30   30     Cl   17  --   1.79290760E+02  1.73395435E+01  7.99495680E-01  7.61118642E+00
  31   31   31     Cl   17  --   1.69674976E+02  1.72744816E+01 -3.94753346E+00  7.55772527E+00
  32   32   32     Cl   17  --   1.76964760E+02  1.86039145E+01 -1.16145194E+00  7.59774686E+00
  33   33   33     Cl   17  --   1.70863512E+02  1.72585219E+01  2.55867752E-01  7.58145676E+00
  34   34   34     Cl   17  --   1.70203005E+02  1.77679224E+01  1.02132301E+00  7.55503440E+00
  35   35   35     Cl   17  --   1.76381185E+02  1.72402384E+01  1.99088240E+00  7.60065744E+00
  36   36   36     Cl   17  --   1.73698329E+02  1.72287977E+01 -5.09178747E+00  7.62508963E+00
  37   37   37     Mn   25  --   7.36512029E+01  2.36648651E+01 -1.54278715E+00  1.35585748E+01
  38   38   38     Mn   25  --   7.29940970E+01  2.27102546E+01  8.95863623E-01  1.35612465E+01
  39   39   39     Mn   25  --   7.31080680E+01  2.29343961E+01 -6.51063388E-01  1.35631861E+01
  40   40   40     Mn   25  --   7.36131083E+01  2.29286275E+01 -3.71466745E+00  1.35610908E+01
  41   41   41     Ni   28  --   6.71842654E+01  2.58868268E+01 -8.85898651E-01  1.68394948E+01
  42   42   42     Ni   28  --   6.76969292E+01  2.61301728E+01  1.33603148E+00  1.68363402E+01
  43   43   43     Ni   28  --   6.77201521E+01  2.57541682E+01  5.28198932E-02  1.68398182E+01
  44   44   44     Ni   28  --   6.74165756E+01  2.61062117E+01 -2.73290488E+00  1.68380715E+01
  45   45   45     Cu   29  --   6.96937857E+01  2.70971648E+01  4.56800240E-01  1.79261601E+01
  46   46   46     Cu   29  --   6.96167765E+01  2.71208887E+01  2.03927468E-01  1.79235157E+01
  47   47   47     Cu   29  --   7.01207723E+01  2.69658136E+01  1.10329223E+00  1.79165961E+01
  48   48   48     Cu   29  --   6.99076159E+01  2.69051190E+01  1.78004699E+00  1.79328371E+01
  49   49   49     Zn   30  --   6.84676647E+01  2.76406404E+01 -3.60920600E-01  1.07779205E+01
  50   50   50     Zn   30  --   6.85215045E+01  2.77753768E+01  2.96737722E+00  1.07783552E+01
  51   51   51     Zn   30  --   6.91185727E+01  2.91319394E+01  7.48606896E+00  1.07735041E+01
  52   52   52     Zn   30  --   6.87211933E+01  2.82408704E+01  4.77451088E+00  1.07773578E+01
  53   53   53     Zn   30  --   6.86804134E+01  2.86150649E+01  8.36455936E+00  1.07742733E+01
  54   54   54     Zn   30  --   6.89272447E+01  2.74670307E+01  2.10231509E+00  1.07744755E+01
------------------------------------------------------------------------------------------------
  Sum                            7.62099968E+03  1.10980014E+03  2.99360536E-12  5.32000000E+02
```

The error bar is the root of the sum of the squares of the two changes in each element's mean. It covers the settings and the choice between these two functionals, and not the choice of how to divide space.

| Element | First run (e) | Lighter settings (e) | HSE06 (e) | ± |
| --- | --- | --- | --- | --- |
| Mn | +1.436 | +1.445 | +1.439 | 0.011 |
| Zn | +1.207 | +1.214 | +1.224 | 0.012 |
| Cu | +1.074 | +1.074 | +1.075 | 0.001 |
| Ni | +1.172 | +1.177 | +1.162 | 0.016 |
| Cl | -0.610 | -0.613 | -0.612 | 0.003 |

Hirshfeld's rule divides space otherwise. It shares the density at each point among the atoms in proportion to their free, neutral densities, and usually gives smaller charges. Here it was applied to the smooth valence density of the first run.

```
* Integrated atomic properties
# Integrable properties 1 to 4
# Id   cp   ncp   Name  Z   mult     Volume            Pop             Lap          electrons
  1    1    1      Cl   17  --   1.52891677E+02  1.69357207E+01 -6.84171422E-01  7.12790009E+00
  2    2    2      Cl   17  --   1.53880500E+02  1.69356227E+01 -4.84383226E-01  7.17941874E+00
  3    3    3      Cl   17  --   1.55755804E+02  1.68745131E+01 -5.12706651E-01  7.17910216E+00
  4    4    4      Cl   17  --   1.50613832E+02  1.70855015E+01 -6.91051893E-01  7.12900415E+00
  5    5    5      Cl   17  --   1.53268258E+02  1.70757605E+01 -9.48517688E-01  7.13218635E+00
  6    6    6      Cl   17  --   1.52115385E+02  1.68906906E+01 -6.87762231E-01  7.13832674E+00
  7    7    7      Cl   17  --   1.50625940E+02  1.81698816E+01 -6.87384060E-01  7.13800237E+00
  8    8    8      Cl   17  --   1.53152306E+02  1.68934169E+01 -7.88416659E-01  7.13739348E+00
  9    9    9      Cl   17  --   1.50223259E+02  1.69235046E+01 -8.24748809E-01  7.11923615E+00
  10   10   10     Cl   17  --   1.52068432E+02  1.71985042E+01 -7.20606332E-01  7.14312069E+00
  11   11   11     Cl   17  --   1.54060868E+02  1.70907685E+01 -4.85362400E-01  7.18018981E+00
  12   12   12     Cl   17  --   1.50863659E+02  1.69738673E+01 -9.36604564E-01  7.12827682E+00
  13   13   13     Cl   17  --   1.52228123E+02  1.69892094E+01 -5.36365139E-01  7.14649090E+00
  14   14   14     Cl   17  --   1.54229684E+02  1.80897882E+01 -7.94368508E-01  7.14102529E+00
  15   15   15     Cl   17  --   1.53674087E+02  1.71507722E+01 -5.72964007E-01  7.15673568E+00
  16   16   16     Cl   17  --   1.52312344E+02  1.69066606E+01 -6.31447907E-01  7.15952189E+00
  17   17   17     Cl   17  --   1.48974324E+02  1.69524791E+01 -8.17593862E-01  7.11799995E+00
  18   18   18     Cl   17  --   1.51394927E+02  1.71425234E+01 -5.92912010E-01  7.12598018E+00
  19   19   19     Cl   17  --   1.50034845E+02  1.70103201E+01 -7.81073094E-01  7.15393040E+00
  20   20   20     Cl   17  --   1.53279153E+02  1.73113801E+01 -6.14899535E-01  7.13352631E+00
  21   21   21     Cl   17  --   1.51133473E+02  1.70953045E+01 -8.35858821E-01  7.12150456E+00
  22   22   22     Cl   17  --   1.49950391E+02  1.73560476E+01 -9.55848356E-01  7.10816571E+00
  23   23   23     Cl   17  --   1.51176217E+02  1.70656137E+01 -9.21054874E-01  7.12687648E+00
  24   24   24     Cl   17  --   1.46602444E+02  1.68773594E+01 -8.36568838E-01  7.09816255E+00
  25   25   25     Cl   17  --   1.50746658E+02  1.69858013E+01 -6.04262391E-01  7.12765117E+00
  26   26   26     Cl   17  --   1.51540111E+02  1.68693134E+01 -6.86849591E-01  7.13846495E+00
  27   27   27     Cl   17  --   1.54360295E+02  1.69597199E+01 -7.98043959E-01  7.14177377E+00
  28   28   28     Cl   17  --   1.47785635E+02  1.68918001E+01 -7.04942956E-01  7.10723189E+00
  29   29   29     Cl   17  --   1.49244574E+02  1.79457170E+01 -7.61079755E-01  7.14925513E+00
  30   30   30     Cl   17  --   1.55431613E+02  1.69952748E+01 -6.10974070E-01  7.17602325E+00
  31   31   31     Cl   17  --   1.48442015E+02  1.70190873E+01 -5.74341193E-01  7.12319969E+00
  32   32   32     Cl   17  --   1.51833536E+02  1.74545985E+01 -6.73115553E-01  7.13171582E+00
  33   33   33     Cl   17  --   1.46771493E+02  1.69079430E+01 -7.46454652E-01  7.08714812E+00
  34   34   34     Cl   17  --   1.49723464E+02  1.68846240E+01 -5.07533422E-01  7.15464321E+00
  35   35   35     Cl   17  --   1.50415031E+02  1.68571044E+01 -7.20674915E-01  7.11692665E+00
  36   36   36     Cl   17  --   1.46667250E+02  1.72946138E+01 -8.36947478E-01  7.09657239E+00
  37   37   37     Mn   25  --   1.47507605E+02  2.89524243E+01  2.27103679E+00  1.47945934E+01
  38   38   38     Mn   25  --   1.45343478E+02  2.48508261E+01  2.28135732E+00  1.47968522E+01
  39   39   39     Mn   25  --   1.45268302E+02  2.44210569E+01  2.27492123E+00  1.47977879E+01
  40   40   40     Mn   25  --   1.46420093E+02  2.47310217E+01  2.29534513E+00  1.47978009E+01
  41   41   41     Ni   28  --   1.16056033E+02  2.82910230E+01  1.48797740E+00  1.78471020E+01
  42   42   42     Ni   28  --   1.16847275E+02  2.73268294E+01  1.50460357E+00  1.78394033E+01
  43   43   43     Ni   28  --   1.16196542E+02  2.73928846E+01  1.46124459E+00  1.78355470E+01
  44   44   44     Ni   28  --   1.16543463E+02  2.69295312E+01  1.50069900E+00  1.78428574E+01
  45   45   45     Cu   29  --   1.06988936E+02  2.79592844E+01  7.50761015E-01  1.86306308E+01
  46   46   46     Cu   29  --   1.07338477E+02  2.86250917E+01  7.63090902E-01  1.86294452E+01
  47   47   47     Cu   29  --   1.08299376E+02  2.96920549E+01  7.72253519E-01  1.86205666E+01
  48   48   48     Cu   29  --   1.07606080E+02  2.81452460E+01  7.30406228E-01  1.86355970E+01
  49   49   49     Zn   30  --   1.15196817E+02  2.89133722E+01  1.25563434E+00  1.16829368E+01
  50   50   50     Zn   30  --   1.15053307E+02  2.87764376E+01  1.25304682E+00  1.16810636E+01
  51   51   51     Zn   30  --   1.16620564E+02  4.25569884E+01  1.19908555E+00  1.16733800E+01
  52   52   52     Zn   30  --   1.14766133E+02  2.86638659E+01  1.23848553E+00  1.16728852E+01
  53   53   53     Zn   30  --   1.15454962E+02  2.89647032E+01  1.25090643E+00  1.16714834E+01
  54   54   54     Zn   30  --   1.16020636E+02  2.88041915E+01  1.27703545E+00  1.16773842E+01
------------------------------------------------------------------------------------------------
  Sum                            7.62099968E+03  1.13005764E+03 -1.19851018E-10  5.32000000E+02
```

critic2 took 29.6 s, reading the grids included, with 16 threads (AMD EPYC).

| Element | Valence | Mean N | Hirshfeld charge (e) | Bader charge (e) |
| --- | --- | --- | --- | --- |
| Mn | 15 | 14.797 | +0.203 | +1.436 |
| Zn | 12 | 11.677 | +0.323 | +1.207 |
| Cu | 19 | 18.629 | +0.371 | +1.074 |
| Ni | 18 | 17.841 | +0.159 | +1.172 |
| Cl | 7 | 7.135 | -0.135 | -0.610 |

The nominal charges are oxidation states that were assumed with the composition, and not calculated, so they need not be this structure's. Against them the mean Bader charges are Mn +1.44 for +2 (72%), Zn +1.21 for +2 (60%), Cu +1.07 for +2 (54%), Ni +1.17 for +2 (59%) and Cl -0.61 for -1 (61%).

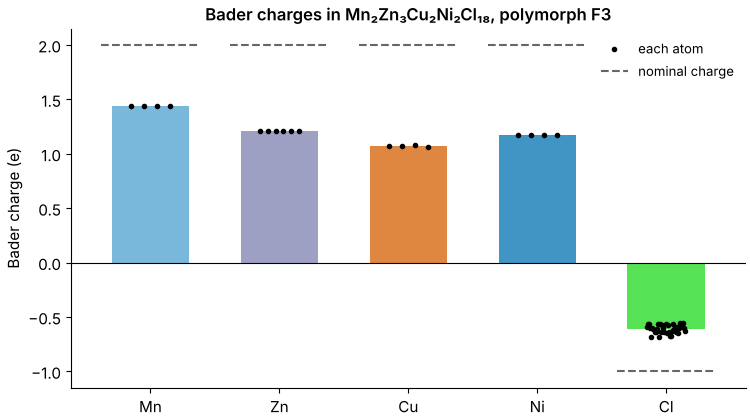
Ordering F3-898 (P1). The Bader charge of each atom (dots) and each element's mean (bars), with the assumed nominal charges (dashed).

Neighbours are pairs with no third atom in the sphere that they span, and within 1.2 times either atom's nearest distance, with each distance scaled by the two covalent radii. A contact with under a fifth of the density of the densest one between the same elements is left out, as is one whose line dips twice. Along each pair's straight line the density of all electrons was interpolated, and its least value found. That lies close to the bond critical point of an unbent bond. It is low where closed shells touch, and higher where electrons are shared. Its place divides the distance into two radii.

| Pair | Distance (Å) | In the cell | Least density (e/Å³) | First radius (Å) | Second radius (Å) |
| --- | --- | --- | --- | --- | --- |
| Cu4–Cl11 | 2.281 | 1 | 0.479 | 1.00 | 1.28 |
| Cu1–Cl34 | 2.286 | 1 | 0.475 | 1.01 | 1.28 |
| Cu3–Cl13 | 2.299 | 1 | 0.457 | 1.01 | 1.29 |
| Cu4–Cl2 | 2.301 | 1 | 0.460 | 1.01 | 1.29 |
| Cu3–Cl32 | 2.303 | 1 | 0.452 | 1.01 | 1.29 |
| Cu2–Cl3 | 2.306 | 1 | 0.454 | 1.01 | 1.29 |
| Cu4–Cl26 | 2.314 | 1 | 0.441 | 1.02 | 1.30 |
| Cu1–Cl7 | 2.320 | 1 | 0.436 | 1.02 | 1.30 |
| Cu1–Cl31 | 2.330 | 1 | 0.430 | 1.03 | 1.30 |
| Cu2–Cl15 | 2.333 | 1 | 0.426 | 1.03 | 1.31 |
| Cu4–Cl35 | 2.334 | 1 | 0.424 | 1.03 | 1.31 |
| Cu2–Cl18 | 2.337 | 1 | 0.422 | 1.03 | 1.31 |
| Cu2–Cl6 | 2.340 | 1 | 0.419 | 1.03 | 1.31 |
| Cu1–Cl10 | 2.344 | 1 | 0.415 | 1.03 | 1.31 |
| Cu3–Cl20 | 2.381 | 1 | 0.387 | 1.05 | 1.33 |
| Cu3–Cl25 | 2.382 | 1 | 0.386 | 1.05 | 1.33 |
| Cu2–Cl19 | 2.637 | 1 | 0.231 | 1.19 | 1.45 |
| Cu3–Cl29 | 2.649 | 1 | 0.226 | 1.19 | 1.46 |
| Cu3–Cl16 | 2.659 | 1 | 0.221 | 1.20 | 1.46 |
| Cu1–Cl30 | 2.685 | 1 | 0.209 | 1.21 | 1.48 |
| Cu1–Cl11 | 2.702 | 1 | 0.202 | 1.22 | 1.49 |
| Cu4–Cl34 | 2.705 | 1 | 0.200 | 1.22 | 1.49 |
| Cu2–Cl2 | 2.708 | 1 | 0.200 | 1.22 | 1.49 |
| Cu4–Cl3 | 2.740 | 1 | 0.186 | 1.23 | 1.51 |
| Ni1–Cl34 | 2.354 | 1 | 0.399 | 1.04 | 1.32 |
| Ni1–Cl19 | 2.359 | 1 | 0.392 | 1.04 | 1.32 |
| Ni3–Cl29 | 2.359 | 1 | 0.393 | 1.04 | 1.32 |
| Ni4–Cl16 | 2.372 | 1 | 0.382 | 1.04 | 1.33 |
| Ni3–Cl24 | 2.385 | 1 | 0.369 | 1.05 | 1.34 |
| Ni2–Cl28 | 2.389 | 1 | 0.366 | 1.05 | 1.34 |
| Ni4–Cl28 | 2.392 | 1 | 0.364 | 1.05 | 1.34 |
| Ni4–Cl33 | 2.398 | 1 | 0.361 | 1.06 | 1.34 |
| Ni1–Cl31 | 2.399 | 1 | 0.358 | 1.06 | 1.34 |
| Ni2–Cl9 | 2.401 | 1 | 0.356 | 1.06 | 1.34 |
| Ni3–Cl36 | 2.403 | 1 | 0.355 | 1.06 | 1.35 |
| Ni4–Cl21 | 2.405 | 1 | 0.352 | 1.06 | 1.35 |
| Ni2–Cl33 | 2.408 | 1 | 0.353 | 1.06 | 1.35 |
| Ni1–Cl22 | 2.412 | 1 | 0.346 | 1.06 | 1.35 |
| Ni2–Cl36 | 2.413 | 1 | 0.347 | 1.06 | 1.35 |
| Ni3–Cl17 | 2.415 | 1 | 0.345 | 1.06 | 1.35 |
| Ni2–Cl4 | 2.416 | 1 | 0.344 | 1.06 | 1.35 |
| Ni2–Cl1 | 2.423 | 1 | 0.339 | 1.07 | 1.36 |
| Ni4–Cl24 | 2.432 | 1 | 0.332 | 1.07 | 1.36 |
| Ni4–Cl25 | 2.433 | 1 | 0.330 | 1.07 | 1.36 |
| Ni3–Cl33 | 2.436 | 1 | 0.332 | 1.07 | 1.36 |
| Ni1–Cl18 | 2.440 | 1 | 0.324 | 1.07 | 1.37 |
| Ni3–Cl20 | 2.455 | 1 | 0.315 | 1.08 | 1.37 |
| Ni1–Cl35 | 2.459 | 1 | 0.311 | 1.08 | 1.38 |
| Zn4–Cl16 | 2.365 | 1 | 0.414 | 1.06 | 1.30 |
| Zn1–Cl2 | 2.377 | 1 | 0.402 | 1.07 | 1.31 |
| Zn6–Cl30 | 2.383 | 1 | 0.398 | 1.07 | 1.31 |
| Zn2–Cl30 | 2.384 | 1 | 0.398 | 1.07 | 1.31 |
| Zn2–Cl3 | 2.395 | 1 | 0.389 | 1.08 | 1.32 |
| Zn1–Cl11 | 2.409 | 1 | 0.377 | 1.08 | 1.32 |
| Zn1–Cl14 | 2.422 | 1 | 0.364 | 1.09 | 1.33 |
| Zn5–Cl8 | 2.437 | 1 | 0.353 | 1.10 | 1.34 |
| Zn5–Cl1 | 2.437 | 1 | 0.353 | 1.10 | 1.34 |
| Zn1–Cl23 | 2.438 | 1 | 0.351 | 1.10 | 1.34 |
| Zn3–Cl8 | 2.439 | 1 | 0.351 | 1.10 | 1.34 |
| Zn4–Cl4 | 2.439 | 1 | 0.351 | 1.10 | 1.34 |
| Zn5–Cl25 | 2.439 | 1 | 0.352 | 1.10 | 1.34 |
| Zn3–Cl13 | 2.443 | 1 | 0.349 | 1.10 | 1.34 |
| Zn2–Cl27 | 2.445 | 1 | 0.346 | 1.10 | 1.34 |
| Zn4–Cl9 | 2.445 | 1 | 0.348 | 1.10 | 1.34 |
| Zn6–Cl15 | 2.451 | 1 | 0.344 | 1.10 | 1.35 |
| Zn3–Cl1 | 2.461 | 1 | 0.336 | 1.11 | 1.35 |
| Zn3–Cl20 | 2.465 | 1 | 0.334 | 1.11 | 1.36 |
| Zn5–Cl32 | 2.466 | 1 | 0.332 | 1.11 | 1.36 |
| Zn6–Cl27 | 2.466 | 1 | 0.332 | 1.11 | 1.36 |
| Zn6–Cl18 | 2.468 | 1 | 0.331 | 1.11 | 1.36 |
| Zn4–Cl21 | 2.469 | 1 | 0.330 | 1.11 | 1.36 |
| Zn2–Cl6 | 2.470 | 1 | 0.329 | 1.11 | 1.36 |
| Zn3–Cl4 | 2.471 | 1 | 0.330 | 1.11 | 1.36 |
| Zn5–Cl28 | 2.475 | 1 | 0.327 | 1.11 | 1.36 |
| Zn3–Cl17 | 2.478 | 1 | 0.324 | 1.12 | 1.36 |
| Zn5–Cl5 | 2.482 | 1 | 0.320 | 1.12 | 1.37 |
| Zn4–Cl12 | 2.483 | 1 | 0.318 | 1.12 | 1.37 |
| Zn6–Cl14 | 2.493 | 1 | 0.312 | 1.12 | 1.37 |
| Zn6–Cl31 | 2.500 | 1 | 0.309 | 1.12 | 1.38 |
| Zn2–Cl7 | 2.521 | 1 | 0.294 | 1.13 | 1.39 |
| Zn1–Cl10 | 2.526 | 1 | 0.291 | 1.14 | 1.39 |
| Zn2–Cl26 | 2.528 | 1 | 0.289 | 1.14 | 1.39 |
| Zn4–Cl13 | 2.552 | 1 | 0.276 | 1.15 | 1.40 |
| Zn1–Cl15 | 2.564 | 1 | 0.268 | 1.15 | 1.41 |
| Mn3–Cl29 | 2.419 | 1 | 0.382 | 1.09 | 1.33 |
| Mn4–Cl19 | 2.453 | 1 | 0.356 | 1.10 | 1.35 |
| Mn2–Cl17 | 2.479 | 1 | 0.335 | 1.12 | 1.36 |
| Mn2–Cl12 | 2.493 | 1 | 0.325 | 1.12 | 1.37 |
| Mn2–Cl24 | 2.494 | 1 | 0.325 | 1.12 | 1.37 |
| Mn3–Cl12 | 2.494 | 1 | 0.324 | 1.12 | 1.37 |
| Mn1–Cl23 | 2.502 | 1 | 0.319 | 1.13 | 1.38 |
| Mn3–Cl36 | 2.502 | 1 | 0.319 | 1.13 | 1.38 |
| Mn1–Cl26 | 2.504 | 1 | 0.318 | 1.13 | 1.38 |
| Mn2–Cl5 | 2.511 | 1 | 0.312 | 1.13 | 1.38 |
| Mn3–Cl5 | 2.511 | 1 | 0.312 | 1.13 | 1.38 |
| Mn4–Cl7 | 2.514 | 1 | 0.311 | 1.13 | 1.38 |
| Mn4–Cl22 | 2.516 | 1 | 0.309 | 1.13 | 1.38 |
| Mn2–Cl21 | 2.517 | 1 | 0.309 | 1.13 | 1.38 |
| Mn1–Cl22 | 2.518 | 1 | 0.309 | 1.13 | 1.38 |
| Mn1–Cl14 | 2.519 | 1 | 0.308 | 1.13 | 1.39 |
| Mn1–Cl35 | 2.519 | 1 | 0.309 | 1.13 | 1.39 |
| Mn4–Cl10 | 2.527 | 1 | 0.304 | 1.14 | 1.39 |
| Mn1–Cl27 | 2.528 | 1 | 0.302 | 1.14 | 1.39 |
| Mn4–Cl23 | 2.534 | 1 | 0.297 | 1.14 | 1.39 |
| Mn3–Cl9 | 2.539 | 1 | 0.295 | 1.14 | 1.40 |
| Mn4–Cl6 | 2.547 | 1 | 0.291 | 1.15 | 1.40 |
| Mn2–Cl8 | 2.555 | 1 | 0.285 | 1.15 | 1.41 |
| Mn3–Cl32 | 2.590 | 1 | 0.265 | 1.17 | 1.42 |

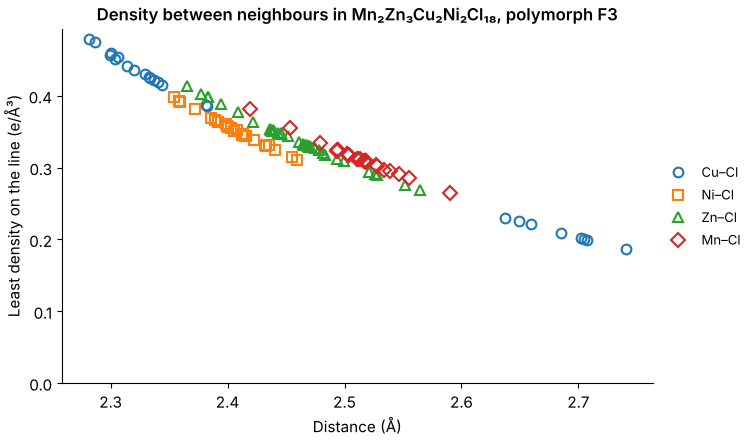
Ordering F3-898 (P1). The least electron density on the straight line between each pair of neighbours, against their distance.

This is the density in e/Å³ along the densest contact of each pair of elements, against the share of the way from the first atom to the second.

| Share | Cu–Cl, 2.28 Å | Ni–Cl, 2.35 Å | Zn–Cl, 2.36 Å | Mn–Cl, 2.42 Å |
| --- | --- | --- | --- | --- |
| 0.15 | 26.3 | 21.7 | 27.9 | 17.3 |
| 0.20 | 10.5 | 8.78 | 10 | 8.56 |
| 0.25 | 3.92 | 3.27 | 3.55 | 3.65 |
| 0.30 | 1.6 | 1.31 | 1.42 | 1.56 |
| 0.35 | 0.8 | 0.645 | 0.706 | 0.742 |
| 0.40 | 0.531 | 0.433 | 0.466 | 0.45 |
| 0.45 | 0.479 | 0.401 | 0.414 | 0.382 |
| 0.50 | 0.54 | 0.465 | 0.462 | 0.424 |
| 0.55 | 0.68 | 0.603 | 0.59 | 0.547 |
| 0.60 | 0.903 | 0.822 | 0.802 | 0.755 |
| 0.65 | 1.22 | 1.14 | 1.11 | 1.06 |
| 0.70 | 1.6 | 1.54 | 1.51 | 1.47 |
| 0.75 | 1.98 | 1.95 | 1.91 | 1.89 |
| 0.80 | 2.69 | 2.54 | 2.5 | 2.42 |
| 0.85 | 8.14 | 7.01 | 6.85 | 6.17 |

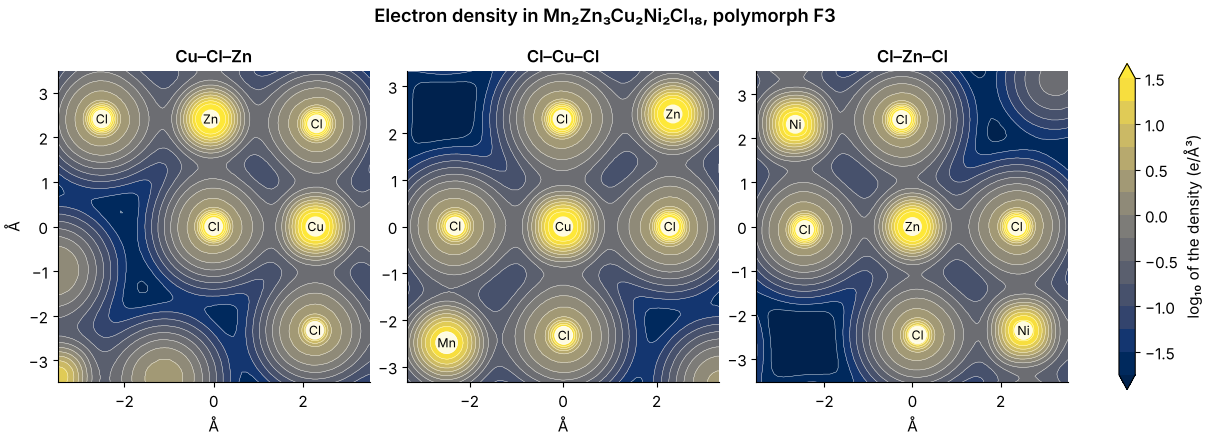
Ordering F3-898 (P1). The density of all electrons in planes through Cu–Cl–Zn, Cl–Cu–Cl and Cl–Zn–Cl, with contours a quarter of a decade apart. Atoms within 0.35 Å of a plane are labelled.

The electron localisation function, ELF, is near 1 where electrons pair, 0.5 in a uniform gas, and near 0 between closed shells. It was found from the smooth valence orbitals, as the mean of the two spins', on a grid of 64×64×80 points, so it is only qualitative near a nucleus, and means nothing inside the cores. These are its values along the same lines.

| Share | Cu–Cl | Ni–Cl | Zn–Cl | Mn–Cl |
| --- | --- | --- | --- | --- |
| 0.25 | 0.32 | 0.26 | 0.09 | 0.64 |
| 0.30 | 0.19 | 0.15 | 0.15 | 0.40 |
| 0.35 | 0.11 | 0.09 | 0.17 | 0.18 |
| 0.40 | 0.11 | 0.08 | 0.15 | 0.12 |
| 0.45 | 0.25 | 0.22 | 0.23 | 0.23 |
| 0.50 | 0.51 | 0.50 | 0.47 | 0.46 |
| 0.55 | 0.74 | 0.74 | 0.72 | 0.68 |
| 0.60 | 0.84 | 0.85 | 0.83 | 0.82 |
| 0.65 | 0.87 | 0.88 | 0.87 | 0.87 |
| 0.70 | 0.86 | 0.88 | 0.87 | 0.87 |
| 0.75 | 0.81 | 0.84 | 0.83 | 0.84 |

| Pair | Mean ELF where the density is least |
| --- | --- |
| Cu–Cl | 0.16 |
| Ni–Cl | 0.17 |
| Zn–Cl | 0.19 |
| Mn–Cl | 0.21 |

Its maxima above 0.6 that lie over 0.45 Å from every nucleus mark bonding pairs, lone pairs, or the closed outer shell of an anion or a cation. One this close to a heavy atom can lie inside its core. In a void with almost no density the function is unreliable. Those over 0.5 Å beyond the nearest atom's covalent radius aren't listed. This is the highest beside each site.

| Nearest site | ELF | Fractional position | Distance (Å) | Next nearest | Its distance (Å) |
| --- | --- | --- | --- | --- | --- |
| Cl18 | 0.91 | 0.656 0.406 0.425 | 0.76 | Cu2 | 2.76 |
| Cl31 | 0.91 | 0.609 0.141 0.075 | 0.74 | Cu1 | 2.72 |
| Cl20 | 0.91 | 0.078 0.516 0.925 | 0.74 | Cu3 | 2.79 |
| Cl25 | 0.91 | 0.312 0.609 0.575 | 0.74 | Cu3 | 2.81 |
| Cl13 | 0.91 | 0.000 0.578 0.575 | 0.74 | Cu3 | 2.67 |
| Cl35 | 0.91 | 0.297 0.828 0.075 | 0.73 | Cu4 | 2.77 |
| Cl33 | 0.91 | 0.656 0.922 0.575 | 0.71 | Ni2 | 2.81 |
| Cl32 | 0.91 | 0.391 0.547 0.925 | 0.77 | Cu3 | 2.64 |
| Cl1 | 0.91 | 0.656 0.594 0.562 | 0.81 | Zn3 | 2.95 |
| Cl26 | 0.91 | 0.375 0.734 0.425 | 0.74 | Cu4 | 2.70 |
| Cl34 | 0.91 | 0.719 0.141 0.425 | 0.77 | Cu1 | 2.61 |
| Cl4 | 0.91 | 0.062 0.844 0.938 | 0.83 | Zn3 | 2.94 |
| Cl3 | 0.91 | 0.234 0.422 0.062 | 0.79 | Cu2 | 2.76 |
| Cl16 | 0.91 | 0.422 0.891 0.938 | 0.77 | Zn4 | 2.77 |
| Cl28 | 0.91 | 0.750 0.875 0.925 | 0.73 | Ni2 | 2.74 |
| Cl17 | 0.91 | 0.672 0.266 0.562 | 0.80 | Ni3 | 2.88 |
| Cl15 | 0.91 | 0.578 0.469 0.062 | 0.84 | Cu2 | 2.87 |
| Cl24 | 0.91 | 0.750 0.172 0.925 | 0.73 | Ni3 | 2.79 |
| Cl2 | 0.91 | 0.688 0.781 0.438 | 0.82 | Cu4 | 2.75 |
| Cl7 | 0.91 | 0.891 0.141 0.062 | 0.84 | Cu1 | 2.80 |
| Cl36 | 0.91 | 0.031 0.172 0.925 | 0.74 | Ni3 | 2.74 |
| Cl21 | 0.91 | 0.312 0.906 0.562 | 0.81 | Ni4 | 2.89 |
| Cl11 | 0.91 | 0.562 0.781 0.062 | 0.79 | Cu4 | 2.77 |
| Cl6 | 0.91 | 0.375 0.422 0.425 | 0.74 | Cu2 | 2.68 |
| Cl10 | 0.91 | 0.000 0.078 0.438 | 0.83 | Cu1 | 2.88 |
| Cl9 | 0.91 | 0.969 0.906 0.562 | 0.82 | Ni2 | 2.90 |
| Cl14 | 0.91 | 0.000 0.734 0.438 | 0.79 | Zn6 | 2.92 |
| Cl22 | 0.91 | 0.359 0.078 0.438 | 0.79 | Ni1 | 2.93 |
| Cl27 | 0.91 | 0.922 0.469 0.062 | 0.76 | Zn2 | 2.90 |
| Cl30 | 0.91 | 0.047 0.453 0.438 | 0.77 | Zn2 | 2.82 |
| Cl8 | 0.91 | 0.734 0.531 0.938 | 0.81 | Zn5 | 2.92 |
| Cl23 | 0.91 | 0.906 0.797 0.062 | 0.77 | Zn1 | 2.93 |
| Cl12 | 0.91 | 0.406 0.188 0.938 | 0.79 | Cl19 | 2.92 |
| Cl29 | 0.91 | 0.953 0.219 0.562 | 0.75 | Ni3 | 2.77 |
| Cl5 | 0.91 | 0.328 0.281 0.562 | 0.75 | Zn5 | 2.86 |
| Cl19 | 0.91 | 0.250 0.094 0.062 | 0.75 | Ni1 | 2.74 |
| Mn2 | 0.72 | 0.500 0.172 0.725 | 0.46 | Cl21 | 2.07 |
| Mn3 | 0.72 | 0.219 0.234 0.725 | 0.46 | Cl5 | 2.05 |
| Mn4 | 0.72 | 0.109 0.125 0.225 | 0.45 | Cl7 | 2.07 |
| Mn1 | 0.72 | 0.172 0.828 0.262 | 0.45 | Cl22 | 2.08 |

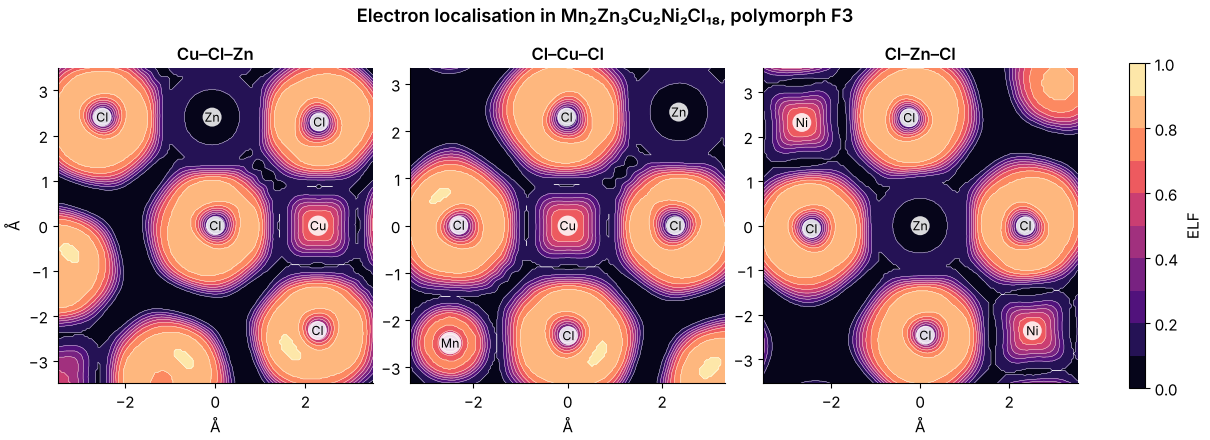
Ordering F3-898 (P1). The electron localisation function of the valence electrons in planes through Cu–Cl–Zn, Cl–Cu–Cl and Cl–Zn–Cl. Atoms within 0.35 Å of a plane are labelled, and values inside their cores mean nothing. Any specks or ragged edges where the density is low are numerical noise.

VASP averages an electron's electrostatic energy in the smooth density over a small sphere round each nucleus. Between atoms of one element, a lower energy tends to bind the core electrons more tightly. It isn't a core level, which also feels exchange and correlation, and the true shape of the atom's own shells inside its sphere. So calculated core levels can split by more or less. These are VASP's values in eV, with the atoms in order of atomic number.

```
 average (electrostatic) potential at core
       1-150.4881       2-150.2725       3-150.3135       4-150.4336       5-150.3430
       6-150.5444       7-150.5351       8-150.4525       9-150.3729      10-150.4565
      11-150.2627      12-150.3049      13-150.6352      14-150.4197      15-150.5157
      16-150.1437      17-150.3689      18-150.6326      19-150.0518      20-150.5659
      21-150.3440      22-150.3591      23-150.3788      24-150.3584      25-150.5920
      26-150.5266      27-150.4206      28-150.4253      29-150.0555      30-150.2010
      31-150.5852      32-150.6216      33-150.3887      34-150.2776      35-150.5424
      36-150.3519      37 -95.4886      38 -95.3897      39 -95.3479      40 -95.4226
      41 -91.0341      42 -91.0675      43 -91.0264      44 -91.0186      45 -99.9880
      46-100.0229      47-100.1104      48 -99.9124      49 -70.3196      50 -70.3682
      51 -70.4346      52 -70.3317      53 -70.4258      54 -70.4100
```

| Site | Energy at the core (eV) | Below the element's mean (eV) | Madelung potential of the Bader charges (V) | Of the nominal charges (V) |
| --- | --- | --- | --- | --- |
| Mn1 | -95.489 | +0.08 | -10.32 | -14.90 |
| Mn2 | -95.390 | -0.02 | -10.45 | -15.07 |
| Mn3 | -95.348 | -0.06 | -10.48 | -15.08 |
| Mn4 | -95.423 | +0.01 | -10.39 | -14.91 |
| Zn1 | -70.320 | -0.06 | -9.47 | -15.61 |
| Zn2 | -70.368 | -0.01 | -9.37 | -15.51 |
| Zn3 | -70.435 | +0.05 | -9.42 | -15.63 |
| Zn4 | -70.332 | -0.05 | -9.47 | -15.63 |
| Zn5 | -70.426 | +0.04 | -9.43 | -15.68 |
| Zn6 | -70.410 | +0.03 | -9.41 | -15.56 |
| Cu1 | -99.988 | -0.02 | -8.87 | -15.93 |
| Cu2 | -100.023 | +0.01 | -8.84 | -15.91 |
| Cu3 | -100.110 | +0.10 | -8.87 | -15.97 |
| Cu4 | -99.912 | -0.10 | -8.87 | -15.96 |
| Ni1 | -91.034 | 0.00 | -9.55 | -16.08 |
| Ni2 | -91.067 | +0.03 | -9.61 | -16.21 |
| Ni3 | -91.026 | -0.01 | -9.58 | -16.18 |
| Ni4 | -91.019 | -0.02 | -9.67 | -16.27 |
| Cl1 | -150.488 | +0.08 | +6.24 | +10.52 |
| Cl2 | -150.273 | -0.13 | +5.58 | +10.44 |
| Cl3 | -150.314 | -0.09 | +5.75 | +10.50 |
| Cl4 | -150.434 | +0.03 | +6.32 | +10.65 |
| Cl5 | -150.343 | -0.06 | +7.51 | +10.50 |
| Cl6 | -150.544 | +0.14 | +6.50 | +10.72 |
| Cl7 | -150.535 | +0.13 | +6.50 | +10.71 |
| Cl8 | -150.452 | +0.05 | +6.88 | +10.47 |
| Cl9 | -150.373 | -0.03 | +6.81 | +10.57 |
| Cl10 | -150.457 | +0.05 | +6.61 | +10.75 |
| Cl11 | -150.263 | -0.14 | +5.56 | +10.42 |
| Cl12 | -150.305 | -0.10 | +7.39 | +10.40 |
| Cl13 | -150.635 | +0.23 | +5.94 | +10.72 |
| Cl14 | -150.420 | +0.02 | +6.95 | +10.55 |
| Cl15 | -150.516 | +0.11 | +5.97 | +10.61 |
| Cl16 | -150.144 | -0.26 | +5.93 | +10.30 |
| Cl17 | -150.369 | -0.04 | +6.75 | +10.46 |
| Cl18 | -150.633 | +0.23 | +5.99 | +10.87 |
| Cl19 | -150.052 | -0.35 | +6.63 | +10.33 |
| Cl20 | -150.566 | +0.16 | +6.09 | +10.78 |
| Cl21 | -150.344 | -0.06 | +6.87 | +10.54 |
| Cl22 | -150.359 | -0.04 | +7.43 | +10.59 |
| Cl23 | -150.379 | -0.03 | +7.42 | +10.50 |
| Cl24 | -150.358 | -0.05 | +6.67 | +10.51 |
| Cl25 | -150.592 | +0.19 | +5.95 | +10.71 |
| Cl26 | -150.527 | +0.12 | +6.53 | +10.73 |
| Cl27 | -150.421 | +0.02 | +6.90 | +10.53 |
| Cl28 | -150.425 | +0.02 | +6.11 | +10.53 |
| Cl29 | -150.055 | -0.35 | +6.51 | +10.26 |
| Cl30 | -150.201 | -0.20 | +6.08 | +10.35 |
| Cl31 | -150.585 | +0.18 | +5.85 | +10.81 |
| Cl32 | -150.622 | +0.22 | +6.47 | +10.69 |
| Cl33 | -150.389 | -0.02 | +6.08 | +10.58 |
| Cl34 | -150.278 | -0.13 | +5.51 | +10.51 |
| Cl35 | -150.542 | +0.14 | +6.54 | +10.90 |
| Cl36 | -150.352 | -0.05 | +6.68 | +10.54 |

The Madelung potentials are Ewald sums over point charges at the other nuclei. A higher one binds electrons more tightly, but it leaves out the atom's own charge and the shapes of its neighbours, so it need not follow small shifts. Their energy, E = ½ Σ qV, is -3.27 eV per atom with the Bader charges and -8.75 with the nominal ones.

### Means over the orderings

The weights are scaled to add to one: 0.576, 0.213 and 0.210. The spread is the weighted standard deviation.

| Element | Bader charge (e) | Spread between orderings (e) | Volume (Å³) |
| --- | --- | --- | --- |
| Mn | +1.437 | 0.001 | 10.90 |
| Zn | +1.207 | 0.000 | 10.30 |
| Cu | +1.070 | 0.003 | 10.31 |
| Ni | +1.172 | 0.000 | 9.93 |
| Cl | -0.610 | 0.000 | 26.20 |

| Pair | Distance (Å) | Least density (e/Å³) | Orderings that have it |
| --- | --- | --- | --- |
| Cu–Cl | 2.440 | 0.365 | F3-279 (P1), S1180 (P1) and F3-898 (P1) |
| Ni–Cl | 2.405 | 0.353 | F3-279 (P1), S1180 (P1) and F3-898 (P1) |
| Zn–Cl | 2.458 | 0.339 | F3-279 (P1), S1180 (P1) and F3-898 (P1) |
| Mn–Cl | 2.514 | 0.312 | F3-279 (P1), S1180 (P1) and F3-898 (P1) |

## Thermal expansion and heat capacity of polymorph F3

The phonons here are calculated in the learned interatomic potential that was used for the structure search.

A harmonic crystal doesn't expand. A real one does because its frequencies change with strain, so that straining it can lower the phonons' free energy at the cost of some elastic energy. Two routes are taken. The first expands to first order about the static structure, which gives every direction. The second finds the least of the free energy over several volumes, which also gives the bulk modulus against temperature, but it keeps the static shape of the cell at each volume. Neither includes the change of frequency that the phonons' own amplitudes bring.

Polymorph F3 is an ensemble of orderings. The values are for ordering F3-279 (P1, 54 atoms), ordering S1180 (P1, 54 atoms), ordering F3-898 (P1, 54 atoms) and ordering F3-1073 (P1, 54 atoms), which stand for 54%, 20%, 20% and 6% of its weight at 300 K, each for itself and for any uncalculated orderings that are assigned to it. Its values are their averages with those weights, scaled to add up to one, at every temperature, and a spread is their weighted standard deviation. Each is a periodic ordering, so disorder within a crystal isn't included.

### Ordering F3-279

The ordering (P1, 54 atoms) was taken from DFT and relaxed again in the learned potential, since phonons need a structure at rest in the forces that are used. Its volume went from 20.930 to 21.009 Å³ per atom, a change of 0.4%, and the furthest that an atom moved within the cell was 0.019 Å. The conventional cell is then a = 10.487, b = 10.736 and c = 12.644 Å, with α = 66.6°, β = 74.0° and γ = 60.8°.

The force constants come from moving each of the 54 atoms of the primitive cell by ±0.02 Å along three axes, in a supercell of 324 atoms whose shortest repeat is 19.6 Å. On a mesh of 8×8×6 wave vectors, which avoids Γ, the frequencies reach 9.57 THz and average 5.33 THz. The lowest is 0.12 THz, so none is imaginary.

The mesh's modes are spread as follows, per atom of the crystal. Each mode is divided among the elements by their shares of its kinetic energy.

| Frequency (THz) | All | Cl | Zn | Mn | Cu | Ni |
| --- | --- | --- | --- | --- | --- | --- |
| 0.00 to 0.32 | 0.0013 | 0.0007 | 0.0002 | 0.0001 | 0.0001 | 0.0001 |
| 0.32 to 0.64 | 0.0070 | 0.0037 | 0.0012 | 0.0007 | 0.0007 | 0.0007 |
| 0.64 to 0.96 | 0.0196 | 0.0102 | 0.0036 | 0.0020 | 0.0020 | 0.0018 |
| 0.96 to 1.28 | 0.0346 | 0.0175 | 0.0069 | 0.0036 | 0.0035 | 0.0031 |
| 1.28 to 1.60 | 0.0712 | 0.0334 | 0.0179 | 0.0079 | 0.0069 | 0.0051 |
| 1.60 to 1.91 | 0.1009 | 0.0359 | 0.0392 | 0.0139 | 0.0074 | 0.0044 |
| 1.91 to 2.23 | 0.0884 | 0.0293 | 0.0248 | 0.0141 | 0.0149 | 0.0053 |
| 2.23 to 2.55 | 0.0944 | 0.0298 | 0.0191 | 0.0122 | 0.0268 | 0.0065 |
| 2.55 to 2.87 | 0.1044 | 0.0365 | 0.0235 | 0.0105 | 0.0171 | 0.0168 |
| 2.87 to 3.19 | 0.1175 | 0.0416 | 0.0256 | 0.0114 | 0.0215 | 0.0174 |
| 3.19 to 3.51 | 0.0782 | 0.0306 | 0.0186 | 0.0097 | 0.0122 | 0.0071 |
| 3.51 to 3.83 | 0.1089 | 0.0617 | 0.0193 | 0.0112 | 0.0084 | 0.0083 |
| 3.83 to 4.15 | 0.1418 | 0.0940 | 0.0192 | 0.0143 | 0.0070 | 0.0072 |
| 4.15 to 4.47 | 0.1281 | 0.0890 | 0.0153 | 0.0092 | 0.0064 | 0.0082 |
| 4.47 to 4.79 | 0.1434 | 0.1081 | 0.0110 | 0.0073 | 0.0071 | 0.0098 |
| 4.79 to 5.11 | 0.1357 | 0.1102 | 0.0070 | 0.0040 | 0.0049 | 0.0097 |
| 5.11 to 5.42 | 0.1462 | 0.1255 | 0.0068 | 0.0038 | 0.0033 | 0.0067 |
| 5.42 to 5.74 | 0.1333 | 0.1150 | 0.0076 | 0.0036 | 0.0022 | 0.0049 |
| 5.74 to 6.06 | 0.1192 | 0.0990 | 0.0075 | 0.0040 | 0.0023 | 0.0064 |
| 6.06 to 6.38 | 0.1024 | 0.0808 | 0.0060 | 0.0052 | 0.0019 | 0.0085 |
| 6.38 to 6.70 | 0.1119 | 0.0827 | 0.0069 | 0.0100 | 0.0022 | 0.0100 |
| 6.70 to 7.02 | 0.1153 | 0.0864 | 0.0089 | 0.0072 | 0.0025 | 0.0103 |
| 7.02 to 7.34 | 0.1171 | 0.0900 | 0.0075 | 0.0067 | 0.0024 | 0.0104 |
| 7.34 to 7.66 | 0.2151 | 0.1857 | 0.0063 | 0.0073 | 0.0038 | 0.0120 |
| 7.66 to 7.98 | 0.2106 | 0.1779 | 0.0061 | 0.0098 | 0.0044 | 0.0124 |
| 7.98 to 8.30 | 0.1411 | 0.1029 | 0.0077 | 0.0102 | 0.0077 | 0.0126 |
| 8.30 to 8.61 | 0.1102 | 0.0665 | 0.0066 | 0.0140 | 0.0127 | 0.0104 |
| 8.61 to 8.93 | 0.0467 | 0.0256 | 0.0022 | 0.0072 | 0.0067 | 0.0049 |
| 9.25 to 9.57 | 0.0556 | 0.0299 | 0.0006 | 0.0011 | 0.0229 | 0.0010 |

#### Heat capacity and entropy

With x = hν/kT, a mode adds k·x²eˣ/(eˣ − 1)² to the heat capacity, k[x/(eˣ − 1) − ln(1 − e⁻ˣ)] to the entropy, and hν/2 + kT ln(1 − e⁻ˣ) to the free energy. These are averaged over the mesh, and given per atom. The mean square frequency is 33.28 THz², which corresponds to a Debye temperature of (h/k)·√(5⟨ν²⟩/3) = 357 K.

| T (K) | Free energy (meV) | Energy (meV) | Entropy (k) | Cv (k) | Cv (J/(g K)) |
| --- | --- | --- | --- | --- | --- |
| 0 | 33.05 | 33.05 | 0.0000 | 0.0000 | 0.0000 |
| 30 | 32.95 | 33.32 | 0.1423 | 0.3213 | 0.0607 |
| 40 | 32.78 | 33.69 | 0.2641 | 0.5403 | 0.1021 |
| 50 | 32.49 | 34.25 | 0.4099 | 0.7769 | 0.1467 |
| 75 | 31.16 | 36.56 | 0.8356 | 1.3474 | 0.2545 |
| 100 | 28.87 | 39.96 | 1.2877 | 1.7931 | 0.3387 |
| 125 | 25.62 | 44.19 | 1.7236 | 2.1065 | 0.3979 |
| 150 | 21.46 | 48.97 | 2.1280 | 2.3226 | 0.4387 |
| 200 | 10.72 | 59.60 | 2.8357 | 2.5811 | 0.4875 |
| 250 | −2.81 | 71.04 | 3.4280 | 2.7192 | 0.5136 |
| 300 | −18.69 | 82.95 | 3.9315 | 2.7998 | 0.5288 |
| 350 | −36.59 | 95.13 | 4.3672 | 2.8505 | 0.5384 |
| 400 | −56.25 | 107.49 | 4.7502 | 2.8844 | 0.5448 |
| 450 | −77.46 | 119.97 | 5.0913 | 2.9080 | 0.5492 |
| 500 | −100.07 | 132.54 | 5.3986 | 2.9251 | 0.5525 |
| 600 | −148.97 | 157.85 | 5.9341 | 2.9476 | 0.5567 |
| 700 | −202.12 | 183.31 | 6.3896 | 2.9613 | 0.5593 |
| 800 | −258.92 | 208.87 | 6.7857 | 2.9703 | 0.5610 |
| 900 | −318.93 | 234.50 | 7.1359 | 2.9765 | 0.5622 |
| 1000 | −381.80 | 260.17 | 7.4497 | 2.9809 | 0.5630 |

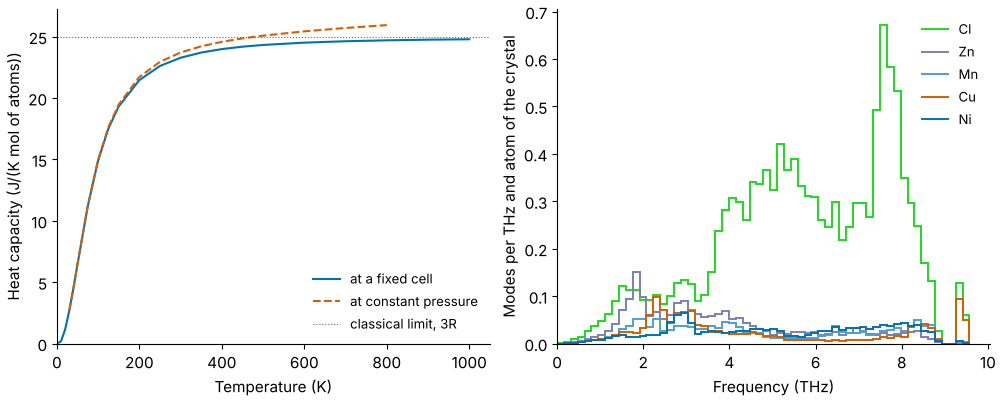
The lattice's heat capacity in ordering F3-279 (left), and the density of the phonons from which it comes, divided among the elements by their shares of each mode's kinetic energy (right). The curve at constant pressure ends before the strain from warming passes 1.7% in the mean or 3% in one direction.

#### Stiffness

The cell was strained by ±0.6% in each of the six Voigt directions, with shears as engineering strains, and its atoms were relaxed each time. x, y and z are the Cartesian axes in which the conventional cell's unit vectors are a = (1.000, 0.000, 0.000), b = (0.488, 0.873, 0.000), c = (0.276, 0.300, 0.913). Stresses are in GPa, and positive in tension.

| Strain | xx | yy | zz | yz | xz | xy | Energy (meV/atom) | Largest shift (Å) |
| --- | --- | --- | --- | --- | --- | --- | --- | --- |
| +xx | 0.550 | 0.155 | 0.053 | −0.001 | 0.000 | −0.002 | 0.218 | 0.010 |
| −xx | −0.574 | −0.156 | −0.055 | 0.000 | 0.000 | 0.002 | 0.224 | 0.010 |
| +yy | 0.153 | 0.410 | 0.049 | 0.005 | −0.002 | −0.003 | 0.163 | 0.009 |
| −yy | −0.159 | −0.430 | −0.051 | −0.005 | 0.002 | 0.003 | 0.168 | 0.009 |
| +zz | 0.052 | 0.047 | 0.147 | 0.002 | 0.000 | −0.001 | 0.059 | 0.010 |
| −zz | −0.058 | −0.053 | −0.163 | −0.003 | 0.000 | 0.001 | 0.063 | 0.010 |
| +yz | −0.001 | 0.005 | 0.001 | 0.032 | −0.002 | 0.001 | 0.012 | 0.008 |
| −yz | 0.000 | −0.005 | −0.004 | −0.032 | 0.002 | −0.001 | 0.013 | 0.009 |
| +xz | 0.000 | −0.002 | −0.002 | −0.002 | 0.032 | −0.001 | 0.013 | 0.008 |
| −xz | 0.000 | 0.002 | −0.002 | 0.002 | −0.033 | 0.001 | 0.013 | 0.008 |
| +xy | −0.002 | −0.004 | 0.000 | 0.001 | −0.001 | 0.152 | 0.060 | 0.008 |
| −xy | 0.001 | 0.001 | 0.001 | −0.001 | 0.001 | −0.152 | 0.060 | 0.008 |

Each column of the stiffness is the difference between two such stresses over 0.012. So C₁₁ = (0.550 − (−0.574))/0.012 = 93.7 GPa. Making the matrix symmetric and giving it the relaxed structure's symmetry changes no entry by more than 0.1 GPa.

| C (GPa) | xx | yy | zz | yz | xz | xy |
| --- | --- | --- | --- | --- | --- | --- |
| xx | 93.7 | 26.0 | 9.1 | 0.0 | 0.0 | −0.3 |
| yy | 26.0 | 70.0 | 8.4 | 0.8 | −0.3 | −0.5 |
| zz | 9.1 | 8.4 | 25.9 | 0.5 | 0.0 | −0.1 |
| yz | 0.0 | 0.8 | 0.5 | 5.3 | −0.3 | 0.1 |
| xz | 0.0 | −0.3 | 0.0 | −0.3 | 5.4 | −0.2 |
| xy | −0.3 | −0.5 | −0.1 | 0.1 | −0.2 | 25.4 |

Its least eigenvalue is 5.0 GPa, so it resists every strain. Its inverse is the compliance S, and one over the sum of S's upper left nine entries is the static bulk modulus under even pressure, 21.0 GPa.

#### Grüneisen parameters

The force constants were calculated again in each of the twelve strained cells. A mode with eigenvector e and angular frequency ω then has γᵢ = −⟨e|∂D/∂εᵢ|e⟩/(2ω²) = −∂ln ω/∂εᵢ, where D is the dynamical matrix, and its volume parameter is the mean of γ along x, y and z. The optical modes at Γ are these. Modes within 0.005 THz share their mean. No separate long-range electric term is added to the phonons, so the splitting of longitudinal from transverse optical modes is missing at Γ and rough near it.

| Mode | THz | Mostly | γ xx | γ yy | γ zz | γ volume |
| --- | --- | --- | --- | --- | --- | --- |
| 4 | 0.67 | Cl 51% | 2.90 | 2.37 | 9.09 | 4.79 |
| 5 | 0.72 | Cl 52% | 1.92 | 2.50 | 8.80 | 4.41 |
| 6 | 1.54 | Cl 50% | 3.06 | 3.09 | 8.84 | 4.99 |
| 7 | 1.69 | Zn 68% | 0.14 | 2.21 | 1.59 | 1.31 |
| 8 | 1.72 | Zn 62% | −0.04 | 1.94 | 1.44 | 1.11 |
| 9 | 1.78 | Zn 61% | 0.33 | 2.38 | 1.28 | 1.33 |
| 10 | 1.80 | Zn 61% | 0.32 | 2.26 | 1.21 | 1.26 |
| 11 | 1.82 | Cl 35% | 0.58 | 1.11 | 1.49 | 1.06 |
| 12 | 1.85 | Mn 35% | 0.39 | 1.01 | 1.17 | 0.86 |
| 13 | 1.89 | Mn 41% | 0.57 | 0.94 | 1.53 | 1.01 |
| 14 | 1.96 | Mn 46% | 0.47 | 0.83 | 1.00 | 0.77 |
| 15 | 2.08 | Cu 40% | 0.43 | 1.09 | 1.35 | 0.96 |
| 16 | 2.16 | Cu 37% | 0.39 | 1.07 | 0.91 | 0.79 |
| 17 | 2.20 | Cu 31% | 0.36 | 1.53 | 0.78 | 0.89 |
| 18 | 2.34 | Cu 43% | 0.30 | 1.25 | 0.43 | 0.66 |
| 19 | 2.39 | Cl 35% | 0.73 | 1.36 | 0.41 | 0.84 |
| 20 | 2.41 | Zn 38% | 0.68 | 1.16 | 0.39 | 0.75 |
| 21 | 2.43 | Cl 38% | 0.90 | 1.26 | 0.59 | 0.92 |
| 22 | 2.45 | Cl 38% | 0.54 | 1.41 | 0.44 | 0.80 |
| 23 | 2.46 | Cl 35% | 0.77 | 1.51 | 0.56 | 0.95 |
| 24 | 2.49 | Cl 39% | 0.68 | 1.21 | 0.45 | 0.78 |
| 25 | 2.50 | Cl 36% | 0.93 | 1.18 | 0.57 | 0.90 |
| 26 | 2.55 | Zn 40% | 0.55 | 0.89 | 0.28 | 0.57 |
| 27 | 2.59 | Cl 35% | 0.48 | 1.32 | 0.37 | 0.72 |
| 28 | 2.64 | Cl 41% | 0.72 | 1.50 | 0.43 | 0.88 |
| 29 | 2.64 | Cl 40% | 0.34 | 1.33 | 0.42 | 0.69 |
| 30 | 2.71 | Cl 45% | 1.24 | 1.24 | 0.26 | 0.91 |
| 31 | 2.73 | Cl 47% | 1.51 | 1.33 | 0.31 | 1.05 |
| 32 | 2.76 | Cl 47% | 1.73 | 1.09 | 0.64 | 1.16 |
| 33 | 3.00 | Ni 38% | 0.40 | 1.49 | 0.36 | 0.75 |
| 34 | 3.07 | Cl 32% | 0.35 | 1.82 | 0.35 | 0.84 |
| 35 | 3.26 | Cl 42% | 1.29 | 3.48 | 0.44 | 1.73 |
| 36 | 3.36 | Cl 40% | 0.77 | 3.12 | 0.51 | 1.46 |
| 37 | 3.41 | Cl 44% | 0.73 | 3.47 | 0.62 | 1.61 |
| 38 | 3.57 | Cl 67% | 1.30 | 3.78 | 0.74 | 1.94 |
| 39 | 3.64 | Cl 67% | 0.84 | 2.45 | 0.71 | 1.33 |
| 40 | 3.68 | Cl 68% | 1.29 | 1.91 | 0.60 | 1.27 |
| 41 | 3.70 | Cl 78% | 0.76 | 1.71 | 0.68 | 1.05 |
| 42 | 3.78 | Cl 61% | 0.83 | 2.37 | 0.57 | 1.26 |
| 43 | 3.80 | Cl 62% | 0.98 | 2.27 | 0.57 | 1.27 |
| 44 | 3.83 | Cl 64% | 1.10 | 1.98 | 0.72 | 1.27 |
| 45 | 3.87 | Cl 61% | 0.66 | 2.02 | 0.69 | 1.13 |
| 46 | 3.90 | Cl 67% | 1.01 | 1.66 | 0.46 | 1.04 |
| 47 | 3.92 | Cl 68% | 0.89 | 1.69 | 0.56 | 1.05 |
| 48 | 3.96 | Cl 70% | 1.36 | 1.37 | 0.58 | 1.10 |
| 49 | 4.02 | Cl 66% | 0.99 | 1.29 | 0.58 | 0.96 |
| 50 | 4.09 | Cl 61% | 0.96 | 1.04 | 0.47 | 0.83 |
| 51 | 4.10 | Cl 60% | 1.08 | 1.27 | 0.48 | 0.94 |
| 52 | 4.15 | Cl 64% | 1.08 | 1.41 | 0.66 | 1.05 |
| 53 | 4.16 | Cl 63% | 1.04 | 1.09 | 0.47 | 0.87 |
| 54 | 4.18 | Cl 55% | 1.28 | 0.82 | 0.41 | 0.84 |
| 55 | 4.22 | Cl 60% | 1.45 | 0.92 | 0.42 | 0.93 |
| 56 | 4.24 | Cl 62% | 1.41 | 0.84 | 0.40 | 0.88 |
| 57 | 4.25 | Cl 55% | 1.45 | 0.81 | 0.43 | 0.90 |
| 58 | 4.29 | Cl 59% | 1.20 | 0.66 | 0.59 | 0.82 |
| 59 | 4.35 | Cl 60% | 1.04 | 0.75 | 0.51 | 0.77 |
| 60 | 4.38 | Cl 60% | 0.69 | 1.18 | 0.44 | 0.77 |
| 61 | 4.43 | Cl 73% | 1.12 | 1.29 | 0.63 | 1.01 |
| 62 | 4.47 | Cl 66% | 1.26 | 0.91 | 0.37 | 0.85 |
| 63 | 4.53 | Cl 64% | 0.93 | 0.76 | 0.37 | 0.69 |
| 64 | 4.55 | Cl 74% | 1.18 | 0.67 | 0.36 | 0.74 |
| 65 | 4.57 | Cl 78% | 1.25 | 0.77 | 0.44 | 0.82 |
| 66 | 4.65 | Cl 73% | 0.73 | 1.39 | 0.50 | 0.88 |
| 67 | 4.65 | Cl 80% | 0.61 | 1.37 | 0.60 | 0.86 |
| 68 | 4.71 | Cl 80% | 0.87 | 1.63 | 0.59 | 1.03 |
| 69 | 4.74 | Cl 81% | 1.20 | 1.14 | 0.42 | 0.92 |
| 70 | 4.82 | Cl 79% | 0.81 | 1.51 | 0.58 | 0.97 |
| 71 | 4.84 | Cl 81% | 1.02 | 1.04 | 0.46 | 0.84 |
| 72 | 4.86 | Cl 93% | 1.14 | 0.88 | 0.57 | 0.87 |
| 73 | 4.93 | Cl 84% | 0.65 | 1.12 | 0.39 | 0.72 |
| 74 | 5.00 | Cl 70% | 0.85 | 0.90 | 0.40 | 0.72 |
| 75 | 5.08 | Cl 76% | 0.40 | 2.39 | 0.35 | 1.05 |
| 76 | 5.21 | Cl 76% | 0.38 | 2.29 | 0.28 | 0.98 |
| 77 | 5.22 | Cl 80% | 0.38 | 2.29 | 0.28 | 0.98 |
| 78 | 5.25 | Cl 85% | 0.79 | 2.42 | 0.56 | 1.25 |
| 79 | 5.33 | Cl 86% | 0.77 | 2.43 | 0.52 | 1.24 |
| 80 | 5.39 | Cl 81% | 0.35 | 2.56 | 0.36 | 1.09 |
| 81 | 5.47 | Cl 84% | 0.81 | 2.00 | 0.33 | 1.05 |
| 82 | 5.50 | Cl 83% | 1.37 | 1.54 | 0.28 | 1.06 |
| 83 | 5.63 | Cl 83% | 1.26 | 1.77 | 0.22 | 1.08 |
| 84 | 5.65 | Cl 80% | 0.85 | 2.67 | 0.33 | 1.28 |
| 85 | 5.70 | Cl 83% | 1.06 | 2.42 | 0.35 | 1.28 |
| 86 | 5.73 | Cl 83% | 1.30 | 1.51 | 0.32 | 1.05 |
| 87 | 5.78 | Cl 88% | 1.48 | 1.11 | 0.37 | 0.99 |
| 88 | 5.79 | Cl 76% | 2.13 | 0.53 | 0.32 | 0.99 |
| 89 | 5.86 | Cl 85% | 1.97 | 0.69 | 0.39 | 1.02 |
| 90 | 5.92 | Cl 77% | 1.37 | 1.93 | 0.35 | 1.22 |
| 91 | 5.95 | Cl 74% | 1.55 | 1.56 | 0.39 | 1.17 |
| 92 | 6.07 | Cl 81% | 1.06 | 1.27 | 0.35 | 0.89 |
| 93 | 6.08 | Cl 75% | 0.90 | 1.88 | 0.34 | 1.04 |
| 94 | 6.16 | Cl 78% | 1.11 | 1.22 | 0.36 | 0.90 |
| 95 | 6.19 | Cl 78% | 0.73 | 1.30 | 0.35 | 0.79 |
| 96 | 6.22 | Cl 79% | 1.09 | 1.08 | 0.38 | 0.85 |
| 97 | 6.24 | Cl 78% | 1.14 | 1.43 | 0.34 | 0.97 |
| 98 | 6.26 | Cl 80% | 1.01 | 1.15 | 0.30 | 0.82 |
| 99 | 6.31 | Cl 79% | 1.04 | 1.29 | 0.33 | 0.89 |
| 100 | 6.34 | Cl 82% | 1.17 | 0.74 | 0.31 | 0.74 |
| 101 | 6.35 | Cl 88% | 1.17 | 0.74 | 0.31 | 0.74 |
| 102 | 6.38 | Cl 76% | 1.71 | 0.78 | 0.48 | 0.99 |
| 103 | 6.41 | Cl 71% | 0.78 | 1.46 | 0.37 | 0.87 |
| 104 | 6.45 | Cl 80% | 1.28 | 0.88 | 0.39 | 0.85 |
| 105 | 6.46 | Cl 76% | 0.99 | 1.78 | 0.41 | 1.06 |
| 106 | 6.50 | Cl 77% | 0.78 | 1.68 | 0.35 | 0.94 |
| 107 | 6.54 | Cl 78% | 1.30 | 1.23 | 0.35 | 0.96 |
| 108 | 6.57 | Cl 78% | 1.43 | 1.19 | 0.34 | 0.98 |
| 109 | 6.59 | Cl 79% | 1.03 | 1.53 | 0.37 | 0.98 |
| 110 | 6.62 | Cl 82% | 1.35 | 0.85 | 0.41 | 0.87 |
| 111 | 6.66 | Cl 73% | 1.34 | 1.36 | 0.36 | 1.02 |
| 112 | 6.70 | Cl 79% | 1.25 | 1.35 | 0.26 | 0.95 |
| 113 | 6.74 | Cl 77% | 1.62 | 1.13 | 0.42 | 1.06 |
| 114 | 6.79 | Cl 73% | 1.56 | 0.91 | 0.34 | 0.94 |
| 115 | 6.81 | Cl 71% | 1.78 | 0.73 | 0.32 | 0.94 |
| 116 | 6.83 | Cl 75% | 2.09 | 0.71 | 0.34 | 1.05 |
| 117 | 6.90 | Cl 78% | 1.85 | 1.00 | 0.41 | 1.09 |
| 118 | 7.01 | Cl 70% | 2.13 | 0.38 | 0.36 | 0.96 |
| 119 | 7.01 | Cl 80% | 2.13 | 0.38 | 0.36 | 0.96 |
| 120 | 7.06 | Cl 72% | 1.78 | 0.81 | 0.33 | 0.97 |
| 121 | 7.15 | Cl 71% | 2.16 | 0.47 | 0.33 | 0.99 |
| 122 | 7.34 | Cl 96% | 1.18 | 0.53 | 0.25 | 0.65 |
| 123 | 7.39 | Cl 90% | 1.37 | 0.51 | 0.30 | 0.73 |
| 124 | 7.42 | Cl 83% | 1.37 | 0.61 | 0.28 | 0.75 |
| 125 | 7.47 | Cl 97% | 1.08 | 0.62 | 0.29 | 0.66 |
| 126 | 7.48 | Cl 93% | 1.04 | 0.68 | 0.38 | 0.70 |
| 127 | 7.50 | Cl 89% | 1.08 | 0.63 | 0.40 | 0.70 |
| 128 | 7.52 | Cl 96% | 0.91 | 0.60 | 0.42 | 0.64 |
| 129 | 7.53 | Cl 85% | 1.10 | 0.66 | 0.33 | 0.70 |
| 130 | 7.57 | Cl 87% | 1.13 | 0.64 | 0.31 | 0.69 |
| 131 | 7.57 | Cl 90% | 1.11 | 0.58 | 0.33 | 0.67 |
| 132 | 7.62 | Cl 81% | 1.25 | 0.71 | 0.39 | 0.78 |
| 133 | 7.63 | Cl 88% | 1.14 | 0.48 | 0.37 | 0.66 |
| 134 | 7.64 | Cl 92% | 1.14 | 0.48 | 0.37 | 0.66 |
| 135 | 7.66 | Cl 95% | 1.01 | 0.48 | 0.45 | 0.65 |
| 136 | 7.67 | Cl 91% | 1.05 | 0.60 | 0.46 | 0.71 |
| 137 | 7.75 | Cl 85% | 1.31 | 0.41 | 0.39 | 0.70 |
| 138 | 7.77 | Cl 96% | 1.02 | 0.46 | 0.54 | 0.67 |
| 139 | 7.81 | Cl 91% | 1.03 | 0.31 | 0.24 | 0.53 |
| 140 | 7.83 | Cl 81% | 1.58 | 0.26 | 0.35 | 0.73 |
| 141 | 7.85 | Cl 78% | 1.66 | 0.16 | 0.33 | 0.72 |
| 142 | 7.92 | Cl 86% | 1.23 | 0.27 | 0.29 | 0.59 |
| 143 | 7.96 | Cl 92% | 0.91 | 0.29 | 0.28 | 0.49 |
| 144 | 7.98 | Cl 82% | 1.29 | 0.32 | 0.37 | 0.66 |
| 145 | 8.01 | Cl 78% | 1.32 | 0.19 | 0.36 | 0.62 |
| 146 | 8.05 | Cl 88% | 1.07 | 0.31 | 0.39 | 0.59 |
| 147 | 8.16 | Cl 70% | 1.26 | 0.52 | 0.26 | 0.68 |
| 148 | 8.18 | Cl 72% | 1.41 | 0.38 | 0.32 | 0.71 |
| 149 | 8.24 | Cl 66% | 1.57 | 0.27 | 0.23 | 0.69 |
| 150 | 8.31 | Cl 64% | 1.39 | 0.26 | 0.25 | 0.63 |
| 151 | 8.39 | Cl 60% | 1.46 | 0.43 | 0.22 | 0.70 |
| 152 | 8.44 | Cl 58% | 1.37 | 0.38 | 0.09 | 0.61 |
| 153 | 8.47 | Cl 58% | 1.35 | 0.34 | 0.32 | 0.67 |
| 154 | 8.50 | Cl 56% | 1.39 | 0.26 | 0.13 | 0.59 |
| 155 | 8.58 | Cl 57% | 1.32 | 0.48 | 0.23 | 0.68 |
| 156 | 8.65 | Cl 59% | 1.36 | 0.38 | 0.26 | 0.67 |
| 157 | 8.70 | Cl 56% | 1.42 | 0.18 | 0.30 | 0.64 |
| 158 | 8.73 | Cl 56% | 1.26 | 0.29 | 0.21 | 0.59 |
| 159 | 8.90 | Cl 53% | 1.16 | 0.50 | 0.13 | 0.60 |
| 160 | 9.36 | Cl 56% | 1.00 | 0.01 | 0.30 | 0.44 |
| 161 | 9.40 | Cl 53% | 0.89 | −0.06 | 0.24 | 0.36 |
| 162 | 9.57 | Cl 51% | 0.87 | −0.14 | 0.19 | 0.30 |

Over the whole mesh, with the branches numbered by frequency at each wave vector:

| Branch | Range (THz) | Mean γ | Its standard deviation | Heat capacity at 300 K (k) | Mostly |
| --- | --- | --- | --- | --- | --- |
| 1 | 0.12 to 1.14 | 2.51 | 0.97 | 0.999 | Cl 52% |
| 2 | 0.19 to 1.28 | 1.95 | 0.82 | 0.998 | Cl 51% |
| 3 | 0.34 to 1.40 | 2.27 | 0.75 | 0.997 | Cl 50% |
| 4 | 0.67 to 1.47 | 2.35 | 0.84 | 0.997 | Cl 49% |
| 5 | 0.73 to 1.50 | 2.37 | 0.86 | 0.996 | Cl 49% |
| 6 | 1.13 to 1.59 | 2.62 | 1.15 | 0.995 | Cl 47% |
| 7 | 1.41 to 1.68 | 1.86 | 0.69 | 0.995 | Cl 44% |
| 8 | 1.49 to 1.74 | 1.64 | 0.41 | 0.994 | Cl 42% |
| 9 | 1.58 to 1.81 | 1.41 | 0.25 | 0.994 | Cl 40% |
| 10 | 1.64 to 1.86 | 1.33 | 0.24 | 0.994 | Cl 38% |
| 11 | 1.70 to 1.89 | 1.23 | 0.17 | 0.993 | Zn 43% |
| 12 | 1.73 to 1.92 | 1.11 | 0.21 | 0.993 | Zn 38% |
| 13 | 1.85 to 1.97 | 1.09 | 0.18 | 0.992 | Zn 52% |
| 14 | 1.90 to 2.07 | 1.05 | 0.22 | 0.992 | Zn 35% |
| 15 | 1.92 to 2.16 | 1.11 | 0.23 | 0.991 | Cl 35% |
| 16 | 2.00 to 2.27 | 0.96 | 0.20 | 0.991 | Cl 34% |
| 17 | 2.03 to 2.30 | 0.99 | 0.20 | 0.990 | Cl 34% |
| 18 | 2.14 to 2.38 | 0.88 | 0.23 | 0.989 | Cl 32% |
| 19 | 2.18 to 2.41 | 0.89 | 0.17 | 0.989 | Cl 32% |
| 20 | 2.26 to 2.44 | 0.86 | 0.14 | 0.988 | Cu 32% |
| 21 | 2.29 to 2.61 | 0.95 | 0.17 | 0.988 | Cl 33% |
| 22 | 2.38 to 2.63 | 0.94 | 0.18 | 0.987 | Cu 32% |
| 23 | 2.46 to 2.75 | 1.01 | 0.22 | 0.986 | Cl 36% |
| 24 | 2.49 to 2.78 | 0.96 | 0.22 | 0.985 | Cl 35% |
| 25 | 2.52 to 2.83 | 0.95 | 0.21 | 0.985 | Cl 34% |
| 26 | 2.55 to 2.85 | 0.90 | 0.21 | 0.984 | Cl 34% |
| 27 | 2.55 to 2.89 | 0.87 | 0.12 | 0.984 | Cl 32% |
| 28 | 2.62 to 2.96 | 0.83 | 0.17 | 0.983 | Cl 35% |
| 29 | 2.65 to 2.99 | 0.87 | 0.17 | 0.982 | Cl 35% |
| 30 | 2.72 to 3.02 | 0.85 | 0.15 | 0.982 | Cl 36% |
| 31 | 2.76 to 3.09 | 0.84 | 0.17 | 0.981 | Cl 37% |
| 32 | 2.79 to 3.12 | 0.98 | 0.15 | 0.981 | Cl 37% |
| 33 | 2.97 to 3.17 | 0.90 | 0.15 | 0.980 | Cl 36% |
| 34 | 3.02 to 3.22 | 0.93 | 0.12 | 0.979 | Cl 35% |
| 35 | 3.10 to 3.37 | 1.14 | 0.20 | 0.978 | Cl 39% |
| 36 | 3.12 to 3.41 | 1.12 | 0.28 | 0.978 | Cl 38% |
| 37 | 3.23 to 3.44 | 1.15 | 0.27 | 0.977 | Cl 40% |
| 38 | 3.27 to 3.59 | 1.08 | 0.31 | 0.975 | Cl 43% |
| 39 | 3.36 to 3.66 | 1.08 | 0.17 | 0.974 | Cl 47% |
| 40 | 3.41 to 3.68 | 1.11 | 0.19 | 0.973 | Cl 48% |
| 41 | 3.48 to 3.73 | 1.05 | 0.21 | 0.973 | Cl 53% |
| 42 | 3.53 to 3.78 | 1.08 | 0.21 | 0.972 | Cl 53% |
| 43 | 3.64 to 3.83 | 1.19 | 0.25 | 0.971 | Cl 60% |
| 44 | 3.67 to 3.86 | 1.24 | 0.22 | 0.970 | Cl 62% |
| 45 | 3.74 to 3.89 | 1.21 | 0.18 | 0.969 | Cl 62% |
| 46 | 3.80 to 3.95 | 1.13 | 0.12 | 0.969 | Cl 60% |
| 47 | 3.83 to 3.97 | 1.09 | 0.15 | 0.968 | Cl 62% |
| 48 | 3.87 to 4.02 | 1.09 | 0.13 | 0.967 | Cl 68% |
| 49 | 3.90 to 4.08 | 1.11 | 0.14 | 0.967 | Cl 67% |
| 50 | 3.95 to 4.11 | 1.11 | 0.12 | 0.966 | Cl 68% |
| 51 | 3.97 to 4.15 | 1.06 | 0.12 | 0.965 | Cl 69% |
| 52 | 4.04 to 4.18 | 1.07 | 0.11 | 0.965 | Cl 70% |
| 53 | 4.06 to 4.23 | 1.03 | 0.10 | 0.964 | Cl 68% |
| 54 | 4.10 to 4.27 | 1.02 | 0.13 | 0.963 | Cl 69% |
| 55 | 4.17 to 4.29 | 1.01 | 0.11 | 0.963 | Cl 70% |
| 56 | 4.23 to 4.34 | 0.98 | 0.17 | 0.962 | Cl 68% |
| 57 | 4.25 to 4.37 | 0.98 | 0.13 | 0.961 | Cl 67% |
| 58 | 4.29 to 4.45 | 0.99 | 0.11 | 0.960 | Cl 71% |
| 59 | 4.34 to 4.52 | 0.96 | 0.11 | 0.959 | Cl 72% |
| 60 | 4.38 to 4.55 | 0.96 | 0.10 | 0.958 | Cl 74% |
| 61 | 4.43 to 4.58 | 0.97 | 0.07 | 0.957 | Cl 74% |
| 62 | 4.46 to 4.62 | 0.94 | 0.10 | 0.957 | Cl 74% |
| 63 | 4.50 to 4.71 | 0.96 | 0.13 | 0.956 | Cl 76% |
| 64 | 4.56 to 4.73 | 0.90 | 0.13 | 0.955 | Cl 75% |
| 65 | 4.58 to 4.75 | 0.92 | 0.08 | 0.955 | Cl 76% |
| 66 | 4.64 to 4.79 | 0.90 | 0.07 | 0.954 | Cl 76% |
| 67 | 4.65 to 4.85 | 0.86 | 0.13 | 0.953 | Cl 78% |
| 68 | 4.71 to 4.89 | 0.91 | 0.06 | 0.952 | Cl 80% |
| 69 | 4.75 to 4.91 | 0.95 | 0.06 | 0.951 | Cl 82% |
| 70 | 4.81 to 4.96 | 0.90 | 0.08 | 0.950 | Cl 81% |
| 71 | 4.85 to 5.04 | 0.89 | 0.06 | 0.950 | Cl 83% |
| 72 | 4.86 to 5.05 | 0.91 | 0.08 | 0.949 | Cl 81% |
| 73 | 4.93 to 5.09 | 0.84 | 0.12 | 0.948 | Cl 79% |
| 74 | 5.00 to 5.13 | 0.90 | 0.11 | 0.947 | Cl 81% |
| 75 | 5.05 to 5.16 | 0.97 | 0.08 | 0.946 | Cl 84% |
| 76 | 5.10 to 5.21 | 0.97 | 0.09 | 0.945 | Cl 85% |
| 77 | 5.15 to 5.26 | 0.99 | 0.09 | 0.944 | Cl 85% |
| 78 | 5.19 to 5.30 | 1.02 | 0.09 | 0.944 | Cl 86% |
| 79 | 5.21 to 5.33 | 1.02 | 0.09 | 0.943 | Cl 86% |
| 80 | 5.25 to 5.42 | 1.01 | 0.06 | 0.942 | Cl 87% |
| 81 | 5.30 to 5.46 | 1.03 | 0.08 | 0.941 | Cl 87% |
| 82 | 5.35 to 5.49 | 1.04 | 0.06 | 0.940 | Cl 87% |
| 83 | 5.38 to 5.61 | 1.01 | 0.09 | 0.939 | Cl 87% |
| 84 | 5.42 to 5.64 | 1.05 | 0.09 | 0.938 | Cl 86% |
| 85 | 5.43 to 5.70 | 1.04 | 0.09 | 0.937 | Cl 86% |
| 86 | 5.48 to 5.75 | 1.01 | 0.09 | 0.936 | Cl 86% |
| 87 | 5.51 to 5.79 | 1.03 | 0.10 | 0.935 | Cl 85% |
| 88 | 5.54 to 5.84 | 0.93 | 0.06 | 0.934 | Cl 86% |
| 89 | 5.58 to 5.91 | 0.96 | 0.06 | 0.933 | Cl 85% |
| 90 | 5.61 to 5.94 | 0.99 | 0.07 | 0.932 | Cl 85% |
| 91 | 5.66 to 5.98 | 0.98 | 0.07 | 0.931 | Cl 83% |
| 92 | 5.69 to 6.05 | 0.94 | 0.06 | 0.930 | Cl 83% |
| 93 | 5.74 to 6.08 | 0.97 | 0.06 | 0.929 | Cl 83% |
| 94 | 5.76 to 6.15 | 0.99 | 0.09 | 0.928 | Cl 83% |
| 95 | 5.81 to 6.17 | 0.92 | 0.05 | 0.927 | Cl 84% |
| 96 | 5.87 to 6.21 | 0.94 | 0.06 | 0.926 | Cl 83% |
| 97 | 5.90 to 6.24 | 0.95 | 0.07 | 0.925 | Cl 82% |
| 98 | 5.94 to 6.27 | 0.97 | 0.08 | 0.924 | Cl 81% |
| 99 | 6.00 to 6.35 | 0.97 | 0.07 | 0.922 | Cl 80% |
| 100 | 6.12 to 6.38 | 1.00 | 0.10 | 0.921 | Cl 77% |
| 101 | 6.26 to 6.44 | 0.99 | 0.06 | 0.918 | Cl 75% |
| 102 | 6.30 to 6.48 | 1.00 | 0.07 | 0.917 | Cl 77% |
| 103 | 6.34 to 6.53 | 1.00 | 0.06 | 0.916 | Cl 75% |
| 104 | 6.37 to 6.59 | 0.99 | 0.05 | 0.915 | Cl 73% |
| 105 | 6.44 to 6.64 | 1.04 | 0.07 | 0.914 | Cl 73% |
| 106 | 6.48 to 6.69 | 1.01 | 0.08 | 0.913 | Cl 73% |
| 107 | 6.52 to 6.76 | 0.97 | 0.08 | 0.911 | Cl 76% |
| 108 | 6.57 to 6.83 | 0.97 | 0.05 | 0.909 | Cl 75% |
| 109 | 6.60 to 6.94 | 0.94 | 0.05 | 0.907 | Cl 74% |
| 110 | 6.63 to 6.99 | 0.90 | 0.08 | 0.906 | Cl 75% |
| 111 | 6.68 to 7.04 | 0.88 | 0.07 | 0.905 | Cl 76% |
| 112 | 6.71 to 7.07 | 0.89 | 0.06 | 0.904 | Cl 76% |
| 113 | 6.74 to 7.12 | 0.86 | 0.06 | 0.902 | Cl 75% |
| 114 | 6.80 to 7.17 | 0.85 | 0.06 | 0.901 | Cl 75% |
| 115 | 6.81 to 7.22 | 0.86 | 0.06 | 0.900 | Cl 76% |
| 116 | 6.85 to 7.26 | 0.87 | 0.06 | 0.899 | Cl 76% |
| 117 | 6.88 to 7.30 | 0.86 | 0.08 | 0.898 | Cl 77% |
| 118 | 7.02 to 7.32 | 0.86 | 0.08 | 0.897 | Cl 77% |
| 119 | 7.04 to 7.36 | 0.82 | 0.07 | 0.895 | Cl 79% |
| 120 | 7.08 to 7.42 | 0.81 | 0.07 | 0.894 | Cl 78% |
| 121 | 7.17 to 7.45 | 0.79 | 0.09 | 0.893 | Cl 80% |
| 122 | 7.33 to 7.47 | 0.71 | 0.05 | 0.891 | Cl 85% |
| 123 | 7.36 to 7.49 | 0.71 | 0.03 | 0.890 | Cl 86% |
| 124 | 7.39 to 7.52 | 0.71 | 0.03 | 0.889 | Cl 86% |
| 125 | 7.42 to 7.53 | 0.71 | 0.03 | 0.889 | Cl 88% |
| 126 | 7.45 to 7.57 | 0.70 | 0.03 | 0.888 | Cl 88% |
| 127 | 7.49 to 7.60 | 0.70 | 0.03 | 0.887 | Cl 86% |
| 128 | 7.52 to 7.62 | 0.67 | 0.03 | 0.886 | Cl 88% |
| 129 | 7.53 to 7.65 | 0.69 | 0.03 | 0.886 | Cl 87% |
| 130 | 7.56 to 7.68 | 0.70 | 0.03 | 0.885 | Cl 86% |
| 131 | 7.57 to 7.69 | 0.71 | 0.04 | 0.885 | Cl 85% |
| 132 | 7.61 to 7.73 | 0.70 | 0.04 | 0.884 | Cl 84% |
| 133 | 7.63 to 7.75 | 0.70 | 0.03 | 0.883 | Cl 86% |
| 134 | 7.64 to 7.77 | 0.70 | 0.03 | 0.883 | Cl 88% |
| 135 | 7.66 to 7.79 | 0.69 | 0.03 | 0.882 | Cl 88% |
| 136 | 7.67 to 7.83 | 0.72 | 0.03 | 0.881 | Cl 86% |
| 137 | 7.72 to 7.86 | 0.70 | 0.04 | 0.880 | Cl 85% |
| 138 | 7.75 to 7.88 | 0.70 | 0.04 | 0.879 | Cl 86% |
| 139 | 7.80 to 7.89 | 0.65 | 0.07 | 0.879 | Cl 85% |
| 140 | 7.83 to 7.91 | 0.65 | 0.07 | 0.878 | Cl 85% |
| 141 | 7.85 to 7.94 | 0.69 | 0.04 | 0.877 | Cl 82% |
| 142 | 7.91 to 7.96 | 0.62 | 0.07 | 0.876 | Cl 84% |
| 143 | 7.94 to 7.99 | 0.67 | 0.05 | 0.875 | Cl 79% |
| 144 | 7.96 to 8.03 | 0.65 | 0.05 | 0.874 | Cl 81% |
| 145 | 8.00 to 8.06 | 0.62 | 0.05 | 0.873 | Cl 82% |
| 146 | 8.03 to 8.12 | 0.66 | 0.04 | 0.872 | Cl 75% |
| 147 | 8.08 to 8.16 | 0.68 | 0.03 | 0.870 | Cl 69% |
| 148 | 8.14 to 8.21 | 0.65 | 0.03 | 0.869 | Cl 74% |
| 149 | 8.16 to 8.26 | 0.67 | 0.03 | 0.868 | Cl 68% |
| 150 | 8.19 to 8.33 | 0.67 | 0.03 | 0.867 | Cl 67% |
| 151 | 8.23 to 8.40 | 0.69 | 0.03 | 0.865 | Cl 63% |
| 152 | 8.27 to 8.45 | 0.68 | 0.03 | 0.864 | Cl 62% |
| 153 | 8.31 to 8.48 | 0.67 | 0.03 | 0.863 | Cl 61% |
| 154 | 8.32 to 8.51 | 0.65 | 0.04 | 0.861 | Cl 61% |
| 155 | 8.40 to 8.61 | 0.67 | 0.03 | 0.860 | Cl 60% |
| 156 | 8.47 to 8.66 | 0.66 | 0.03 | 0.858 | Cl 59% |
| 157 | 8.53 to 8.74 | 0.62 | 0.03 | 0.855 | Cl 56% |
| 158 | 8.59 to 8.80 | 0.59 | 0.05 | 0.854 | Cl 55% |
| 159 | 8.62 to 8.90 | 0.60 | 0.03 | 0.851 | Cl 53% |
| 160 | 9.29 to 9.36 | 0.43 | 0.02 | 0.833 | Cl 55% |
| 161 | 9.33 to 9.40 | 0.33 | 0.01 | 0.832 | Cl 54% |
| 162 | 9.49 to 9.57 | 0.24 | 0.02 | 0.827 | Cl 52% |

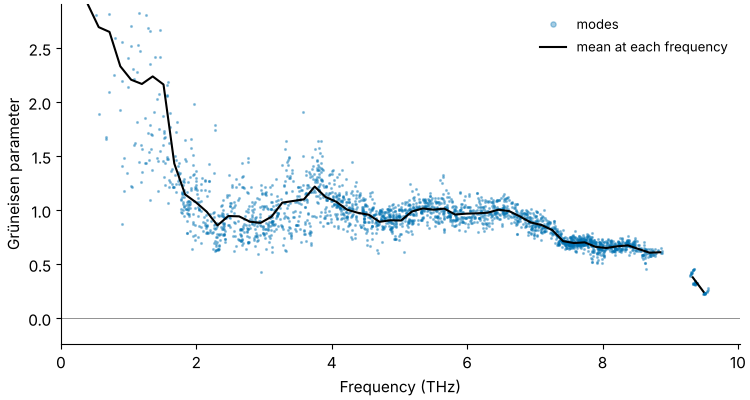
The volume Grüneisen parameters of 2,500 modes of ordering F3-279 picked at random from the mesh, of which 19 lie outside the plot. A positive one softens as the crystal swells. Modes with a negative one hold 0.0% of the heat capacity at 300 K.

#### Expansion to first order

Warming at a fixed cell builds up a thermal pressure, positive in compression, whose slope with temperature is Σ c·γᵢ/V over the modes, where c is a mode's heat capacity. Letting the cell yield turns that into α = S·Σ c·γ/V. At 300 K, Cv = 2.7998 k per atom and V = 21.009 Å³ per atom, so Cv/V = 1.8399 MPa/K.

| Direction | γ, weighted by heat capacity | Thermal pressure's slope (MPa/K) | α (10⁻⁶/K) |
| --- | --- | --- | --- |
| xx | 1.093 | 2.011 | 11.80 |
| yy | 1.219 | 2.244 | 24.07 |
| zz | 0.600 | 1.104 | 30.88 |
| yz | −0.009 | −0.016 | −9.32 |
| xz | −0.003 | −0.006 | −0.12 |
| xy | −0.019 | −0.035 | −0.60 |

The first three add up to a volume coefficient of 66.8×10⁻⁶/K, and the shears are engineering strains. The tensor's principal values are 11.8, 21.7, 33.2×10⁻⁶/K. Zero-point motion alone swells the static cell by 0.72% in volume. The heat capacity at constant pressure adds T·V·α·C·α, which is 0.0511 k per atom at 300 K.

| T (K) | γ = αBV/Cv | α along a (10⁻⁶/K) | along b | along c | α volume | Volume over the static one (%) | Cp (J/(K mol of atoms)) |
| --- | --- | --- | --- | --- | --- | --- | --- |
| 30 | 1.607 | −0.13 | 2.71 | 10.17 | 16.17 | 0.734 | 2.674 |
| 40 | 1.322 | 0.25 | 4.86 | 12.57 | 22.38 | 0.754 | 4.498 |
| 50 | 1.158 | 0.95 | 7.06 | 14.43 | 28.17 | 0.779 | 6.471 |
| 75 | 0.957 | 3.35 | 11.75 | 18.01 | 40.38 | 0.865 | 11.239 |
| 100 | 0.872 | 5.69 | 14.89 | 20.55 | 48.97 | 0.978 | 14.981 |
| 125 | 0.829 | 7.49 | 16.89 | 22.31 | 54.71 | 1.108 | 17.630 |
| 150 | 0.805 | 8.79 | 18.20 | 23.51 | 58.55 | 1.250 | 19.471 |
| 200 | 0.780 | 10.40 | 19.68 | 24.96 | 63.03 | 1.555 | 21.711 |
| 250 | 0.768 | 11.28 | 20.45 | 25.73 | 65.39 | 1.877 | 22.947 |
| 300 | 0.761 | 11.80 | 20.89 | 26.18 | 66.75 | 2.207 | 23.704 |
| 350 | 0.757 | 12.13 | 21.16 | 26.47 | 67.61 | 2.543 | 24.210 |
| 400 | 0.755 | 12.35 | 21.34 | 26.66 | 68.17 | 2.883 | 24.575 |
| 450 | 0.753 | 12.50 | 21.47 | 26.79 | 68.57 | 3.225 | 24.854 |
| 500 | 0.752 | 12.61 | 21.56 | 26.89 | 68.85 | 3.568 | 25.077 |
| 600 | 0.750 | 12.76 | 21.68 | 27.02 | 69.23 | 4.259 | 25.427 |
| 700 | 0.749 | 12.85 | 21.75 | 27.09 | 69.46 | 4.952 | 25.702 |
| 800 | 0.748 | 12.91 | 21.80 | 27.14 | 69.61 | 5.648 | 25.937 |

Under 30 K the mesh is too coarse for the few modes that count. By 900 K the strain from warming has passed 1.7% in the mean or 3% in one direction, and a theory of first order gives no value.

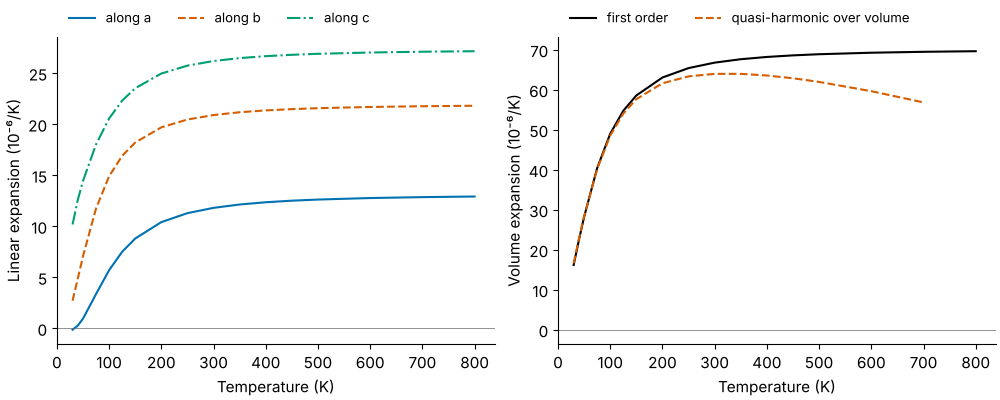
The coefficients of thermal expansion of ordering F3-279, along the conventional cell's axes to first order (left) and of its volume (right). The first-order curves end before the strain from warming passes 1.7% in the mean or 3% in one direction. The quasi-harmonic curve ends where its least free energy leaves the volumes in the fit, or at 1,000 K.

#### The quasi-harmonic approximation over volume

At each of these volumes the cell's shape and the atoms were relaxed in the static potential, and the phonons were calculated again. Energies are in meV per atom, the static one being measured from the static minimum.

| Change (%) | Volume (Å³/atom) | Static energy | Static pressure (GPa) | Lowest mode (THz) | Mean (THz) | Phonons' free energy at 0 K | 300 K | 600 K | 900 K | In the fit |
| --- | --- | --- | --- | --- | --- | --- | --- | --- | --- | --- |
| −3.5 | 20.274 | 1.96 | 0.917 | 0.15 | 5.458 | 33.86 | −16.34 | −144.45 | −312.21 | yes |
| −2.0 | 20.589 | 0.60 | 0.478 | 0.14 | 5.398 | 33.48 | −17.40 | −146.48 | −315.23 | yes |
| −1.0 | 20.799 | 0.14 | 0.224 | 0.13 | 5.362 | 33.26 | −18.06 | −147.75 | −317.13 | yes |
| 0.0 | 21.009 | 0.00 | 0.000 | 0.12 | 5.328 | 33.05 | −18.69 | −148.97 | −318.93 | yes |
| 1.0 | 21.219 | 0.13 | −0.196 | 0.11 | 5.298 | 32.87 | −19.27 | −150.10 | −320.62 | yes |
| 2.0 | 21.429 | 0.50 | −0.366 | 0.10 | 5.271 | 32.70 | −19.83 | −151.17 | −322.22 | yes |
| 3.5 | 21.744 | 1.43 | −0.573 | 0.09 | 5.235 | 32.48 | −20.57 | −152.61 | −324.36 | yes |
| 5.0 | 22.060 | 2.72 | −0.730 | 0.07 | 5.207 | 32.30 | −21.19 | −153.80 | −326.12 | yes |
| 7.0 | 22.480 | 4.84 | −0.873 | 0.15i | 5.179 | 32.12 | −21.86 | −155.09 | −328.04 | no |
| 9.5 | 23.005 | 7.87 | −0.963 | 0.26i | 5.156 | 31.99 | −22.46 | −156.24 | −329.74 | no |

Modes that are imaginary or under 0.1 THz are left out of the sums, and take their entropy with them. So the fit uses the longest run of volumes round the static one in which a real lowest mode keeps a third of its frequency, the share that is left out changes by under 0.05%, the cell relaxed, and the results lie on smooth curves.

The static energy is fitted by a third-order Birch–Murnaghan curve, which gives the calculated pressures within 0.01 GPa, and the phonons' free energy by a parabola, which misses it at 300 K by at most 0.016 meV per atom. Their sum F is least at the equilibrium volume. There B = V·∂²F/∂V², α = (∂s/∂V)/B with s the entropy, and Cp = Cv + T·V·B·α².

| T (K) | Volume (Å³/atom) | B (GPa) | α volume (10⁻⁶/K) | The same to first order | Cp (J/(K mol of atoms)) |
| --- | --- | --- | --- | --- | --- |
| 0 | 21.1559 | 20.5 | 0.0 | 0.0 | 0.000 |
| 50 | 21.1698 | 20.3 | 28.3 | 28.2 | 6.525 |
| 75 | 21.1881 | 20.1 | 40.2 | 40.4 | 11.301 |
| 100 | 21.2117 | 20.0 | 48.5 | 49.0 | 15.037 |
| 125 | 21.2390 | 19.8 | 54.0 | 54.7 | 17.670 |
| 150 | 21.2689 | 19.6 | 57.6 | 58.5 | 19.494 |
| 200 | 21.3327 | 19.3 | 61.6 | 63.0 | 21.696 |
| 250 | 21.3993 | 19.0 | 63.3 | 65.4 | 22.892 |
| 300 | 21.4676 | 18.7 | 63.9 | 66.8 | 23.607 |
| 350 | 21.5363 | 18.4 | 63.9 | 67.6 | 24.069 |
| 400 | 21.6051 | 18.2 | 63.5 | 68.2 | 24.387 |
| 450 | 21.6738 | 18.0 | 62.8 | 68.6 | 24.615 |
| 500 | 21.7412 | 17.8 | 61.9 | 68.9 | 24.784 |
| 600 | 21.8738 | 17.5 | 59.6 | 69.2 | 25.013 |
| 700 | 22.0020 | 17.4 | 56.8 | 69.5 | 25.152 |

By 800 K the least free energy has left the volumes in the fit, and no value is given.

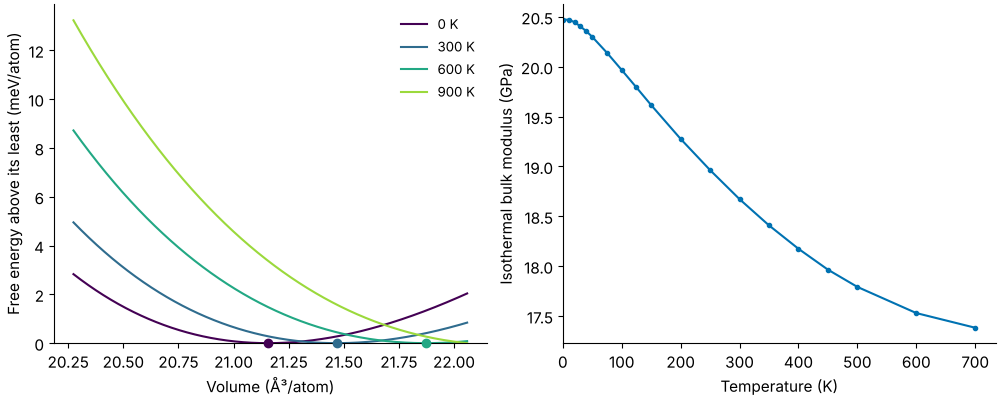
The fitted quasi-harmonic free energy of ordering F3-279 against volume, each curve measured from its own lowest value, with a dot on each minimum that lies inside the range (left). The bulk modulus is the curvature at the minimum (right).

#### Error bars

The first-order calculation was repeated with a supercell of 162 atoms, a mesh of 6×6×4 and strains of ±1.0%. Its lowest mode is 0.18 THz. At 300 K the two runs give the following.

| Run | α along a (10⁻⁶/K) | along b | along c | α volume | γ = αBV/Cv | Static B (GPa) | Cp (J/(K mol of atoms)) | Entropy (J/(K mol of atoms)) |
| --- | --- | --- | --- | --- | --- | --- | --- | --- |
| Main | 11.80 | 20.89 | 26.18 | 66.75 | 0.76 | 20.99 | 23.70 | 32.69 |
| Repeated | 11.68 | 21.03 | 26.90 | 67.35 | 0.77 | 21.03 | 23.71 | 32.71 |

The fit over volume was repeated without an outer volume.

| Fit | B (GPa) | α volume (10⁻⁶/K) |
| --- | --- | --- |
| All volumes | 18.67 | 63.95 |
| Without the smallest | 18.83 | 63.36 |
| Without the largest | 18.39 | 66.07 |

| Value | Source | Arithmetic | Change |
| --- | --- | --- | --- |
| Volume expansion, first order (10⁻⁶/K) | supercell, mesh and strain | 67.35 − 66.75 | 0.60 |
| Volume expansion, first order (10⁻⁶/K) | the two theories | 63.95 − 66.75 | −2.80 |
| Volume expansion, quasi-harmonic over volume (10⁻⁶/K) | the two theories | 66.75 − 63.95 | 2.80 |
| Volume expansion, quasi-harmonic over volume (10⁻⁶/K) | the fit's range | 66.07 − 63.95 | 2.12 |
| Grüneisen parameter, αBV/Cv | supercell, mesh and strain | 0.77 − 0.76 | 0.01 |
| Grüneisen parameter, αBV/Cv | the two theories | −2.80 × 0.0114, which is BV/Cv in 10⁶ K | −0.03 |
| Cp (J/(K mol of atoms)) | supercell, mesh and strain | 23.71 − 23.70 | 0.01 |
| Cp (J/(K mol of atoms)) | the expansion's bar | 2 × 2.86/66.75 × 0.43, which is Cp − Cv | 0.04 |
| Vibrational entropy (J/(K mol of atoms)) | supercell, mesh and strain | 32.71 − 32.69 | 0.02 |
| Static bulk modulus (GPa) | supercell, mesh and strain | 21.03 − 20.99 | 0.04 |
| Bulk modulus, quasi-harmonic over volume (GPa) | the fit's range | 18.39 − 18.67 | −0.28 |

A value's bar is the root of the sum of the squares of its changes, and at least one in the last place that is printed.

### Ordering S1180

The ordering (P1, 54 atoms) was taken from DFT and relaxed again in the learned potential, since phonons need a structure at rest in the forces that are used. Its volume went from 20.899 to 20.989 Å³ per atom, a change of 0.4%, and the furthest that an atom moved within the cell was 0.026 Å. The conventional cell is then a = 10.485, b = 10.733 and c = 12.638 Å, with α = 97.4°, β = 106.1° and γ = 119.2°.

The force constants come from moving each of the 54 atoms of the primitive cell by ±0.02 Å along three axes, in a supercell of 324 atoms whose shortest repeat is 19.6 Å. On a mesh of 8×8×6 wave vectors, which avoids Γ, the frequencies reach 9.32 THz and average 5.34 THz. The lowest is 0.13 THz, so none is imaginary.

The mesh's modes are spread as follows, per atom of the crystal. Each mode is divided among the elements by their shares of its kinetic energy.

| Frequency (THz) | All | Cl | Mn | Ni | Cu | Zn |
| --- | --- | --- | --- | --- | --- | --- |
| 0.00 to 0.31 | 0.0011 | 0.0006 | 0.0001 | 0.0001 | 0.0001 | 0.0002 |
| 0.31 to 0.62 | 0.0071 | 0.0038 | 0.0007 | 0.0007 | 0.0008 | 0.0012 |
| 0.62 to 0.93 | 0.0167 | 0.0087 | 0.0017 | 0.0015 | 0.0019 | 0.0029 |
| 0.93 to 1.24 | 0.0317 | 0.0161 | 0.0033 | 0.0027 | 0.0036 | 0.0060 |
| 1.24 to 1.55 | 0.0639 | 0.0307 | 0.0072 | 0.0047 | 0.0070 | 0.0142 |
| 1.55 to 1.86 | 0.0828 | 0.0328 | 0.0097 | 0.0040 | 0.0085 | 0.0277 |
| 1.86 to 2.18 | 0.1075 | 0.0334 | 0.0212 | 0.0041 | 0.0124 | 0.0365 |
| 2.18 to 2.49 | 0.0852 | 0.0270 | 0.0088 | 0.0055 | 0.0254 | 0.0183 |
| 2.49 to 2.80 | 0.0943 | 0.0335 | 0.0085 | 0.0176 | 0.0180 | 0.0167 |
| 2.80 to 3.11 | 0.1143 | 0.0380 | 0.0111 | 0.0187 | 0.0181 | 0.0283 |
| 3.11 to 3.42 | 0.0816 | 0.0306 | 0.0105 | 0.0095 | 0.0117 | 0.0193 |
| 3.42 to 3.73 | 0.0922 | 0.0412 | 0.0111 | 0.0085 | 0.0108 | 0.0207 |
| 3.73 to 4.04 | 0.1438 | 0.0966 | 0.0142 | 0.0061 | 0.0069 | 0.0200 |
| 4.04 to 4.35 | 0.1400 | 0.0943 | 0.0113 | 0.0086 | 0.0058 | 0.0201 |
| 4.35 to 4.66 | 0.1087 | 0.0770 | 0.0077 | 0.0050 | 0.0065 | 0.0126 |
| 4.66 to 4.97 | 0.1481 | 0.1189 | 0.0052 | 0.0090 | 0.0074 | 0.0076 |
| 4.97 to 5.28 | 0.1276 | 0.1087 | 0.0039 | 0.0053 | 0.0040 | 0.0057 |
| 5.28 to 5.59 | 0.1487 | 0.1300 | 0.0035 | 0.0052 | 0.0026 | 0.0074 |
| 5.59 to 5.90 | 0.1302 | 0.1096 | 0.0043 | 0.0070 | 0.0023 | 0.0070 |
| 5.90 to 6.22 | 0.1128 | 0.0903 | 0.0052 | 0.0084 | 0.0018 | 0.0071 |
| 6.22 to 6.53 | 0.1051 | 0.0813 | 0.0061 | 0.0099 | 0.0010 | 0.0068 |
| 6.53 to 6.84 | 0.0926 | 0.0704 | 0.0079 | 0.0076 | 0.0010 | 0.0058 |
| 6.84 to 7.15 | 0.0893 | 0.0669 | 0.0062 | 0.0071 | 0.0014 | 0.0076 |
| 7.15 to 7.46 | 0.1568 | 0.1256 | 0.0099 | 0.0116 | 0.0029 | 0.0068 |
| 7.46 to 7.77 | 0.2322 | 0.2062 | 0.0075 | 0.0103 | 0.0030 | 0.0051 |
| 7.77 to 8.08 | 0.1748 | 0.1411 | 0.0088 | 0.0149 | 0.0028 | 0.0073 |
| 8.08 to 8.39 | 0.1243 | 0.0791 | 0.0144 | 0.0163 | 0.0061 | 0.0085 |
| 8.39 to 8.70 | 0.0603 | 0.0353 | 0.0066 | 0.0069 | 0.0086 | 0.0030 |
| 8.70 to 9.01 | 0.0705 | 0.0406 | 0.0035 | 0.0037 | 0.0206 | 0.0021 |
| 9.01 to 9.32 | 0.0557 | 0.0317 | 0.0024 | 0.0019 | 0.0191 | 0.0007 |

#### Heat capacity and entropy

With x = hν/kT, a mode adds k·x²eˣ/(eˣ − 1)² to the heat capacity, k[x/(eˣ − 1) − ln(1 − e⁻ˣ)] to the entropy, and hν/2 + kT ln(1 − e⁻ˣ) to the free energy. These are averaged over the mesh, and given per atom. The mean square frequency is 33.34 THz², which corresponds to a Debye temperature of (h/k)·√(5⟨ν²⟩/3) = 358 K.

| T (K) | Free energy (meV) | Energy (meV) | Entropy (k) | Cv (k) | Cv (J/(g K)) |
| --- | --- | --- | --- | --- | --- |
| 0 | 33.10 | 33.10 | 0.0000 | 0.0000 | 0.0000 |
| 30 | 32.99 | 33.36 | 0.1405 | 0.3187 | 0.0602 |
| 40 | 32.82 | 33.72 | 0.2616 | 0.5376 | 0.1015 |
| 50 | 32.53 | 34.29 | 0.4068 | 0.7743 | 0.1462 |
| 75 | 31.21 | 36.59 | 0.8315 | 1.3451 | 0.2541 |
| 100 | 28.93 | 39.99 | 1.2830 | 1.7912 | 0.3383 |
| 125 | 25.70 | 44.21 | 1.7186 | 2.1050 | 0.3976 |
| 150 | 21.55 | 48.99 | 2.1227 | 2.3214 | 0.4384 |
| 200 | 10.84 | 59.61 | 2.8301 | 2.5804 | 0.4874 |
| 250 | −2.67 | 71.06 | 3.4223 | 2.7186 | 0.5135 |
| 300 | −18.53 | 82.96 | 3.9257 | 2.7994 | 0.5287 |
| 350 | −36.40 | 95.14 | 4.3613 | 2.8503 | 0.5383 |
| 400 | −56.04 | 107.50 | 4.7443 | 2.8841 | 0.5447 |
| 450 | −77.23 | 119.98 | 5.0854 | 2.9078 | 0.5492 |
| 500 | −99.81 | 132.54 | 5.3927 | 2.9249 | 0.5524 |
| 600 | −148.65 | 157.86 | 5.9282 | 2.9475 | 0.5567 |
| 700 | −201.75 | 183.32 | 6.3836 | 2.9613 | 0.5593 |
| 800 | −258.50 | 208.88 | 6.7797 | 2.9703 | 0.5610 |
| 900 | −318.46 | 234.50 | 7.1299 | 2.9765 | 0.5622 |
| 1000 | −381.28 | 260.17 | 7.4437 | 2.9809 | 0.5630 |

#### Stiffness

The cell was strained by ±0.6% in each of the six Voigt directions, with shears as engineering strains, and its atoms were relaxed each time. x, y and z are the Cartesian axes in which the conventional cell's unit vectors are a = (1.000, 0.000, 0.000), b = (−0.487, 0.873, 0.001), c = (−0.277, −0.302, 0.912). Stresses are in GPa, and positive in tension.

| Strain | xx | yy | zz | yz | xz | xy | Energy (meV/atom) | Largest shift (Å) |
| --- | --- | --- | --- | --- | --- | --- | --- | --- |
| +xx | 0.557 | 0.152 | 0.053 | 0.000 | 0.000 | 0.000 | 0.223 | 0.010 |
| −xx | −0.579 | −0.154 | −0.055 | 0.000 | 0.000 | 0.000 | 0.229 | 0.010 |
| +yy | 0.150 | 0.417 | 0.050 | −0.004 | 0.000 | −0.001 | 0.165 | 0.010 |
| −yy | −0.156 | −0.437 | −0.053 | 0.004 | 0.000 | 0.001 | 0.173 | 0.009 |
| +zz | 0.051 | 0.048 | 0.149 | −0.002 | 0.000 | −0.001 | 0.062 | 0.009 |
| −zz | −0.058 | −0.055 | −0.166 | 0.003 | 0.000 | 0.001 | 0.067 | 0.009 |
| +yz | −0.001 | −0.004 | −0.004 | 0.034 | 0.000 | 0.000 | 0.016 | 0.009 |
| −yz | −0.001 | 0.004 | 0.000 | −0.034 | 0.000 | 0.000 | 0.016 | 0.008 |
| +xz | 0.000 | −0.001 | −0.002 | 0.000 | 0.033 | 0.001 | 0.015 | 0.008 |
| −xz | 0.000 | 0.000 | −0.002 | 0.000 | −0.032 | −0.001 | 0.015 | 0.008 |
| +xy | −0.001 | −0.003 | −0.001 | 0.000 | 0.001 | 0.155 | 0.061 | 0.008 |
| −xy | 0.000 | −0.001 | 0.001 | 0.000 | −0.001 | −0.155 | 0.061 | 0.008 |

Each column of the stiffness is the difference between two such stresses over 0.012. So C₁₁ = (0.557 − (−0.579))/0.012 = 94.6 GPa. Making the matrix symmetric and giving it the relaxed structure's symmetry changes no entry by more than 0.1 GPa.

| C (GPa) | xx | yy | zz | yz | xz | xy |
| --- | --- | --- | --- | --- | --- | --- |
| xx | 94.6 | 25.5 | 9.0 | 0.0 | 0.0 | −0.1 |
| yy | 25.5 | 71.1 | 8.6 | −0.6 | 0.0 | −0.1 |
| zz | 9.0 | 8.6 | 26.3 | −0.4 | 0.0 | −0.1 |
| yz | 0.0 | −0.6 | −0.4 | 5.6 | −0.1 | −0.1 |
| xz | 0.0 | 0.0 | 0.0 | −0.1 | 5.4 | 0.1 |
| xy | −0.1 | −0.1 | −0.1 | −0.1 | 0.1 | 25.8 |

Its least eigenvalue is 5.4 GPa, so it resists every strain. Its inverse is the compliance S, and one over the sum of S's upper left nine entries is the static bulk modulus under even pressure, 21.3 GPa.

#### Grüneisen parameters

The force constants were calculated again in each of the twelve strained cells. A mode with eigenvector e and angular frequency ω then has γᵢ = −⟨e|∂D/∂εᵢ|e⟩/(2ω²) = −∂ln ω/∂εᵢ, where D is the dynamical matrix, and its volume parameter is the mean of γ along x, y and z. The optical modes at Γ are these. Modes within 0.005 THz share their mean. No separate long-range electric term is added to the phonons, so the splitting of longitudinal from transverse optical modes is missing at Γ and rough near it.

| Mode | THz | Mostly | γ xx | γ yy | γ zz | γ volume |
| --- | --- | --- | --- | --- | --- | --- |
| 4 | 0.70 | Cl 52% | 1.48 | 3.21 | 9.03 | 4.58 |
| 5 | 0.71 | Cl 51% | 3.46 | 1.93 | 9.10 | 4.83 |
| 6 | 1.56 | Cl 50% | 3.17 | 3.13 | 9.09 | 5.13 |
| 7 | 1.68 | Cl 36% | 0.33 | 1.11 | 2.13 | 1.19 |
| 8 | 1.76 | Zn 68% | 0.27 | 1.36 | 1.25 | 0.96 |
| 9 | 1.80 | Zn 56% | 0.32 | 1.43 | 1.27 | 1.01 |
| 10 | 1.82 | Zn 67% | 0.32 | 1.62 | 1.25 | 1.06 |
| 11 | 1.84 | Zn 33% | 0.58 | 1.62 | 1.63 | 1.28 |
| 12 | 1.85 | Zn 66% | 0.53 | 1.08 | 1.38 | 1.00 |
| 13 | 1.91 | Mn 59% | 0.50 | 0.91 | 1.34 | 0.92 |
| 14 | 2.02 | Zn 41% | 0.09 | 1.17 | 0.19 | 0.48 |
| 15 | 2.08 | Cl 35% | 0.33 | 0.67 | 1.12 | 0.70 |
| 16 | 2.10 | Cu 45% | 0.31 | 1.05 | 1.00 | 0.79 |
| 17 | 2.23 | Cu 54% | 0.35 | 1.41 | 0.91 | 0.89 |
| 18 | 2.32 | Cl 40% | −0.01 | 1.30 | 0.41 | 0.57 |
| 19 | 2.36 | Cl 38% | 0.65 | 1.38 | 0.55 | 0.86 |
| 20 | 2.39 | Cl 40% | 0.70 | 1.25 | 0.69 | 0.88 |
| 21 | 2.40 | Cl 40% | 0.75 | 1.32 | 1.00 | 1.02 |
| 22 | 2.41 | Cu 33% | 0.34 | 0.93 | 0.40 | 0.56 |
| 23 | 2.47 | Cl 38% | 0.58 | 1.30 | 0.79 | 0.89 |
| 24 | 2.48 | Cl 37% | 0.37 | 1.36 | 0.30 | 0.68 |
| 25 | 2.50 | Cl 36% | 0.64 | 1.17 | 0.69 | 0.84 |
| 26 | 2.56 | Cl 36% | 0.52 | 0.96 | 0.35 | 0.61 |
| 27 | 2.64 | Cu 42% | 1.30 | 1.13 | 0.43 | 0.95 |
| 28 | 2.70 | Cl 38% | 0.68 | 1.15 | 0.33 | 0.72 |
| 29 | 2.71 | Zn 39% | 0.68 | 1.15 | 0.33 | 0.72 |
| 30 | 2.78 | Cl 42% | 0.85 | 1.02 | 0.34 | 0.74 |
| 31 | 2.80 | Cl 42% | 0.92 | 0.85 | 0.28 | 0.68 |
| 32 | 2.84 | Cu 42% | 1.08 | 1.74 | 0.58 | 1.13 |
| 33 | 2.98 | Cu 39% | 0.81 | 1.31 | 0.33 | 0.82 |
| 34 | 3.07 | Cu 48% | 1.25 | 3.21 | 0.57 | 1.68 |
| 35 | 3.20 | Ni 44% | 0.30 | 1.25 | 0.07 | 0.54 |
| 36 | 3.43 | Cl 54% | 0.36 | 2.57 | 0.79 | 1.24 |
| 37 | 3.50 | Cl 53% | 0.98 | 2.19 | 0.61 | 1.26 |
| 38 | 3.55 | Cl 49% | 0.52 | 2.42 | 0.54 | 1.16 |
| 39 | 3.70 | Cl 60% | 0.97 | 2.64 | 0.51 | 1.37 |
| 40 | 3.75 | Cl 80% | 0.98 | 1.97 | 0.59 | 1.18 |
| 41 | 3.77 | Cl 77% | 0.93 | 2.45 | 0.80 | 1.39 |
| 42 | 3.82 | Cl 75% | 1.46 | 1.88 | 0.60 | 1.31 |
| 43 | 3.84 | Cl 65% | 0.48 | 1.34 | 0.53 | 0.78 |
| 44 | 3.87 | Cl 78% | 0.62 | 1.96 | 0.69 | 1.09 |
| 45 | 3.89 | Cl 69% | 1.08 | 3.02 | 0.50 | 1.53 |
| 46 | 3.90 | Cl 69% | 0.99 | 2.59 | 0.56 | 1.38 |
| 47 | 3.92 | Cl 71% | 1.19 | 2.31 | 0.67 | 1.39 |
| 48 | 3.93 | Cl 67% | 1.00 | 1.87 | 0.67 | 1.18 |
| 49 | 3.98 | Cl 71% | 0.87 | 1.80 | 0.68 | 1.12 |
| 50 | 3.99 | Cl 54% | 1.22 | 1.08 | 0.68 | 0.99 |
| 51 | 4.05 | Cl 50% | 0.89 | 1.94 | 0.57 | 1.13 |
| 52 | 4.13 | Cl 60% | 0.85 | 1.47 | 0.65 | 0.99 |
| 53 | 4.16 | Cl 53% | 1.38 | 1.07 | 0.55 | 1.00 |
| 54 | 4.18 | Cl 59% | 1.82 | 0.92 | 0.33 | 1.02 |
| 55 | 4.21 | Cl 52% | 1.01 | 1.00 | 0.43 | 0.81 |
| 56 | 4.21 | Cl 50% | 1.01 | 1.00 | 0.43 | 0.81 |
| 57 | 4.26 | Cl 53% | 0.87 | 1.14 | 0.41 | 0.80 |
| 58 | 4.26 | Cl 61% | 1.73 | 0.80 | 0.51 | 1.01 |
| 59 | 4.29 | Cl 61% | 1.31 | 1.01 | 0.54 | 0.95 |
| 60 | 4.30 | Cl 62% | 0.63 | 1.42 | 0.58 | 0.88 |
| 61 | 4.42 | Cl 56% | 0.63 | 0.58 | 0.41 | 0.54 |
| 62 | 4.48 | Cl 64% | 0.83 | 0.55 | 0.41 | 0.60 |
| 63 | 4.51 | Cl 63% | 0.86 | 0.62 | 0.34 | 0.60 |
| 64 | 4.54 | Cl 70% | 0.57 | 0.76 | 0.52 | 0.62 |
| 65 | 4.62 | Cl 83% | 0.87 | 0.37 | 0.50 | 0.58 |
| 66 | 4.67 | Cl 83% | 1.25 | 1.29 | 0.45 | 1.00 |
| 67 | 4.70 | Cl 79% | 1.37 | 0.94 | 0.25 | 0.85 |
| 68 | 4.75 | Cl 88% | 1.48 | 0.56 | 0.42 | 0.82 |
| 69 | 4.76 | Cl 69% | 0.76 | 0.81 | 0.38 | 0.65 |
| 70 | 4.82 | Cl 85% | 1.44 | 0.48 | 0.35 | 0.75 |
| 71 | 4.87 | Cl 77% | 0.70 | 1.12 | 0.34 | 0.72 |
| 72 | 4.90 | Cl 79% | 0.73 | 1.17 | 0.46 | 0.79 |
| 73 | 4.94 | Cl 89% | 1.27 | 1.16 | 0.60 | 1.01 |
| 74 | 4.99 | Cl 91% | 0.56 | 2.20 | 0.57 | 1.11 |
| 75 | 5.08 | Cl 83% | 0.85 | 1.74 | 0.28 | 0.96 |
| 76 | 5.17 | Cl 80% | 0.15 | 1.67 | 0.38 | 0.73 |
| 77 | 5.34 | Cl 82% | 0.60 | 2.70 | 0.28 | 1.19 |
| 78 | 5.36 | Cl 80% | 0.96 | 2.58 | 0.42 | 1.32 |
| 79 | 5.44 | Cl 86% | 0.72 | 2.61 | 0.45 | 1.26 |
| 80 | 5.47 | Cl 86% | 0.78 | 2.39 | 0.40 | 1.19 |
| 81 | 5.52 | Cl 85% | 0.64 | 2.69 | 0.41 | 1.25 |
| 82 | 5.54 | Cl 81% | −0.23 | 2.63 | 0.47 | 0.95 |
| 83 | 5.55 | Cl 81% | 0.22 | 2.84 | 0.50 | 1.19 |
| 84 | 5.63 | Cl 80% | 2.15 | 1.36 | 0.43 | 1.31 |
| 85 | 5.65 | Cl 80% | 0.55 | 2.68 | 0.47 | 1.23 |
| 86 | 5.70 | Cl 88% | 1.61 | 1.42 | 0.35 | 1.13 |
| 87 | 5.80 | Cl 85% | 1.89 | 0.92 | 0.34 | 1.05 |
| 88 | 5.83 | Cl 76% | 1.20 | 1.57 | 0.40 | 1.06 |
| 89 | 5.90 | Cl 83% | 1.50 | 1.29 | 0.44 | 1.07 |
| 90 | 5.92 | Cl 82% | 0.99 | 1.36 | 0.29 | 0.88 |
| 91 | 5.95 | Cl 73% | 1.44 | 1.31 | 0.32 | 1.02 |
| 92 | 5.99 | Cl 76% | 1.62 | 0.86 | 0.37 | 0.95 |
| 93 | 6.00 | Cl 65% | 1.71 | 0.68 | 0.39 | 0.93 |
| 94 | 6.04 | Cl 79% | 0.71 | 1.31 | 0.37 | 0.79 |
| 95 | 6.08 | Cl 79% | 1.60 | 1.24 | 0.36 | 1.07 |
| 96 | 6.10 | Cl 79% | 1.12 | 1.38 | 0.37 | 0.96 |
| 97 | 6.15 | Cl 79% | 1.53 | 1.30 | 0.36 | 1.06 |
| 98 | 6.17 | Cl 76% | 1.24 | 1.49 | 0.49 | 1.07 |
| 99 | 6.28 | Cl 80% | 1.29 | 1.05 | 0.21 | 0.85 |
| 100 | 6.32 | Cl 84% | 1.58 | 1.06 | 0.32 | 0.99 |
| 101 | 6.35 | Cl 78% | 0.96 | 1.41 | 0.32 | 0.90 |
| 102 | 6.38 | Cl 75% | 1.08 | 1.07 | 0.41 | 0.85 |
| 103 | 6.39 | Cl 81% | 1.19 | 0.86 | 0.40 | 0.82 |
| 104 | 6.44 | Cl 79% | 0.87 | 1.54 | 0.31 | 0.91 |
| 105 | 6.45 | Cl 83% | 1.09 | 1.16 | 0.34 | 0.86 |
| 106 | 6.49 | Cl 80% | 1.36 | 2.06 | 0.36 | 1.26 |
| 107 | 6.53 | Cl 79% | 1.72 | 1.62 | 0.33 | 1.22 |
| 108 | 6.56 | Cl 85% | 1.31 | 1.00 | 0.46 | 0.92 |
| 109 | 6.57 | Cl 80% | 1.10 | 1.34 | 0.32 | 0.92 |
| 110 | 6.60 | Cl 83% | 0.99 | 1.32 | 0.33 | 0.88 |
| 111 | 6.64 | Cl 84% | 1.38 | 0.78 | 0.41 | 0.85 |
| 112 | 6.72 | Cl 83% | 1.33 | 1.17 | 0.35 | 0.95 |
| 113 | 6.77 | Cl 72% | 2.00 | 0.84 | 0.40 | 1.08 |
| 114 | 6.83 | Cl 80% | 1.76 | 0.47 | 0.41 | 0.88 |
| 115 | 6.87 | Cl 74% | 2.43 | −0.07 | 0.38 | 0.91 |
| 116 | 6.91 | Cl 83% | 1.98 | 0.50 | 0.32 | 0.93 |
| 117 | 6.96 | Cl 65% | 1.53 | 1.20 | 0.33 | 1.02 |
| 118 | 7.07 | Cl 69% | 1.77 | 1.20 | 0.38 | 1.12 |
| 119 | 7.14 | Cl 61% | 2.13 | 0.81 | 0.35 | 1.10 |
| 120 | 7.21 | Cl 72% | 2.08 | 0.44 | 0.32 | 0.95 |
| 121 | 7.24 | Cl 92% | 1.28 | 0.57 | 0.28 | 0.71 |
| 122 | 7.26 | Cl 78% | 1.90 | 0.45 | 0.35 | 0.90 |
| 123 | 7.37 | Cl 94% | 1.23 | 0.54 | 0.29 | 0.69 |
| 124 | 7.42 | Cl 90% | 1.26 | 0.50 | 0.33 | 0.70 |
| 125 | 7.45 | Cl 98% | 1.13 | 0.72 | 0.28 | 0.71 |
| 126 | 7.47 | Cl 91% | 0.93 | 0.85 | 0.44 | 0.74 |
| 127 | 7.48 | Cl 89% | 1.05 | 0.73 | 0.39 | 0.72 |
| 128 | 7.53 | Cl 86% | 1.06 | 0.64 | 0.42 | 0.71 |
| 129 | 7.55 | Cl 84% | 1.25 | 0.46 | 0.43 | 0.71 |
| 130 | 7.56 | Cl 95% | 0.87 | 0.54 | 0.40 | 0.60 |
| 131 | 7.58 | Cl 92% | 0.96 | 0.60 | 0.48 | 0.68 |
| 132 | 7.60 | Cl 92% | 1.08 | 0.46 | 0.35 | 0.63 |
| 133 | 7.61 | Cl 93% | 1.06 | 0.42 | 0.35 | 0.61 |
| 134 | 7.67 | Cl 89% | 0.86 | 0.75 | 0.37 | 0.66 |
| 135 | 7.67 | Cl 95% | 0.90 | 0.62 | 0.46 | 0.66 |
| 136 | 7.70 | Cl 91% | 0.95 | 0.65 | 0.45 | 0.68 |
| 137 | 7.72 | Cl 87% | 1.22 | 0.37 | 0.45 | 0.68 |
| 138 | 7.76 | Cl 90% | 1.25 | 0.34 | 0.38 | 0.65 |
| 139 | 7.81 | Cl 91% | 1.07 | 0.46 | 0.41 | 0.65 |
| 140 | 7.88 | Cl 86% | 0.94 | 0.49 | 0.42 | 0.62 |
| 141 | 7.89 | Cl 80% | 1.30 | 0.28 | 0.40 | 0.66 |
| 142 | 7.92 | Cl 87% | 1.06 | 0.35 | 0.34 | 0.58 |
| 143 | 7.95 | Cl 92% | 0.97 | 0.35 | 0.36 | 0.56 |
| 144 | 7.99 | Cl 96% | 0.81 | 0.37 | 0.38 | 0.52 |
| 145 | 8.05 | Cl 79% | 1.12 | 0.42 | 0.31 | 0.61 |
| 146 | 8.18 | Cl 65% | 1.27 | 0.49 | 0.30 | 0.69 |
| 147 | 8.18 | Cl 59% | 1.23 | 0.51 | 0.30 | 0.68 |
| 148 | 8.23 | Cl 56% | 1.33 | 0.62 | 0.28 | 0.75 |
| 149 | 8.28 | Cl 66% | 1.46 | 0.28 | 0.41 | 0.72 |
| 150 | 8.32 | Cl 59% | 1.47 | 0.37 | 0.28 | 0.71 |
| 151 | 8.34 | Cl 62% | 1.62 | 0.15 | 0.15 | 0.64 |
| 152 | 8.46 | Cl 54% | 1.23 | 0.64 | 0.23 | 0.70 |
| 153 | 8.48 | Cl 50% | 1.37 | 0.55 | 0.03 | 0.65 |
| 154 | 8.52 | Cl 55% | 1.30 | 0.53 | 0.23 | 0.69 |
| 155 | 8.66 | Cl 66% | 1.41 | 0.14 | 0.25 | 0.60 |
| 156 | 8.75 | Cl 58% | 1.43 | 0.15 | 0.35 | 0.64 |
| 157 | 8.89 | Cl 56% | 1.38 | 0.11 | 0.27 | 0.59 |
| 158 | 8.96 | Cl 57% | 1.25 | 0.12 | 0.22 | 0.53 |
| 159 | 9.02 | Cl 56% | 1.15 | 0.09 | 0.23 | 0.49 |
| 160 | 9.06 | Cl 56% | 1.26 | 0.03 | 0.23 | 0.51 |
| 161 | 9.19 | Cl 62% | 0.98 | 0.01 | 0.16 | 0.38 |
| 162 | 9.33 | Cl 49% | 1.30 | 0.34 | 0.14 | 0.59 |

Over the whole mesh, with the branches numbered by frequency at each wave vector:

| Branch | Range (THz) | Mean γ | Its standard deviation | Heat capacity at 300 K (k) | Mostly |
| --- | --- | --- | --- | --- | --- |
| 1 | 0.13 to 1.18 | 2.65 | 1.07 | 0.999 | Cl 52% |
| 2 | 0.23 to 1.29 | 1.98 | 0.92 | 0.998 | Cl 51% |
| 3 | 0.34 to 1.46 | 2.31 | 0.76 | 0.997 | Cl 50% |
| 4 | 0.67 to 1.49 | 2.44 | 0.86 | 0.997 | Cl 50% |
| 5 | 0.70 to 1.54 | 2.36 | 0.92 | 0.996 | Cl 49% |
| 6 | 1.14 to 1.62 | 2.65 | 1.22 | 0.995 | Cl 48% |
| 7 | 1.40 to 1.68 | 1.83 | 0.67 | 0.995 | Cl 45% |
| 8 | 1.53 to 1.75 | 1.54 | 0.45 | 0.994 | Cl 42% |
| 9 | 1.59 to 1.83 | 1.30 | 0.24 | 0.994 | Cl 41% |
| 10 | 1.64 to 1.89 | 1.29 | 0.23 | 0.993 | Cl 40% |
| 11 | 1.69 to 1.93 | 1.16 | 0.22 | 0.993 | Zn 42% |
| 12 | 1.78 to 1.98 | 1.12 | 0.17 | 0.992 | Zn 41% |
| 13 | 1.89 to 2.03 | 0.95 | 0.17 | 0.992 | Zn 35% |
| 14 | 1.91 to 2.05 | 0.86 | 0.17 | 0.992 | Zn 34% |
| 15 | 1.95 to 2.10 | 0.74 | 0.18 | 0.991 | Zn 35% |
| 16 | 1.98 to 2.20 | 0.84 | 0.21 | 0.991 | Cl 30% |
| 17 | 2.03 to 2.29 | 1.00 | 0.26 | 0.990 | Cl 36% |
| 18 | 2.11 to 2.39 | 0.93 | 0.19 | 0.990 | Cl 32% |
| 19 | 2.16 to 2.43 | 0.95 | 0.22 | 0.989 | Cl 33% |
| 20 | 2.23 to 2.52 | 0.90 | 0.19 | 0.988 | Cu 33% |
| 21 | 2.33 to 2.61 | 0.86 | 0.24 | 0.988 | Cu 31% |
| 22 | 2.40 to 2.63 | 1.01 | 0.21 | 0.987 | Cu 36% |
| 23 | 2.44 to 2.73 | 1.05 | 0.25 | 0.986 | Cl 36% |
| 24 | 2.47 to 2.77 | 0.92 | 0.18 | 0.985 | Cl 37% |
| 25 | 2.50 to 2.80 | 0.82 | 0.13 | 0.985 | Cl 37% |
| 26 | 2.54 to 2.85 | 0.77 | 0.13 | 0.984 | Cl 35% |
| 27 | 2.65 to 2.92 | 0.81 | 0.13 | 0.983 | Cl 36% |
| 28 | 2.68 to 2.99 | 0.79 | 0.12 | 0.983 | Cl 34% |
| 29 | 2.70 to 3.02 | 0.81 | 0.17 | 0.982 | Cl 33% |
| 30 | 2.80 to 3.04 | 0.82 | 0.16 | 0.982 | Cl 32% |
| 31 | 2.81 to 3.07 | 0.76 | 0.18 | 0.981 | Cl 34% |
| 32 | 2.85 to 3.14 | 0.73 | 0.19 | 0.981 | Cl 33% |
| 33 | 2.98 to 3.18 | 0.73 | 0.27 | 0.980 | Cl 33% |
| 34 | 3.04 to 3.26 | 0.86 | 0.25 | 0.979 | Cl 36% |
| 35 | 3.13 to 3.38 | 0.80 | 0.15 | 0.978 | Cl 36% |
| 36 | 3.25 to 3.44 | 0.99 | 0.19 | 0.976 | Cl 43% |
| 37 | 3.32 to 3.50 | 1.00 | 0.22 | 0.976 | Cl 45% |
| 38 | 3.36 to 3.59 | 1.00 | 0.21 | 0.975 | Cl 43% |
| 39 | 3.38 to 3.70 | 1.07 | 0.27 | 0.974 | Cl 49% |
| 40 | 3.41 to 3.75 | 1.02 | 0.15 | 0.973 | Cl 48% |
| 41 | 3.43 to 3.78 | 0.99 | 0.22 | 0.972 | Cl 46% |
| 42 | 3.48 to 3.82 | 0.99 | 0.20 | 0.972 | Cl 46% |
| 43 | 3.58 to 3.85 | 0.95 | 0.22 | 0.971 | Cl 47% |
| 44 | 3.65 to 3.87 | 1.07 | 0.20 | 0.970 | Cl 58% |
| 45 | 3.74 to 3.90 | 1.20 | 0.26 | 0.969 | Cl 68% |
| 46 | 3.78 to 3.97 | 1.18 | 0.16 | 0.968 | Cl 69% |
| 47 | 3.81 to 3.99 | 1.20 | 0.15 | 0.968 | Cl 68% |
| 48 | 3.90 to 4.04 | 1.22 | 0.13 | 0.967 | Cl 69% |
| 49 | 3.93 to 4.07 | 1.19 | 0.13 | 0.967 | Cl 71% |
| 50 | 3.96 to 4.10 | 1.12 | 0.11 | 0.966 | Cl 71% |
| 51 | 3.99 to 4.17 | 1.16 | 0.13 | 0.965 | Cl 66% |
| 52 | 4.01 to 4.19 | 1.09 | 0.13 | 0.965 | Cl 65% |
| 53 | 4.04 to 4.23 | 1.14 | 0.13 | 0.964 | Cl 65% |
| 54 | 4.10 to 4.27 | 1.11 | 0.12 | 0.964 | Cl 70% |
| 55 | 4.15 to 4.31 | 1.12 | 0.09 | 0.963 | Cl 70% |
| 56 | 4.19 to 4.35 | 1.11 | 0.14 | 0.962 | Cl 69% |
| 57 | 4.23 to 4.37 | 1.05 | 0.09 | 0.961 | Cl 67% |
| 58 | 4.27 to 4.44 | 1.05 | 0.11 | 0.960 | Cl 70% |
| 59 | 4.30 to 4.51 | 0.93 | 0.16 | 0.959 | Cl 70% |
| 60 | 4.32 to 4.54 | 0.95 | 0.14 | 0.959 | Cl 70% |
| 61 | 4.39 to 4.60 | 0.86 | 0.13 | 0.958 | Cl 69% |
| 62 | 4.46 to 4.64 | 0.83 | 0.17 | 0.957 | Cl 68% |
| 63 | 4.51 to 4.67 | 0.83 | 0.19 | 0.956 | Cl 76% |
| 64 | 4.55 to 4.72 | 0.83 | 0.12 | 0.955 | Cl 76% |
| 65 | 4.61 to 4.75 | 0.90 | 0.11 | 0.954 | Cl 80% |
| 66 | 4.67 to 4.79 | 0.84 | 0.09 | 0.953 | Cl 75% |
| 67 | 4.71 to 4.82 | 0.85 | 0.08 | 0.953 | Cl 80% |
| 68 | 4.74 to 4.88 | 0.78 | 0.09 | 0.952 | Cl 78% |
| 69 | 4.76 to 4.93 | 0.84 | 0.10 | 0.951 | Cl 81% |
| 70 | 4.81 to 4.96 | 0.87 | 0.10 | 0.950 | Cl 84% |
| 71 | 4.88 to 5.00 | 0.91 | 0.14 | 0.949 | Cl 82% |
| 72 | 4.90 to 5.05 | 0.93 | 0.15 | 0.949 | Cl 84% |
| 73 | 4.92 to 5.10 | 0.95 | 0.14 | 0.948 | Cl 85% |
| 74 | 4.97 to 5.15 | 0.93 | 0.08 | 0.947 | Cl 84% |
| 75 | 5.06 to 5.17 | 0.90 | 0.16 | 0.946 | Cl 85% |
| 76 | 5.15 to 5.21 | 0.95 | 0.12 | 0.945 | Cl 85% |
| 77 | 5.17 to 5.36 | 1.05 | 0.13 | 0.944 | Cl 87% |
| 78 | 5.21 to 5.39 | 1.06 | 0.13 | 0.943 | Cl 87% |
| 79 | 5.23 to 5.43 | 1.08 | 0.14 | 0.942 | Cl 88% |
| 80 | 5.28 to 5.47 | 1.05 | 0.11 | 0.941 | Cl 88% |
| 81 | 5.32 to 5.51 | 1.06 | 0.13 | 0.940 | Cl 87% |
| 82 | 5.36 to 5.54 | 1.04 | 0.13 | 0.939 | Cl 86% |
| 83 | 5.38 to 5.57 | 1.04 | 0.10 | 0.939 | Cl 86% |
| 84 | 5.42 to 5.62 | 1.02 | 0.12 | 0.938 | Cl 86% |
| 85 | 5.45 to 5.63 | 1.06 | 0.12 | 0.937 | Cl 87% |
| 86 | 5.46 to 5.72 | 1.03 | 0.08 | 0.936 | Cl 87% |
| 87 | 5.50 to 5.79 | 1.04 | 0.09 | 0.935 | Cl 87% |
| 88 | 5.53 to 5.85 | 1.02 | 0.08 | 0.934 | Cl 86% |
| 89 | 5.59 to 5.90 | 1.02 | 0.09 | 0.933 | Cl 85% |
| 90 | 5.63 to 5.92 | 0.97 | 0.08 | 0.932 | Cl 84% |
| 91 | 5.65 to 5.96 | 1.00 | 0.06 | 0.932 | Cl 83% |
| 92 | 5.70 to 5.97 | 1.01 | 0.09 | 0.931 | Cl 84% |
| 93 | 5.73 to 6.04 | 1.00 | 0.09 | 0.929 | Cl 82% |
| 94 | 5.78 to 6.08 | 0.99 | 0.11 | 0.928 | Cl 82% |
| 95 | 5.82 to 6.10 | 0.98 | 0.08 | 0.927 | Cl 81% |
| 96 | 5.86 to 6.14 | 0.99 | 0.09 | 0.926 | Cl 81% |
| 97 | 5.89 to 6.21 | 0.88 | 0.11 | 0.925 | Cl 82% |
| 98 | 5.98 to 6.28 | 0.95 | 0.10 | 0.924 | Cl 80% |
| 99 | 6.00 to 6.33 | 1.01 | 0.11 | 0.923 | Cl 78% |
| 100 | 6.11 to 6.38 | 1.02 | 0.08 | 0.921 | Cl 78% |
| 101 | 6.13 to 6.44 | 0.99 | 0.10 | 0.920 | Cl 80% |
| 102 | 6.25 to 6.48 | 1.05 | 0.13 | 0.919 | Cl 77% |
| 103 | 6.29 to 6.54 | 1.02 | 0.10 | 0.917 | Cl 77% |
| 104 | 6.35 to 6.57 | 1.00 | 0.07 | 0.916 | Cl 75% |
| 105 | 6.37 to 6.62 | 0.98 | 0.08 | 0.915 | Cl 76% |
| 106 | 6.43 to 6.69 | 1.07 | 0.08 | 0.913 | Cl 76% |
| 107 | 6.49 to 6.74 | 1.06 | 0.05 | 0.912 | Cl 76% |
| 108 | 6.53 to 6.79 | 1.05 | 0.09 | 0.910 | Cl 77% |
| 109 | 6.56 to 6.87 | 0.93 | 0.09 | 0.908 | Cl 75% |
| 110 | 6.61 to 6.96 | 0.90 | 0.08 | 0.906 | Cl 77% |
| 111 | 6.66 to 7.07 | 0.86 | 0.08 | 0.905 | Cl 76% |
| 112 | 6.72 to 7.13 | 0.85 | 0.09 | 0.903 | Cl 77% |
| 113 | 6.79 to 7.21 | 0.92 | 0.06 | 0.901 | Cl 74% |
| 114 | 6.83 to 7.24 | 0.91 | 0.05 | 0.900 | Cl 74% |
| 115 | 6.88 to 7.26 | 0.90 | 0.04 | 0.899 | Cl 75% |
| 116 | 6.91 to 7.29 | 0.89 | 0.05 | 0.898 | Cl 77% |
| 117 | 6.98 to 7.32 | 0.88 | 0.07 | 0.897 | Cl 76% |
| 118 | 7.09 to 7.35 | 0.87 | 0.10 | 0.895 | Cl 77% |
| 119 | 7.16 to 7.39 | 0.82 | 0.10 | 0.894 | Cl 78% |
| 120 | 7.22 to 7.41 | 0.81 | 0.07 | 0.893 | Cl 80% |
| 121 | 7.24 to 7.45 | 0.78 | 0.09 | 0.892 | Cl 81% |
| 122 | 7.26 to 7.48 | 0.77 | 0.10 | 0.891 | Cl 82% |
| 123 | 7.35 to 7.50 | 0.72 | 0.05 | 0.890 | Cl 88% |
| 124 | 7.39 to 7.52 | 0.71 | 0.03 | 0.889 | Cl 89% |
| 125 | 7.42 to 7.55 | 0.70 | 0.04 | 0.889 | Cl 89% |
| 126 | 7.47 to 7.57 | 0.68 | 0.04 | 0.888 | Cl 90% |
| 127 | 7.48 to 7.59 | 0.71 | 0.04 | 0.887 | Cl 87% |
| 128 | 7.52 to 7.62 | 0.66 | 0.03 | 0.886 | Cl 86% |
| 129 | 7.54 to 7.65 | 0.66 | 0.03 | 0.886 | Cl 87% |
| 130 | 7.56 to 7.67 | 0.65 | 0.03 | 0.885 | Cl 89% |
| 131 | 7.57 to 7.70 | 0.67 | 0.03 | 0.885 | Cl 88% |
| 132 | 7.59 to 7.71 | 0.64 | 0.03 | 0.884 | Cl 90% |
| 133 | 7.62 to 7.75 | 0.66 | 0.03 | 0.883 | Cl 90% |
| 134 | 7.66 to 7.78 | 0.66 | 0.04 | 0.882 | Cl 90% |
| 135 | 7.67 to 7.80 | 0.69 | 0.02 | 0.882 | Cl 91% |
| 136 | 7.70 to 7.82 | 0.69 | 0.03 | 0.881 | Cl 89% |
| 137 | 7.72 to 7.83 | 0.68 | 0.03 | 0.880 | Cl 88% |
| 138 | 7.74 to 7.86 | 0.67 | 0.03 | 0.880 | Cl 87% |
| 139 | 7.78 to 7.89 | 0.68 | 0.03 | 0.879 | Cl 82% |
| 140 | 7.84 to 7.92 | 0.66 | 0.05 | 0.877 | Cl 79% |
| 141 | 7.88 to 7.95 | 0.61 | 0.06 | 0.876 | Cl 82% |
| 142 | 7.90 to 7.98 | 0.62 | 0.05 | 0.876 | Cl 81% |
| 143 | 7.93 to 8.02 | 0.62 | 0.05 | 0.875 | Cl 81% |
| 144 | 7.97 to 8.07 | 0.64 | 0.05 | 0.874 | Cl 79% |
| 145 | 8.01 to 8.09 | 0.67 | 0.05 | 0.872 | Cl 72% |
| 146 | 8.06 to 8.17 | 0.70 | 0.03 | 0.871 | Cl 67% |
| 147 | 8.09 to 8.19 | 0.70 | 0.05 | 0.870 | Cl 68% |
| 148 | 8.11 to 8.23 | 0.74 | 0.02 | 0.869 | Cl 64% |
| 149 | 8.18 to 8.27 | 0.74 | 0.02 | 0.868 | Cl 65% |
| 150 | 8.22 to 8.32 | 0.73 | 0.02 | 0.866 | Cl 62% |
| 151 | 8.25 to 8.38 | 0.68 | 0.05 | 0.865 | Cl 61% |
| 152 | 8.29 to 8.48 | 0.71 | 0.03 | 0.863 | Cl 58% |
| 153 | 8.33 to 8.50 | 0.68 | 0.03 | 0.861 | Cl 58% |
| 154 | 8.38 to 8.68 | 0.69 | 0.05 | 0.859 | Cl 57% |
| 155 | 8.59 to 8.74 | 0.63 | 0.03 | 0.854 | Cl 61% |
| 156 | 8.67 to 8.77 | 0.61 | 0.02 | 0.853 | Cl 60% |
| 157 | 8.74 to 8.88 | 0.57 | 0.02 | 0.850 | Cl 57% |
| 158 | 8.85 to 8.96 | 0.53 | 0.02 | 0.847 | Cl 58% |
| 159 | 8.90 to 9.05 | 0.50 | 0.01 | 0.845 | Cl 56% |
| 160 | 8.96 to 9.09 | 0.48 | 0.02 | 0.843 | Cl 56% |
| 161 | 9.02 to 9.19 | 0.44 | 0.03 | 0.840 | Cl 57% |
| 162 | 9.15 to 9.32 | 0.43 | 0.07 | 0.837 | Cl 58% |

#### Expansion to first order

Warming at a fixed cell builds up a thermal pressure, positive in compression, whose slope with temperature is Σ c·γᵢ/V over the modes, where c is a mode's heat capacity. Letting the cell yield turns that into α = S·Σ c·γ/V. At 300 K, Cv = 2.7994 k per atom and V = 20.989 Å³ per atom, so Cv/V = 1.8415 MPa/K.

| Direction | γ, weighted by heat capacity | Thermal pressure's slope (MPa/K) | α (10⁻⁶/K) |
| --- | --- | --- | --- |
| xx | 1.072 | 1.974 | 11.65 |
| yy | 1.191 | 2.193 | 22.87 |
| zz | 0.617 | 1.137 | 31.88 |
| yz | 0.010 | 0.019 | 8.20 |
| xz | −0.001 | −0.002 | −0.05 |
| xy | 0.001 | 0.002 | 0.36 |

The first three add up to a volume coefficient of 66.4×10⁻⁶/K, and the shears are engineering strains. The tensor's principal values are 11.6, 21.3, 33.5×10⁻⁶/K. Zero-point motion alone swells the static cell by 0.72% in volume. The heat capacity at constant pressure adds T·V·α·C·α, which is 0.0499 k per atom at 300 K.

| T (K) | γ = αBV/Cv | α along a (10⁻⁶/K) | along b | along c | α volume | Volume over the static one (%) | Cp (J/(K mol of atoms)) |
| --- | --- | --- | --- | --- | --- | --- | --- |
| 30 | 1.621 | −0.06 | 2.21 | 10.55 | 15.96 | 0.738 | 2.652 |
| 40 | 1.326 | 0.34 | 4.16 | 13.05 | 22.03 | 0.757 | 4.475 |
| 50 | 1.159 | 1.03 | 6.24 | 14.99 | 27.73 | 0.782 | 6.449 |
| 75 | 0.959 | 3.39 | 10.81 | 18.72 | 39.85 | 0.867 | 11.219 |
| 100 | 0.876 | 5.67 | 13.95 | 21.37 | 48.46 | 0.978 | 14.964 |
| 125 | 0.834 | 7.44 | 15.98 | 23.22 | 54.23 | 1.107 | 17.614 |
| 150 | 0.810 | 8.71 | 17.31 | 24.48 | 58.09 | 1.247 | 19.457 |
| 200 | 0.786 | 10.28 | 18.82 | 26.00 | 62.63 | 1.550 | 21.699 |
| 250 | 0.774 | 11.14 | 19.61 | 26.82 | 65.01 | 1.870 | 22.935 |
| 300 | 0.768 | 11.65 | 20.05 | 27.29 | 66.39 | 2.199 | 23.691 |
| 350 | 0.764 | 11.97 | 20.33 | 27.59 | 67.25 | 2.533 | 24.197 |
| 400 | 0.761 | 12.18 | 20.52 | 27.79 | 67.83 | 2.871 | 24.560 |
| 450 | 0.760 | 12.33 | 20.65 | 27.93 | 68.23 | 3.211 | 24.837 |
| 500 | 0.758 | 12.44 | 20.74 | 28.03 | 68.52 | 3.553 | 25.060 |
| 600 | 0.757 | 12.59 | 20.86 | 28.16 | 68.90 | 4.240 | 25.406 |
| 700 | 0.756 | 12.68 | 20.94 | 28.25 | 69.13 | 4.930 | 25.678 |
| 800 | 0.755 | 12.73 | 20.98 | 28.30 | 69.28 | 5.623 | 25.910 |

Under 30 K the mesh is too coarse for the few modes that count. By 900 K the strain from warming has passed 1.7% in the mean or 3% in one direction, and a theory of first order gives no value.

#### The quasi-harmonic approximation over volume

At each of these volumes the cell's shape and the atoms were relaxed in the static potential, and the phonons were calculated again. Energies are in meV per atom, the static one being measured from the static minimum.

| Change (%) | Volume (Å³/atom) | Static energy | Static pressure (GPa) | Lowest mode (THz) | Mean (THz) | Phonons' free energy at 0 K | 300 K | 600 K | 900 K | In the fit |
| --- | --- | --- | --- | --- | --- | --- | --- | --- | --- | --- |
| −3.5 | 20.254 | 1.99 | 0.930 | 0.17 | 5.465 | 33.91 | −16.19 | −144.15 | −311.76 | yes |
| −2.0 | 20.569 | 0.61 | 0.485 | 0.15 | 5.405 | 33.53 | −17.24 | −146.17 | −314.76 | yes |
| −1.0 | 20.779 | 0.15 | 0.227 | 0.14 | 5.369 | 33.31 | −17.90 | −147.44 | −316.66 | yes |
| 0.0 | 20.989 | 0.00 | 0.000 | 0.13 | 5.335 | 33.10 | −18.53 | −148.65 | −318.47 | yes |
| 1.0 | 21.199 | 0.13 | −0.199 | 0.12 | 5.304 | 32.91 | −19.12 | −149.80 | −320.18 | yes |
| 2.0 | 21.409 | 0.51 | −0.371 | 0.11 | 5.277 | 32.73 | −19.68 | −150.87 | −321.77 | yes |
| 3.5 | 21.723 | 1.45 | −0.580 | 0.09 | 5.241 | 32.51 | −20.42 | −152.31 | −323.91 | yes |
| 5.0 | 22.038 | 2.75 | −0.738 | 0.07 | 5.212 | 32.33 | −21.06 | −153.55 | −325.75 | yes |
| 7.0 | 22.458 | 4.89 | −0.881 | 0.14i | 5.184 | 32.16 | −21.70 | −154.77 | −327.56 | no |
| 9.5 | 22.983 | 7.95 | −0.972 | 0.27i | 5.161 | 32.02 | −22.27 | −155.85 | −329.14 | no |

Modes that are imaginary or under 0.1 THz are left out of the sums, and take their entropy with them. So the fit uses the longest run of volumes round the static one in which a real lowest mode keeps a third of its frequency, the share that is left out changes by under 0.05%, the cell relaxed, and the results lie on smooth curves.

The static energy is fitted by a third-order Birch–Murnaghan curve, which gives the calculated pressures within 0.01 GPa, and the phonons' free energy by a parabola, which misses it at 300 K by at most 0.011 meV per atom. Their sum F is least at the equilibrium volume. There B = V·∂²F/∂V², α = (∂s/∂V)/B with s the entropy, and Cp = Cv + T·V·B·α².

| T (K) | Volume (Å³/atom) | B (GPa) | α volume (10⁻⁶/K) | The same to first order | Cp (J/(K mol of atoms)) |
| --- | --- | --- | --- | --- | --- |
| 0 | 21.1359 | 20.7 | 0.0 | 0.0 | 0.000 |
| 50 | 21.1497 | 20.6 | 27.8 | 27.7 | 6.503 |
| 75 | 21.1676 | 20.4 | 39.6 | 39.9 | 11.282 |
| 100 | 21.1908 | 20.2 | 47.9 | 48.5 | 15.021 |
| 125 | 21.2180 | 20.0 | 53.5 | 54.2 | 17.658 |
| 150 | 21.2474 | 19.8 | 57.2 | 58.1 | 19.485 |
| 200 | 21.3108 | 19.5 | 61.4 | 62.6 | 21.691 |
| 250 | 21.3777 | 19.1 | 63.4 | 65.0 | 22.890 |
| 300 | 21.4459 | 18.8 | 64.3 | 66.4 | 23.609 |
| 350 | 21.5150 | 18.5 | 64.5 | 67.3 | 24.075 |
| 400 | 21.5846 | 18.2 | 64.4 | 67.8 | 24.396 |
| 450 | 21.6537 | 17.9 | 63.9 | 68.2 | 24.628 |
| 500 | 21.7229 | 17.7 | 63.3 | 68.5 | 24.802 |
| 600 | 21.8589 | 17.4 | 61.5 | 68.9 | 25.039 |
| 700 | 21.9914 | 17.1 | 59.2 | 69.1 | 25.187 |

By 800 K the least free energy has left the volumes in the fit, and no value is given.

#### Error bars

The first-order calculation was repeated with a supercell of 162 atoms, a mesh of 6×6×4 and strains of ±1.0%. Its lowest mode is 0.15 THz. At 300 K the two runs give the following.

| Run | α along a (10⁻⁶/K) | along b | along c | α volume | γ = αBV/Cv | Static B (GPa) | Cp (J/(K mol of atoms)) | Entropy (J/(K mol of atoms)) |
| --- | --- | --- | --- | --- | --- | --- | --- | --- |
| Main | 11.65 | 20.05 | 27.29 | 66.39 | 0.77 | 21.29 | 23.69 | 32.64 |
| Repeated | 11.76 | 20.05 | 28.22 | 66.98 | 0.78 | 21.33 | 23.70 | 32.66 |

The fit over volume was repeated without an outer volume.

| Fit | B (GPa) | α volume (10⁻⁶/K) |
| --- | --- | --- |
| All volumes | 18.78 | 64.26 |
| Without the smallest | 18.96 | 63.61 |
| Without the largest | 18.69 | 65.40 |

The potential was tested against r²SCAN+rVV10 (with 6 of the cell's spins up and 6 down, and U = 3.30 eV on Cu, 1.70 eV on Mn and 2.30 eV on Ni, from the calculation of U) in a cell of 54 atoms of ordering S1180, at rest and with every atom moved at random by about 0.06 Å along each axis, one way and then the opposite way. The part of the forces that changes sign is harmonic, and the part that keeps its sign is anharmonic.

| Part | DFT's rms force (eV/Å) | The potential's over DFT's, by least squares | Rms miss |
| --- | --- | --- | --- |
| Harmonic | 0.4189 | 1.01 | 3% |
| Anharmonic | 0.0905 | 1.02 | 5% |

Scaling each set of constants to match DFT gives a further row. The expansion goes as the cubic constants over the square of the harmonic ones, γ as their plain ratio, B as the harmonic ones, and the entropy as −1.5R times their logarithm.

| Value | Source | Arithmetic | Change |
| --- | --- | --- | --- |
| Volume expansion, first order (10⁻⁶/K) | supercell, mesh and strain | 66.98 − 66.39 | 0.59 |
| Volume expansion, first order (10⁻⁶/K) | the two theories | 64.26 − 66.39 | −2.13 |
| Volume expansion, first order (10⁻⁶/K) | the overall force ratio to DFT | 66.39 × (1.01²/1.02 − 1) | 0.01 |
| Volume expansion, quasi-harmonic over volume (10⁻⁶/K) | the two theories | 66.39 − 64.26 | 2.13 |
| Volume expansion, quasi-harmonic over volume (10⁻⁶/K) | the fit's range | 65.40 − 64.26 | 1.14 |
| Volume expansion, quasi-harmonic over volume (10⁻⁶/K) | the overall force ratio to DFT | 64.26 × (1.01²/1.02 − 1) | 0.01 |
| Grüneisen parameter, αBV/Cv | supercell, mesh and strain | 0.78 − 0.77 | 0.01 |
| Grüneisen parameter, αBV/Cv | the two theories | −2.13 × 0.0116, which is BV/Cv in 10⁶ K | −0.02 |
| Grüneisen parameter, αBV/Cv | the overall force ratio to DFT | 0.77 × (1.01/1.02 − 1) | −0.01 |
| Cp (J/(K mol of atoms)) | supercell, mesh and strain | 23.70 − 23.69 | 0.01 |
| Cp (J/(K mol of atoms)) | the expansion's bar | 2 × 2.21/66.39 × 0.42, which is Cp − Cv | 0.03 |
| Vibrational entropy (J/(K mol of atoms)) | supercell, mesh and strain | 32.66 − 32.64 | 0.02 |
| Vibrational entropy (J/(K mol of atoms)) | the overall force ratio to DFT | 1.5R × ln 1.01 | 0.12 |
| Static bulk modulus (GPa) | supercell, mesh and strain | 21.33 − 21.29 | 0.04 |
| Static bulk modulus (GPa) | the overall force ratio to DFT | 21.29 × (1/1.01 − 1) | −0.21 |
| Bulk modulus, quasi-harmonic over volume (GPa) | the fit's range | 18.96 − 18.78 | 0.18 |
| Bulk modulus, quasi-harmonic over volume (GPa) | the overall force ratio to DFT | 18.78 × (1/1.01 − 1) | −0.19 |

A value's bar is the root of the sum of the squares of its changes, and at least one in the last place that is printed.

### Ordering F3-898

The ordering (P1, 54 atoms) was taken from DFT and relaxed again in the learned potential, since phonons need a structure at rest in the forces that are used. Its volume went from 20.913 to 21.008 Å³ per atom, a change of 0.5%, and the furthest that an atom moved within the cell was 0.044 Å. The conventional cell is then a = 10.485, b = 10.739 and c = 12.645 Å, with α = 97.4°, β = 106.0° and γ = 119.2°.

The force constants come from moving each of the 54 atoms of the primitive cell by ±0.02 Å along three axes, in a supercell of 324 atoms whose shortest repeat is 19.6 Å. On a mesh of 8×8×6 wave vectors, which avoids Γ, the frequencies reach 9.34 THz and average 5.33 THz. The lowest is 0.13 THz, so none is imaginary.

The mesh's modes are spread as follows, per atom of the crystal. Each mode is divided among the elements by their shares of its kinetic energy.

| Frequency (THz) | All | Cl | Mn | Cu | Zn | Ni |
| --- | --- | --- | --- | --- | --- | --- |
| 0.00 to 0.31 | 0.0011 | 0.0006 | 0.0001 | 0.0001 | 0.0002 | 0.0001 |
| 0.31 to 0.62 | 0.0068 | 0.0036 | 0.0007 | 0.0007 | 0.0012 | 0.0006 |
| 0.62 to 0.93 | 0.0175 | 0.0091 | 0.0017 | 0.0019 | 0.0032 | 0.0016 |
| 0.93 to 1.25 | 0.0335 | 0.0169 | 0.0033 | 0.0036 | 0.0068 | 0.0029 |
| 1.25 to 1.56 | 0.0659 | 0.0312 | 0.0068 | 0.0066 | 0.0165 | 0.0048 |
| 1.56 to 1.87 | 0.0904 | 0.0347 | 0.0124 | 0.0072 | 0.0315 | 0.0046 |
| 1.87 to 2.18 | 0.0851 | 0.0278 | 0.0158 | 0.0105 | 0.0269 | 0.0040 |
| 2.18 to 2.49 | 0.1159 | 0.0346 | 0.0143 | 0.0322 | 0.0262 | 0.0087 |
| 2.49 to 2.80 | 0.0736 | 0.0267 | 0.0083 | 0.0141 | 0.0168 | 0.0078 |
| 2.80 to 3.11 | 0.1233 | 0.0429 | 0.0109 | 0.0193 | 0.0278 | 0.0224 |
| 3.11 to 3.42 | 0.0761 | 0.0287 | 0.0097 | 0.0114 | 0.0178 | 0.0085 |
| 3.42 to 3.74 | 0.0951 | 0.0468 | 0.0110 | 0.0112 | 0.0179 | 0.0082 |
| 3.74 to 4.05 | 0.1306 | 0.0834 | 0.0148 | 0.0065 | 0.0191 | 0.0069 |
| 4.05 to 4.36 | 0.1447 | 0.1021 | 0.0093 | 0.0073 | 0.0172 | 0.0088 |
| 4.36 to 4.67 | 0.1420 | 0.1037 | 0.0065 | 0.0070 | 0.0133 | 0.0115 |
| 4.67 to 4.98 | 0.1335 | 0.1033 | 0.0054 | 0.0052 | 0.0086 | 0.0110 |
| 4.98 to 5.29 | 0.1251 | 0.1072 | 0.0031 | 0.0031 | 0.0060 | 0.0057 |
| 5.29 to 5.60 | 0.1455 | 0.1256 | 0.0035 | 0.0025 | 0.0077 | 0.0061 |
| 5.60 to 5.91 | 0.1217 | 0.1022 | 0.0038 | 0.0023 | 0.0066 | 0.0068 |
| 5.91 to 6.23 | 0.1201 | 0.0960 | 0.0057 | 0.0027 | 0.0074 | 0.0083 |
| 6.23 to 6.54 | 0.1009 | 0.0789 | 0.0062 | 0.0020 | 0.0055 | 0.0083 |
| 6.54 to 6.85 | 0.0997 | 0.0755 | 0.0072 | 0.0021 | 0.0071 | 0.0078 |
| 6.85 to 7.16 | 0.1016 | 0.0768 | 0.0066 | 0.0020 | 0.0080 | 0.0081 |
| 7.16 to 7.47 | 0.1509 | 0.1226 | 0.0093 | 0.0027 | 0.0070 | 0.0093 |
| 7.47 to 7.78 | 0.2140 | 0.1874 | 0.0093 | 0.0030 | 0.0056 | 0.0087 |
| 7.78 to 8.09 | 0.1840 | 0.1519 | 0.0098 | 0.0047 | 0.0063 | 0.0114 |
| 8.09 to 8.41 | 0.1090 | 0.0697 | 0.0097 | 0.0092 | 0.0072 | 0.0132 |
| 8.41 to 8.72 | 0.0740 | 0.0435 | 0.0082 | 0.0092 | 0.0041 | 0.0090 |
| 8.72 to 9.03 | 0.0846 | 0.0482 | 0.0071 | 0.0216 | 0.0029 | 0.0047 |
| 9.03 to 9.34 | 0.0340 | 0.0185 | 0.0019 | 0.0103 | 0.0009 | 0.0024 |

#### Heat capacity and entropy

With x = hν/kT, a mode adds k·x²eˣ/(eˣ − 1)² to the heat capacity, k[x/(eˣ − 1) − ln(1 − e⁻ˣ)] to the entropy, and hν/2 + kT ln(1 − e⁻ˣ) to the free energy. These are averaged over the mesh, and given per atom. The mean square frequency is 33.25 THz², which corresponds to a Debye temperature of (h/k)·√(5⟨ν²⟩/3) = 357 K.

| T (K) | Free energy (meV) | Energy (meV) | Entropy (k) | Cv (k) | Cv (J/(g K)) |
| --- | --- | --- | --- | --- | --- |
| 0 | 33.04 | 33.04 | 0.0000 | 0.0000 | 0.0000 |
| 30 | 32.93 | 33.30 | 0.1421 | 0.3209 | 0.0606 |
| 40 | 32.76 | 33.67 | 0.2638 | 0.5402 | 0.1020 |
| 50 | 32.47 | 34.24 | 0.4096 | 0.7773 | 0.1468 |
| 75 | 31.14 | 36.54 | 0.8356 | 1.3483 | 0.2546 |
| 100 | 28.85 | 39.95 | 1.2880 | 1.7939 | 0.3388 |
| 125 | 25.60 | 44.18 | 1.7241 | 2.1072 | 0.3980 |
| 150 | 21.45 | 48.96 | 2.1286 | 2.3231 | 0.4388 |
| 200 | 10.70 | 59.59 | 2.8364 | 2.5815 | 0.4876 |
| 250 | −2.83 | 71.04 | 3.4288 | 2.7194 | 0.5136 |
| 300 | −18.71 | 82.94 | 3.9323 | 2.8000 | 0.5288 |
| 350 | −36.62 | 95.12 | 4.3680 | 2.8507 | 0.5384 |
| 400 | −56.28 | 107.48 | 4.7510 | 2.8845 | 0.5448 |
| 450 | −77.50 | 119.97 | 5.0922 | 2.9081 | 0.5492 |
| 500 | −100.11 | 132.53 | 5.3995 | 2.9251 | 0.5525 |
| 600 | −149.02 | 157.85 | 5.9350 | 2.9477 | 0.5567 |
| 700 | −202.17 | 183.31 | 6.3905 | 2.9614 | 0.5593 |
| 800 | −258.98 | 208.87 | 6.7866 | 2.9704 | 0.5610 |
| 900 | −319.00 | 234.50 | 7.1368 | 2.9765 | 0.5622 |
| 1000 | −381.88 | 260.17 | 7.4506 | 2.9810 | 0.5630 |

#### Stiffness

The cell was strained by ±0.6% in each of the six Voigt directions, with shears as engineering strains, and its atoms were relaxed each time. x, y and z are the Cartesian axes in which the conventional cell's unit vectors are a = (1.000, −0.002, 0.001), b = (−0.486, 0.874, 0.004), c = (−0.277, −0.306, 0.911). Stresses are in GPa, and positive in tension.

| Strain | xx | yy | zz | yz | xz | xy | Energy (meV/atom) | Largest shift (Å) |
| --- | --- | --- | --- | --- | --- | --- | --- | --- |
| +xx | 0.553 | 0.153 | 0.053 | 0.001 | 0.000 | −0.001 | 0.222 | 0.009 |
| −xx | −0.572 | −0.155 | −0.056 | −0.001 | 0.000 | 0.000 | 0.226 | 0.009 |
| +yy | 0.151 | 0.411 | 0.049 | −0.004 | 0.000 | 0.001 | 0.165 | 0.008 |
| −yy | −0.157 | −0.431 | −0.052 | 0.003 | 0.000 | −0.002 | 0.171 | 0.008 |
| +zz | 0.052 | 0.047 | 0.147 | −0.002 | −0.001 | 0.000 | 0.061 | 0.009 |
| −zz | −0.058 | −0.054 | −0.164 | 0.002 | 0.001 | −0.001 | 0.066 | 0.009 |
| +yz | 0.001 | −0.004 | −0.004 | 0.034 | 0.000 | 0.000 | 0.016 | 0.008 |
| −yz | −0.002 | 0.003 | 0.000 | −0.034 | 0.000 | −0.001 | 0.016 | 0.009 |
| +xz | 0.000 | −0.001 | −0.002 | 0.000 | 0.031 | 0.002 | 0.015 | 0.009 |
| −xz | 0.000 | 0.000 | −0.001 | 0.000 | −0.032 | −0.002 | 0.015 | 0.009 |
| +xy | −0.001 | 0.000 | 0.000 | 0.000 | 0.002 | 0.151 | 0.062 | 0.008 |
| −xy | 0.000 | −0.003 | 0.000 | −0.001 | −0.002 | −0.151 | 0.062 | 0.008 |

Each column of the stiffness is the difference between two such stresses over 0.012. So C₁₁ = (0.553 − (−0.572))/0.012 = 93.7 GPa. Making the matrix symmetric and giving it the relaxed structure's symmetry changes no entry by more than 0.1 GPa.

| C (GPa) | xx | yy | zz | yz | xz | xy |
| --- | --- | --- | --- | --- | --- | --- |
| xx | 93.7 | 25.7 | 9.1 | 0.2 | 0.0 | −0.1 |
| yy | 25.7 | 70.1 | 8.4 | −0.5 | 0.0 | 0.3 |
| zz | 9.1 | 8.4 | 25.9 | −0.4 | −0.1 | 0.1 |
| yz | 0.2 | −0.5 | −0.4 | 5.7 | 0.0 | 0.1 |
| xz | 0.0 | 0.0 | −0.1 | 0.0 | 5.2 | 0.3 |
| xy | −0.1 | 0.3 | 0.1 | 0.1 | 0.3 | 25.2 |

Its least eigenvalue is 5.2 GPa, so it resists every strain. Its inverse is the compliance S, and one over the sum of S's upper left nine entries is the static bulk modulus under even pressure, 21.0 GPa.

#### Grüneisen parameters

The force constants were calculated again in each of the twelve strained cells. A mode with eigenvector e and angular frequency ω then has γᵢ = −⟨e|∂D/∂εᵢ|e⟩/(2ω²) = −∂ln ω/∂εᵢ, where D is the dynamical matrix, and its volume parameter is the mean of γ along x, y and z. The optical modes at Γ are these. Modes within 0.005 THz share their mean. No separate long-range electric term is added to the phonons, so the splitting of longitudinal from transverse optical modes is missing at Γ and rough near it.

| Mode | THz | Mostly | γ xx | γ yy | γ zz | γ volume |
| --- | --- | --- | --- | --- | --- | --- |
| 4 | 0.69 | Cl 52% | 1.27 | 3.22 | 9.05 | 4.51 |
| 5 | 0.71 | Cl 51% | 3.48 | 1.78 | 8.98 | 4.75 |
| 6 | 1.54 | Cl 49% | 3.07 | 3.15 | 8.87 | 5.03 |
| 7 | 1.64 | Zn 65% | −0.05 | 2.50 | 1.88 | 1.44 |
| 8 | 1.75 | Zn 63% | 0.10 | 1.61 | 1.32 | 1.01 |
| 9 | 1.78 | Zn 40% | 0.48 | 0.79 | 1.33 | 0.87 |
| 10 | 1.79 | Zn 67% | 0.43 | 1.57 | 1.26 | 1.09 |
| 11 | 1.84 | Zn 41% | 0.53 | 1.03 | 1.41 | 0.99 |
| 12 | 1.84 | Cl 32% | 0.53 | 1.03 | 1.41 | 0.99 |
| 13 | 1.90 | Mn 44% | 0.59 | 1.11 | 1.23 | 0.98 |
| 14 | 1.95 | Mn 44% | 0.59 | 1.18 | 1.59 | 1.12 |
| 15 | 2.11 | Cu 40% | 0.29 | 1.09 | 1.17 | 0.85 |
| 16 | 2.18 | Cu 46% | 0.31 | 1.43 | 1.01 | 0.92 |
| 17 | 2.22 | Cu 50% | 0.37 | 1.12 | 1.03 | 0.84 |
| 18 | 2.29 | Zn 33% | 0.47 | 1.21 | 0.42 | 0.70 |
| 19 | 2.30 | Cl 41% | 0.68 | 1.43 | 1.11 | 1.07 |
| 20 | 2.39 | Cl 38% | 0.21 | 0.90 | 0.30 | 0.47 |
| 21 | 2.41 | Cl 36% | 0.63 | 0.92 | 0.32 | 0.62 |
| 22 | 2.47 | Zn 42% | 0.56 | 1.00 | 0.34 | 0.63 |
| 23 | 2.49 | Zn 34% | 0.31 | 1.04 | 0.37 | 0.57 |
| 24 | 2.52 | Zn 51% | 0.23 | 1.09 | 0.28 | 0.53 |
| 25 | 2.55 | Cl 38% | 0.39 | 1.12 | 0.39 | 0.63 |
| 26 | 2.58 | Cl 45% | 0.98 | 1.22 | 0.49 | 0.90 |
| 27 | 2.58 | Cl 39% | 1.49 | 1.55 | 0.53 | 1.19 |
| 28 | 2.64 | Cl 41% | 1.01 | 1.41 | 0.47 | 0.96 |
| 29 | 2.65 | Cl 41% | 1.08 | 1.19 | 0.47 | 0.91 |
| 30 | 2.72 | Cl 46% | 1.27 | 1.26 | 0.37 | 0.97 |
| 31 | 2.75 | Cl 40% | 1.25 | 0.84 | 0.37 | 0.82 |
| 32 | 2.88 | Cl 32% | 0.47 | 1.63 | 0.40 | 0.83 |
| 33 | 2.90 | Ni 41% | 0.49 | 1.29 | 0.53 | 0.77 |
| 34 | 3.02 | Ni 40% | 0.56 | 0.81 | 0.34 | 0.57 |
| 35 | 3.16 | Cu 52% | 1.19 | 4.04 | 0.63 | 1.95 |
| 36 | 3.46 | Cl 52% | 0.44 | 3.24 | 0.71 | 1.46 |
| 37 | 3.54 | Cl 46% | 0.81 | 3.78 | 0.60 | 1.73 |
| 38 | 3.56 | Cl 59% | 0.97 | 2.58 | 0.61 | 1.39 |
| 39 | 3.61 | Cl 51% | 1.47 | 1.83 | 0.45 | 1.25 |
| 40 | 3.66 | Cl 72% | 1.77 | 0.77 | 0.30 | 0.95 |
| 41 | 3.72 | Cl 76% | 1.50 | 1.76 | 0.70 | 1.32 |
| 42 | 3.81 | Cl 75% | 0.71 | 1.74 | 0.57 | 1.01 |
| 43 | 3.83 | Cl 60% | 0.81 | 2.17 | 0.63 | 1.21 |
| 44 | 3.84 | Cl 76% | 0.80 | 2.46 | 0.66 | 1.31 |
| 45 | 3.89 | Cl 64% | 1.12 | 0.96 | 0.64 | 0.91 |
| 46 | 3.92 | Cl 69% | 1.07 | 1.02 | 0.79 | 0.96 |
| 47 | 3.98 | Cl 75% | 1.20 | 1.42 | 0.50 | 1.04 |
| 48 | 4.02 | Cl 53% | 1.02 | 0.95 | 0.47 | 0.82 |
| 49 | 4.03 | Cl 75% | 0.83 | 2.21 | 0.62 | 1.22 |
| 50 | 4.05 | Cl 66% | 0.75 | 1.66 | 0.54 | 0.99 |
| 51 | 4.11 | Cl 52% | 0.97 | 1.09 | 0.54 | 0.87 |
| 52 | 4.15 | Cl 68% | 0.76 | 2.36 | 0.55 | 1.22 |
| 53 | 4.17 | Cl 62% | 0.89 | 1.55 | 0.55 | 1.00 |
| 54 | 4.23 | Cl 58% | 1.32 | 0.94 | 0.45 | 0.90 |
| 55 | 4.25 | Cl 69% | 0.89 | 1.78 | 0.53 | 1.07 |
| 56 | 4.25 | Cl 57% | 1.23 | 1.08 | 0.32 | 0.88 |
| 57 | 4.30 | Cl 62% | 1.16 | 0.94 | 0.33 | 0.81 |
| 58 | 4.34 | Cl 59% | 0.86 | 0.97 | 0.45 | 0.76 |
| 59 | 4.34 | Cl 60% | 0.86 | 0.97 | 0.45 | 0.76 |
| 60 | 4.37 | Cl 62% | 0.84 | 0.79 | 0.37 | 0.66 |
| 61 | 4.38 | Cl 66% | 0.93 | 1.09 | 0.54 | 0.86 |
| 62 | 4.43 | Cl 56% | 0.84 | 0.72 | 0.43 | 0.66 |
| 63 | 4.47 | Cl 74% | 0.90 | 0.94 | 0.43 | 0.76 |
| 64 | 4.50 | Cl 64% | 0.65 | 1.36 | 0.45 | 0.82 |
| 65 | 4.54 | Cl 79% | 0.54 | 0.95 | 0.55 | 0.68 |
| 66 | 4.60 | Cl 69% | 0.97 | 1.02 | 0.45 | 0.82 |
| 67 | 4.62 | Cl 83% | 1.11 | 1.38 | 0.66 | 1.05 |
| 68 | 4.67 | Cl 72% | 0.84 | 1.40 | 0.53 | 0.93 |
| 69 | 4.68 | Cl 58% | 0.86 | 0.83 | 0.44 | 0.71 |
| 70 | 4.74 | Cl 81% | 0.67 | 1.49 | 0.38 | 0.85 |
| 71 | 4.80 | Cl 83% | 1.25 | 0.78 | 0.40 | 0.81 |
| 72 | 4.80 | Cl 73% | 0.69 | 1.24 | 0.53 | 0.82 |
| 73 | 4.88 | Cl 84% | 0.60 | 1.16 | 0.55 | 0.77 |
| 74 | 4.98 | Cl 94% | 1.15 | 0.78 | 0.63 | 0.86 |
| 75 | 5.03 | Cl 86% | 0.85 | 2.01 | 0.41 | 1.09 |
| 76 | 5.18 | Cl 77% | 0.03 | 2.21 | 0.35 | 0.86 |
| 77 | 5.23 | Cl 81% | 0.51 | 2.44 | 0.27 | 1.07 |
| 78 | 5.33 | Cl 86% | 0.36 | 2.50 | 0.54 | 1.13 |
| 79 | 5.37 | Cl 84% | 0.18 | 2.56 | 0.52 | 1.09 |
| 80 | 5.44 | Cl 84% | 0.20 | 2.29 | 0.44 | 0.98 |
| 81 | 5.49 | Cl 74% | −0.07 | 2.98 | 0.42 | 1.11 |
| 82 | 5.52 | Cl 85% | 0.97 | 1.96 | 0.28 | 1.07 |
| 83 | 5.57 | Cl 87% | 1.16 | 1.75 | 0.31 | 1.07 |
| 84 | 5.61 | Cl 85% | 1.61 | 1.63 | 0.34 | 1.19 |
| 85 | 5.67 | Cl 76% | 1.09 | 1.58 | 0.35 | 1.00 |
| 86 | 5.73 | Cl 80% | 1.18 | 1.92 | 0.36 | 1.15 |
| 87 | 5.74 | Cl 83% | 2.31 | 0.99 | 0.29 | 1.20 |
| 88 | 5.80 | Cl 83% | 1.02 | 1.86 | 0.29 | 1.05 |
| 89 | 5.88 | Cl 81% | 1.60 | 1.03 | 0.33 | 0.99 |
| 90 | 5.90 | Cl 76% | 2.13 | 0.98 | 0.35 | 1.15 |
| 91 | 5.93 | Cl 73% | 0.92 | 2.11 | 0.29 | 1.11 |
| 92 | 5.98 | Cl 78% | 0.98 | 1.72 | 0.40 | 1.03 |
| 93 | 6.02 | Cl 76% | 1.24 | 1.47 | 0.31 | 1.01 |
| 94 | 6.05 | Cl 77% | 1.27 | 1.57 | 0.44 | 1.09 |
| 95 | 6.09 | Cl 77% | 1.46 | 1.63 | 0.31 | 1.13 |
| 96 | 6.11 | Cl 79% | 1.03 | 1.21 | 0.33 | 0.86 |
| 97 | 6.18 | Cl 80% | 0.60 | 1.66 | 0.44 | 0.90 |
| 98 | 6.24 | Cl 80% | 1.01 | 1.22 | 0.32 | 0.85 |
| 99 | 6.28 | Cl 87% | 1.18 | 0.80 | 0.32 | 0.77 |
| 100 | 6.30 | Cl 82% | 0.56 | 1.45 | 0.34 | 0.78 |
| 101 | 6.32 | Cl 79% | 1.17 | 1.51 | 0.38 | 1.02 |
| 102 | 6.38 | Cl 83% | 1.24 | 0.92 | 0.37 | 0.84 |
| 103 | 6.39 | Cl 87% | 1.49 | 1.12 | 0.31 | 0.98 |
| 104 | 6.40 | Cl 80% | 1.28 | 1.11 | 0.29 | 0.89 |
| 105 | 6.50 | Cl 84% | 1.41 | 0.71 | 0.45 | 0.86 |
| 106 | 6.52 | Cl 77% | 1.34 | 1.17 | 0.33 | 0.95 |
| 107 | 6.54 | Cl 81% | 1.18 | 1.17 | 0.32 | 0.89 |
| 108 | 6.55 | Cl 71% | 1.21 | 1.11 | 0.36 | 0.89 |
| 109 | 6.58 | Cl 82% | 0.85 | 1.37 | 0.36 | 0.86 |
| 110 | 6.61 | Cl 75% | 1.59 | 1.17 | 0.38 | 1.04 |
| 111 | 6.69 | Cl 74% | 1.74 | 0.99 | 0.39 | 1.04 |
| 112 | 6.71 | Cl 88% | 0.85 | 1.39 | 0.33 | 0.86 |
| 113 | 6.74 | Cl 79% | 1.32 | 0.70 | 0.44 | 0.82 |
| 114 | 6.81 | Cl 73% | 1.74 | 0.68 | 0.33 | 0.91 |
| 115 | 6.83 | Cl 73% | 2.17 | 0.34 | 0.42 | 0.98 |
| 116 | 6.88 | Cl 74% | 2.13 | 0.67 | 0.36 | 1.05 |
| 117 | 6.89 | Cl 75% | 1.70 | 0.80 | 0.36 | 0.96 |
| 118 | 6.91 | Cl 78% | 1.76 | 0.72 | 0.40 | 0.96 |
| 119 | 7.06 | Cl 68% | 2.26 | 0.50 | 0.38 | 1.05 |
| 120 | 7.13 | Cl 72% | 2.02 | 0.65 | 0.27 | 0.98 |
| 121 | 7.17 | Cl 72% | 2.27 | 0.25 | 0.37 | 0.96 |
| 122 | 7.33 | Cl 74% | 1.54 | 0.69 | 0.28 | 0.84 |
| 123 | 7.38 | Cl 94% | 1.22 | 0.59 | 0.30 | 0.70 |
| 124 | 7.41 | Cl 92% | 1.15 | 0.62 | 0.30 | 0.69 |
| 125 | 7.43 | Cl 95% | 1.12 | 0.59 | 0.36 | 0.69 |
| 126 | 7.46 | Cl 96% | 0.99 | 0.63 | 0.40 | 0.67 |
| 127 | 7.49 | Cl 97% | 1.14 | 0.57 | 0.31 | 0.67 |
| 128 | 7.55 | Cl 95% | 0.96 | 0.60 | 0.36 | 0.64 |
| 129 | 7.59 | Cl 95% | 1.13 | 0.46 | 0.39 | 0.66 |
| 130 | 7.63 | Cl 89% | 1.00 | 0.50 | 0.35 | 0.62 |
| 131 | 7.63 | Cl 93% | 1.00 | 0.50 | 0.35 | 0.62 |
| 132 | 7.65 | Cl 91% | 0.97 | 0.64 | 0.38 | 0.67 |
| 133 | 7.67 | Cl 83% | 1.29 | 0.55 | 0.36 | 0.73 |
| 134 | 7.67 | Cl 86% | 1.29 | 0.55 | 0.36 | 0.73 |
| 135 | 7.71 | Cl 85% | 1.32 | 0.35 | 0.40 | 0.69 |
| 136 | 7.74 | Cl 85% | 1.10 | 0.54 | 0.34 | 0.66 |
| 137 | 7.75 | Cl 87% | 1.20 | 0.34 | 0.36 | 0.63 |
| 138 | 7.77 | Cl 89% | 1.20 | 0.41 | 0.46 | 0.69 |
| 139 | 7.79 | Cl 90% | 1.04 | 0.50 | 0.41 | 0.65 |
| 140 | 7.83 | Cl 93% | 0.96 | 0.36 | 0.29 | 0.54 |
| 141 | 7.88 | Cl 95% | 0.86 | 0.37 | 0.37 | 0.53 |
| 142 | 7.90 | Cl 85% | 1.29 | 0.36 | 0.34 | 0.66 |
| 143 | 7.92 | Cl 90% | 1.01 | 0.30 | 0.29 | 0.54 |
| 144 | 7.94 | Cl 95% | 0.88 | 0.41 | 0.40 | 0.56 |
| 145 | 8.00 | Cl 69% | 1.41 | 0.44 | 0.34 | 0.73 |
| 146 | 8.04 | Cl 71% | 1.46 | 0.38 | 0.31 | 0.72 |
| 147 | 8.16 | Cl 71% | 1.59 | 0.15 | 0.32 | 0.69 |
| 148 | 8.25 | Cl 56% | 1.44 | 0.40 | 0.21 | 0.68 |
| 149 | 8.32 | Cl 62% | 1.31 | 0.47 | 0.14 | 0.64 |
| 150 | 8.35 | Cl 65% | 1.54 | 0.28 | 0.28 | 0.70 |
| 151 | 8.40 | Cl 58% | 1.23 | 0.51 | 0.24 | 0.66 |
| 152 | 8.44 | Cl 58% | 1.31 | 0.24 | 0.26 | 0.60 |
| 153 | 8.51 | Cl 56% | 1.28 | 0.29 | 0.16 | 0.58 |
| 154 | 8.66 | Cl 58% | 1.40 | 0.11 | 0.27 | 0.59 |
| 155 | 8.71 | Cl 58% | 1.25 | 0.22 | 0.26 | 0.58 |
| 156 | 8.74 | Cl 61% | 1.25 | 0.17 | 0.28 | 0.57 |
| 157 | 8.82 | Cl 56% | 1.20 | 0.17 | 0.23 | 0.53 |
| 158 | 8.90 | Cl 56% | 1.08 | 0.07 | 0.21 | 0.45 |
| 159 | 8.94 | Cl 57% | 1.16 | 0.08 | 0.28 | 0.51 |
| 160 | 9.03 | Cl 57% | 1.10 | 0.08 | 0.27 | 0.48 |
| 161 | 9.12 | Cl 55% | 1.13 | 0.07 | 0.26 | 0.49 |
| 162 | 9.35 | Cl 50% | 1.24 | 0.24 | 0.25 | 0.57 |

Over the whole mesh, with the branches numbered by frequency at each wave vector:

| Branch | Range (THz) | Mean γ | Its standard deviation | Heat capacity at 300 K (k) | Mostly |
| --- | --- | --- | --- | --- | --- |
| 1 | 0.13 to 1.17 | 2.57 | 0.99 | 0.999 | Cl 52% |
| 2 | 0.23 to 1.30 | 1.96 | 0.89 | 0.998 | Cl 51% |
| 3 | 0.34 to 1.43 | 2.32 | 0.74 | 0.997 | Cl 50% |
| 4 | 0.67 to 1.47 | 2.43 | 0.84 | 0.997 | Cl 49% |
| 5 | 0.70 to 1.52 | 2.35 | 0.91 | 0.996 | Cl 48% |
| 6 | 1.13 to 1.59 | 2.68 | 1.17 | 0.995 | Cl 47% |
| 7 | 1.41 to 1.63 | 1.93 | 0.65 | 0.995 | Cl 44% |
| 8 | 1.52 to 1.73 | 1.58 | 0.42 | 0.994 | Cl 42% |
| 9 | 1.58 to 1.78 | 1.38 | 0.23 | 0.994 | Cl 39% |
| 10 | 1.62 to 1.85 | 1.27 | 0.24 | 0.994 | Cl 38% |
| 11 | 1.68 to 1.90 | 1.17 | 0.17 | 0.993 | Zn 37% |
| 12 | 1.75 to 1.94 | 1.04 | 0.16 | 0.993 | Cl 35% |
| 13 | 1.84 to 2.01 | 1.00 | 0.21 | 0.992 | Zn 36% |
| 14 | 1.89 to 2.05 | 1.02 | 0.18 | 0.992 | Zn 36% |
| 15 | 1.95 to 2.21 | 0.99 | 0.17 | 0.991 | Cl 33% |
| 16 | 1.97 to 2.29 | 1.00 | 0.19 | 0.990 | Cl 36% |
| 17 | 2.08 to 2.35 | 0.96 | 0.20 | 0.990 | Cl 33% |
| 18 | 2.16 to 2.37 | 0.94 | 0.19 | 0.989 | Cl 32% |
| 19 | 2.19 to 2.41 | 0.87 | 0.10 | 0.989 | Cu 31% |
| 20 | 2.25 to 2.44 | 0.88 | 0.19 | 0.988 | Cu 31% |
| 21 | 2.32 to 2.50 | 0.81 | 0.12 | 0.988 | Cl 29% |
| 22 | 2.36 to 2.60 | 0.87 | 0.22 | 0.987 | Cl 30% |
| 23 | 2.43 to 2.64 | 0.85 | 0.21 | 0.987 | Cl 35% |
| 24 | 2.48 to 2.78 | 1.02 | 0.29 | 0.986 | Cl 36% |
| 25 | 2.53 to 2.82 | 0.96 | 0.30 | 0.985 | Cl 37% |
| 26 | 2.59 to 2.87 | 0.80 | 0.14 | 0.984 | Cl 34% |
| 27 | 2.60 to 2.92 | 0.86 | 0.16 | 0.983 | Cl 35% |
| 28 | 2.64 to 2.98 | 0.90 | 0.16 | 0.983 | Cl 34% |
| 29 | 2.66 to 3.01 | 0.85 | 0.17 | 0.982 | Cl 35% |
| 30 | 2.74 to 3.04 | 0.81 | 0.14 | 0.982 | Cl 34% |
| 31 | 2.75 to 3.10 | 0.87 | 0.19 | 0.981 | Cl 36% |
| 32 | 2.87 to 3.12 | 0.84 | 0.18 | 0.981 | Cl 35% |
| 33 | 2.90 to 3.18 | 0.82 | 0.15 | 0.980 | Cl 35% |
| 34 | 3.01 to 3.24 | 0.81 | 0.15 | 0.979 | Cl 35% |
| 35 | 3.07 to 3.30 | 1.05 | 0.34 | 0.979 | Cl 36% |
| 36 | 3.16 to 3.47 | 1.08 | 0.29 | 0.977 | Cl 42% |
| 37 | 3.24 to 3.53 | 1.06 | 0.31 | 0.976 | Cl 40% |
| 38 | 3.32 to 3.56 | 1.05 | 0.28 | 0.975 | Cl 46% |
| 39 | 3.38 to 3.63 | 1.03 | 0.27 | 0.974 | Cl 46% |
| 40 | 3.49 to 3.68 | 1.08 | 0.15 | 0.973 | Cl 52% |
| 41 | 3.51 to 3.76 | 1.02 | 0.15 | 0.972 | Cl 50% |
| 42 | 3.59 to 3.81 | 1.06 | 0.18 | 0.972 | Cl 55% |
| 43 | 3.64 to 3.83 | 0.97 | 0.18 | 0.971 | Cl 53% |
| 44 | 3.69 to 3.89 | 1.02 | 0.15 | 0.970 | Cl 62% |
| 45 | 3.76 to 3.92 | 0.97 | 0.11 | 0.969 | Cl 63% |
| 46 | 3.79 to 3.97 | 0.92 | 0.13 | 0.968 | Cl 59% |
| 47 | 3.85 to 4.00 | 0.90 | 0.17 | 0.968 | Cl 61% |
| 48 | 3.92 to 4.03 | 1.00 | 0.13 | 0.967 | Cl 66% |
| 49 | 3.94 to 4.08 | 1.09 | 0.13 | 0.966 | Cl 69% |
| 50 | 4.00 to 4.12 | 1.09 | 0.11 | 0.966 | Cl 70% |
| 51 | 4.03 to 4.16 | 1.11 | 0.13 | 0.965 | Cl 69% |
| 52 | 4.07 to 4.21 | 1.14 | 0.11 | 0.964 | Cl 74% |
| 53 | 4.12 to 4.24 | 1.12 | 0.15 | 0.963 | Cl 69% |
| 54 | 4.16 to 4.28 | 1.12 | 0.15 | 0.963 | Cl 71% |
| 55 | 4.20 to 4.30 | 1.13 | 0.17 | 0.962 | Cl 71% |
| 56 | 4.22 to 4.35 | 1.08 | 0.14 | 0.962 | Cl 72% |
| 57 | 4.26 to 4.38 | 0.98 | 0.16 | 0.961 | Cl 69% |
| 58 | 4.30 to 4.42 | 1.02 | 0.15 | 0.960 | Cl 72% |
| 59 | 4.34 to 4.46 | 0.98 | 0.16 | 0.959 | Cl 73% |
| 60 | 4.38 to 4.51 | 0.94 | 0.13 | 0.959 | Cl 73% |
| 61 | 4.40 to 4.54 | 0.96 | 0.12 | 0.958 | Cl 72% |
| 62 | 4.44 to 4.60 | 0.94 | 0.14 | 0.957 | Cl 73% |
| 63 | 4.48 to 4.65 | 0.89 | 0.13 | 0.957 | Cl 74% |
| 64 | 4.50 to 4.69 | 0.82 | 0.08 | 0.956 | Cl 71% |
| 65 | 4.54 to 4.73 | 0.83 | 0.08 | 0.955 | Cl 74% |
| 66 | 4.58 to 4.77 | 0.83 | 0.08 | 0.954 | Cl 75% |
| 67 | 4.61 to 4.80 | 0.86 | 0.07 | 0.954 | Cl 77% |
| 68 | 4.66 to 4.83 | 0.85 | 0.07 | 0.953 | Cl 76% |
| 69 | 4.71 to 4.87 | 0.92 | 0.12 | 0.952 | Cl 79% |
| 70 | 4.74 to 4.94 | 0.92 | 0.11 | 0.951 | Cl 75% |
| 71 | 4.79 to 5.00 | 0.89 | 0.12 | 0.950 | Cl 79% |
| 72 | 4.81 to 5.02 | 0.87 | 0.12 | 0.949 | Cl 80% |
| 73 | 4.88 to 5.05 | 0.94 | 0.10 | 0.949 | Cl 84% |
| 74 | 4.97 to 5.11 | 0.93 | 0.13 | 0.947 | Cl 85% |
| 75 | 4.99 to 5.14 | 0.93 | 0.09 | 0.947 | Cl 86% |
| 76 | 5.05 to 5.18 | 0.89 | 0.08 | 0.946 | Cl 85% |
| 77 | 5.10 to 5.24 | 1.01 | 0.13 | 0.945 | Cl 86% |
| 78 | 5.18 to 5.33 | 1.02 | 0.09 | 0.944 | Cl 88% |
| 79 | 5.22 to 5.38 | 1.02 | 0.08 | 0.943 | Cl 87% |
| 80 | 5.26 to 5.44 | 0.99 | 0.12 | 0.942 | Cl 86% |
| 81 | 5.30 to 5.50 | 0.97 | 0.09 | 0.941 | Cl 86% |
| 82 | 5.34 to 5.53 | 0.98 | 0.09 | 0.940 | Cl 86% |
| 83 | 5.38 to 5.55 | 1.01 | 0.09 | 0.939 | Cl 85% |
| 84 | 5.42 to 5.60 | 1.01 | 0.09 | 0.938 | Cl 86% |
| 85 | 5.43 to 5.68 | 1.00 | 0.06 | 0.937 | Cl 85% |
| 86 | 5.48 to 5.73 | 1.02 | 0.09 | 0.936 | Cl 86% |
| 87 | 5.51 to 5.76 | 1.02 | 0.10 | 0.936 | Cl 86% |
| 88 | 5.54 to 5.83 | 0.99 | 0.07 | 0.935 | Cl 85% |
| 89 | 5.57 to 5.88 | 0.99 | 0.08 | 0.934 | Cl 85% |
| 90 | 5.60 to 5.90 | 0.95 | 0.06 | 0.933 | Cl 85% |
| 91 | 5.67 to 5.96 | 0.95 | 0.06 | 0.931 | Cl 84% |
| 92 | 5.69 to 5.99 | 0.94 | 0.07 | 0.930 | Cl 83% |
| 93 | 5.72 to 6.03 | 0.95 | 0.07 | 0.929 | Cl 81% |
| 94 | 5.74 to 6.05 | 0.99 | 0.07 | 0.928 | Cl 82% |
| 95 | 5.80 to 6.09 | 0.96 | 0.08 | 0.927 | Cl 82% |
| 96 | 5.87 to 6.15 | 0.96 | 0.09 | 0.926 | Cl 81% |
| 97 | 5.90 to 6.22 | 0.97 | 0.10 | 0.926 | Cl 81% |
| 98 | 5.94 to 6.24 | 0.97 | 0.10 | 0.925 | Cl 81% |
| 99 | 5.99 to 6.28 | 1.00 | 0.10 | 0.923 | Cl 80% |
| 100 | 6.04 to 6.36 | 0.99 | 0.07 | 0.922 | Cl 80% |
| 101 | 6.13 to 6.43 | 0.99 | 0.06 | 0.920 | Cl 79% |
| 102 | 6.19 to 6.49 | 0.98 | 0.05 | 0.919 | Cl 80% |
| 103 | 6.28 to 6.54 | 1.02 | 0.06 | 0.917 | Cl 78% |
| 104 | 6.35 to 6.59 | 1.00 | 0.08 | 0.916 | Cl 77% |
| 105 | 6.39 to 6.62 | 0.99 | 0.07 | 0.915 | Cl 78% |
| 106 | 6.45 to 6.69 | 0.99 | 0.06 | 0.913 | Cl 75% |
| 107 | 6.51 to 6.74 | 0.98 | 0.05 | 0.911 | Cl 77% |
| 108 | 6.55 to 6.80 | 0.98 | 0.06 | 0.910 | Cl 77% |
| 109 | 6.60 to 6.88 | 0.97 | 0.07 | 0.908 | Cl 76% |
| 110 | 6.63 to 6.96 | 0.91 | 0.07 | 0.907 | Cl 76% |
| 111 | 6.68 to 7.07 | 0.87 | 0.08 | 0.905 | Cl 76% |
| 112 | 6.72 to 7.10 | 0.85 | 0.07 | 0.904 | Cl 75% |
| 113 | 6.76 to 7.17 | 0.87 | 0.05 | 0.902 | Cl 76% |
| 114 | 6.82 to 7.19 | 0.84 | 0.07 | 0.901 | Cl 76% |
| 115 | 6.84 to 7.25 | 0.85 | 0.07 | 0.900 | Cl 76% |
| 116 | 6.87 to 7.27 | 0.86 | 0.06 | 0.899 | Cl 76% |
| 117 | 6.91 to 7.30 | 0.86 | 0.05 | 0.898 | Cl 76% |
| 118 | 6.94 to 7.35 | 0.86 | 0.07 | 0.896 | Cl 76% |
| 119 | 7.07 to 7.39 | 0.84 | 0.09 | 0.895 | Cl 76% |
| 120 | 7.15 to 7.40 | 0.82 | 0.08 | 0.894 | Cl 78% |
| 121 | 7.18 to 7.43 | 0.81 | 0.08 | 0.893 | Cl 78% |
| 122 | 7.34 to 7.45 | 0.74 | 0.04 | 0.891 | Cl 84% |
| 123 | 7.38 to 7.48 | 0.72 | 0.03 | 0.890 | Cl 87% |
| 124 | 7.41 to 7.52 | 0.74 | 0.04 | 0.889 | Cl 86% |
| 125 | 7.43 to 7.54 | 0.73 | 0.03 | 0.889 | Cl 86% |
| 126 | 7.46 to 7.56 | 0.73 | 0.03 | 0.888 | Cl 87% |
| 127 | 7.50 to 7.59 | 0.71 | 0.04 | 0.887 | Cl 86% |
| 128 | 7.55 to 7.62 | 0.66 | 0.03 | 0.886 | Cl 90% |
| 129 | 7.57 to 7.65 | 0.65 | 0.02 | 0.885 | Cl 89% |
| 130 | 7.58 to 7.67 | 0.66 | 0.03 | 0.885 | Cl 88% |
| 131 | 7.62 to 7.70 | 0.65 | 0.03 | 0.884 | Cl 89% |
| 132 | 7.63 to 7.72 | 0.66 | 0.04 | 0.883 | Cl 89% |
| 133 | 7.65 to 7.74 | 0.66 | 0.03 | 0.883 | Cl 89% |
| 134 | 7.67 to 7.78 | 0.68 | 0.03 | 0.882 | Cl 87% |
| 135 | 7.70 to 7.81 | 0.68 | 0.03 | 0.881 | Cl 86% |
| 136 | 7.73 to 7.83 | 0.66 | 0.03 | 0.880 | Cl 85% |
| 137 | 7.75 to 7.87 | 0.66 | 0.03 | 0.880 | Cl 87% |
| 138 | 7.76 to 7.90 | 0.66 | 0.04 | 0.879 | Cl 87% |
| 139 | 7.78 to 7.92 | 0.65 | 0.03 | 0.878 | Cl 85% |
| 140 | 7.82 to 7.93 | 0.61 | 0.05 | 0.877 | Cl 88% |
| 141 | 7.84 to 7.96 | 0.61 | 0.04 | 0.877 | Cl 86% |
| 142 | 7.87 to 8.00 | 0.63 | 0.04 | 0.876 | Cl 83% |
| 143 | 7.90 to 8.02 | 0.63 | 0.06 | 0.875 | Cl 82% |
| 144 | 7.93 to 8.07 | 0.63 | 0.05 | 0.874 | Cl 82% |
| 145 | 8.00 to 8.09 | 0.67 | 0.06 | 0.873 | Cl 75% |
| 146 | 8.04 to 8.12 | 0.70 | 0.03 | 0.872 | Cl 70% |
| 147 | 8.10 to 8.16 | 0.68 | 0.02 | 0.870 | Cl 68% |
| 148 | 8.13 to 8.24 | 0.70 | 0.03 | 0.869 | Cl 63% |
| 149 | 8.17 to 8.32 | 0.67 | 0.03 | 0.867 | Cl 64% |
| 150 | 8.21 to 8.35 | 0.67 | 0.02 | 0.866 | Cl 62% |
| 151 | 8.29 to 8.41 | 0.66 | 0.03 | 0.864 | Cl 63% |
| 152 | 8.34 to 8.49 | 0.64 | 0.02 | 0.862 | Cl 60% |
| 153 | 8.38 to 8.58 | 0.61 | 0.03 | 0.860 | Cl 59% |
| 154 | 8.42 to 8.65 | 0.63 | 0.03 | 0.858 | Cl 61% |
| 155 | 8.49 to 8.71 | 0.60 | 0.03 | 0.856 | Cl 58% |
| 156 | 8.62 to 8.81 | 0.61 | 0.02 | 0.853 | Cl 58% |
| 157 | 8.75 to 8.87 | 0.50 | 0.02 | 0.850 | Cl 57% |
| 158 | 8.79 to 8.91 | 0.51 | 0.03 | 0.848 | Cl 58% |
| 159 | 8.84 to 9.00 | 0.49 | 0.03 | 0.847 | Cl 57% |
| 160 | 8.88 to 9.04 | 0.47 | 0.02 | 0.844 | Cl 55% |
| 161 | 9.00 to 9.13 | 0.44 | 0.03 | 0.842 | Cl 55% |
| 162 | 9.13 to 9.34 | 0.48 | 0.03 | 0.837 | Cl 54% |

#### Expansion to first order

Warming at a fixed cell builds up a thermal pressure, positive in compression, whose slope with temperature is Σ c·γᵢ/V over the modes, where c is a mode's heat capacity. Letting the cell yield turns that into α = S·Σ c·γ/V. At 300 K, Cv = 2.8000 k per atom and V = 21.008 Å³ per atom, so Cv/V = 1.8402 MPa/K.

| Direction | γ, weighted by heat capacity | Thermal pressure's slope (MPa/K) | α (10⁻⁶/K) |
| --- | --- | --- | --- |
| xx | 1.060 | 1.951 | 11.32 |
| yy | 1.187 | 2.184 | 23.22 |
| zz | 0.612 | 1.126 | 32.09 |
| yz | 0.011 | 0.021 | 7.71 |
| xz | −0.006 | −0.011 | −1.42 |
| xy | 0.014 | 0.025 | 0.68 |

The first three add up to a volume coefficient of 66.6×10⁻⁶/K, and the shears are engineering strains. The tensor's principal values are 11.3, 21.8, 33.5×10⁻⁶/K. Zero-point motion alone swells the static cell by 0.71% in volume. The heat capacity at constant pressure adds T·V·α·C·α, which is 0.0498 k per atom at 300 K.

| T (K) | γ = αBV/Cv | α along a (10⁻⁶/K) | along b | along c | α volume | Volume over the static one (%) | Cp (J/(K mol of atoms)) |
| --- | --- | --- | --- | --- | --- | --- | --- |
| 30 | 1.625 | −0.12 | 2.45 | 10.70 | 16.31 | 0.733 | 2.670 |
| 40 | 1.331 | 0.24 | 4.47 | 13.30 | 22.48 | 0.752 | 4.497 |
| 50 | 1.162 | 0.88 | 6.59 | 15.33 | 28.23 | 0.777 | 6.474 |
| 75 | 0.957 | 3.15 | 11.16 | 19.21 | 40.36 | 0.864 | 11.246 |
| 100 | 0.872 | 5.39 | 14.25 | 21.93 | 48.91 | 0.976 | 14.987 |
| 125 | 0.829 | 7.13 | 16.23 | 23.80 | 54.63 | 1.106 | 17.633 |
| 150 | 0.805 | 8.39 | 17.51 | 25.09 | 58.45 | 1.248 | 19.472 |
| 200 | 0.780 | 9.96 | 18.97 | 26.63 | 62.93 | 1.552 | 21.708 |
| 250 | 0.768 | 10.81 | 19.72 | 27.45 | 65.28 | 1.874 | 22.941 |
| 300 | 0.761 | 11.32 | 20.15 | 27.93 | 66.64 | 2.204 | 23.695 |
| 350 | 0.757 | 11.64 | 20.42 | 28.23 | 67.49 | 2.539 | 24.199 |
| 400 | 0.755 | 11.86 | 20.59 | 28.43 | 68.06 | 2.878 | 24.561 |
| 450 | 0.753 | 12.01 | 20.72 | 28.57 | 68.45 | 3.219 | 24.837 |
| 500 | 0.752 | 12.12 | 20.80 | 28.68 | 68.74 | 3.562 | 25.059 |
| 600 | 0.750 | 12.26 | 20.92 | 28.81 | 69.11 | 4.252 | 25.404 |
| 700 | 0.749 | 12.35 | 20.99 | 28.89 | 69.34 | 4.944 | 25.675 |
| 800 | 0.748 | 12.41 | 21.04 | 28.95 | 69.49 | 5.638 | 25.905 |

Under 30 K the mesh is too coarse for the few modes that count. By 900 K the strain from warming has passed 1.7% in the mean or 3% in one direction, and a theory of first order gives no value.

#### The quasi-harmonic approximation over volume

At each of these volumes the cell's shape and the atoms were relaxed in the static potential, and the phonons were calculated again. Energies are in meV per atom, the static one being measured from the static minimum.

| Change (%) | Volume (Å³/atom) | Static energy | Static pressure (GPa) | Lowest mode (THz) | Mean (THz) | Phonons' free energy at 0 K | 300 K | 600 K | 900 K | In the fit |
| --- | --- | --- | --- | --- | --- | --- | --- | --- | --- | --- |
| −3.5 | 20.272 | 1.96 | 0.919 | 0.17 | 5.454 | 33.84 | −16.38 | −144.53 | −312.33 | yes |
| −2.0 | 20.588 | 0.60 | 0.479 | 0.16 | 5.394 | 33.46 | −17.44 | −146.57 | −315.36 | yes |
| −1.0 | 20.798 | 0.15 | 0.225 | 0.14 | 5.359 | 33.24 | −18.10 | −147.82 | −317.23 | yes |
| 0.0 | 21.008 | 0.00 | 0.000 | 0.13 | 5.326 | 33.04 | −18.71 | −149.02 | −319.00 | yes |
| 1.0 | 21.218 | 0.13 | −0.196 | 0.12 | 5.296 | 32.85 | −19.30 | −150.15 | −320.69 | yes |
| 2.0 | 21.428 | 0.50 | −0.365 | 0.11 | 5.269 | 32.68 | −19.85 | −151.21 | −322.28 | yes |
| 3.5 | 21.743 | 1.43 | −0.572 | 0.10 | 5.234 | 32.47 | −20.58 | −152.63 | −324.39 | yes |
| 5.0 | 22.058 | 2.72 | −0.729 | 0.08 | 5.205 | 32.29 | −21.21 | −153.84 | −326.19 | yes |
| 7.0 | 22.478 | 4.84 | −0.872 | 0.02i | 5.177 | 32.12 | −21.89 | −155.15 | −328.14 | no |
| 9.5 | 23.003 | 7.86 | −0.961 | 0.21i | 5.155 | 31.98 | −22.42 | −156.14 | −329.58 | no |

Modes that are imaginary or under 0.1 THz are left out of the sums, and take their entropy with them. So the fit uses the longest run of volumes round the static one in which a real lowest mode keeps a third of its frequency, the share that is left out changes by under 0.05%, the cell relaxed, and the results lie on smooth curves.

The static energy is fitted by a third-order Birch–Murnaghan curve, which gives the calculated pressures within 0.01 GPa, and the phonons' free energy by a parabola, which misses it at 300 K by at most 0.010 meV per atom. Their sum F is least at the equilibrium volume. There B = V·∂²F/∂V², α = (∂s/∂V)/B with s the entropy, and Cp = Cv + T·V·B·α².

| T (K) | Volume (Å³/atom) | B (GPa) | α volume (10⁻⁶/K) | The same to first order | Cp (J/(K mol of atoms)) |
| --- | --- | --- | --- | --- | --- |
| 0 | 21.1546 | 20.5 | 0.0 | 0.0 | 0.000 |
| 50 | 21.1684 | 20.3 | 28.1 | 28.2 | 6.528 |
| 75 | 21.1862 | 20.2 | 39.8 | 40.4 | 11.308 |
| 100 | 21.2099 | 20.0 | 48.1 | 48.9 | 15.042 |
| 125 | 21.2371 | 19.8 | 53.6 | 54.6 | 17.675 |
| 150 | 21.2666 | 19.6 | 57.2 | 58.5 | 19.497 |
| 200 | 21.3300 | 19.3 | 61.2 | 62.9 | 21.697 |
| 250 | 21.3961 | 19.0 | 63.0 | 65.3 | 22.892 |
| 300 | 21.4644 | 18.7 | 63.7 | 66.6 | 23.607 |
| 350 | 21.5327 | 18.4 | 63.8 | 67.5 | 24.069 |
| 400 | 21.6014 | 18.2 | 63.5 | 68.1 | 24.387 |
| 450 | 21.6697 | 17.9 | 62.9 | 68.5 | 24.616 |
| 500 | 21.7376 | 17.7 | 62.1 | 68.7 | 24.787 |
| 600 | 21.8710 | 17.4 | 60.0 | 69.1 | 25.019 |
| 700 | 22.0001 | 17.3 | 57.4 | 69.3 | 25.161 |

By 800 K the least free energy has left the volumes in the fit, and no value is given.

#### Error bars

The first-order calculation was repeated with a supercell of 162 atoms, a mesh of 6×6×4 and strains of ±1.0%. Its lowest mode is 0.08 THz. At 300 K the two runs give the following.

| Run | α along a (10⁻⁶/K) | along b | along c | α volume | γ = αBV/Cv | Static B (GPa) | Cp (J/(K mol of atoms)) | Entropy (J/(K mol of atoms)) |
| --- | --- | --- | --- | --- | --- | --- | --- | --- |
| Main | 11.32 | 20.15 | 27.93 | 66.64 | 0.76 | 21.02 | 23.69 | 32.69 |
| Repeated | 11.49 | 20.44 | 27.81 | 67.02 | 0.77 | 21.04 | 23.70 | 32.71 |

The fit over volume was repeated without an outer volume.

| Fit | B (GPa) | α volume (10⁻⁶/K) |
| --- | --- | --- |
| All volumes | 18.67 | 63.72 |
| Without the smallest | 18.76 | 63.41 |
| Without the largest | 18.61 | 64.69 |

| Value | Source | Arithmetic | Change |
| --- | --- | --- | --- |
| Volume expansion, first order (10⁻⁶/K) | supercell, mesh and strain | 67.02 − 66.64 | 0.38 |
| Volume expansion, first order (10⁻⁶/K) | the two theories | 63.72 − 66.64 | −2.92 |
| Volume expansion, quasi-harmonic over volume (10⁻⁶/K) | the two theories | 66.64 − 63.72 | 2.92 |
| Volume expansion, quasi-harmonic over volume (10⁻⁶/K) | the fit's range | 64.69 − 63.72 | 0.97 |
| Grüneisen parameter, αBV/Cv | supercell, mesh and strain | 0.77 − 0.76 | 0.01 |
| Grüneisen parameter, αBV/Cv | the two theories | −2.92 × 0.0114, which is BV/Cv in 10⁶ K | −0.03 |
| Cp (J/(K mol of atoms)) | supercell, mesh and strain | 23.70 − 23.69 | 0.01 |
| Cp (J/(K mol of atoms)) | the expansion's bar | 2 × 2.94/66.64 × 0.41, which is Cp − Cv | 0.04 |
| Vibrational entropy (J/(K mol of atoms)) | supercell, mesh and strain | 32.71 − 32.69 | 0.02 |
| Static bulk modulus (GPa) | supercell, mesh and strain | 21.04 − 21.02 | 0.02 |
| Bulk modulus, quasi-harmonic over volume (GPa) | the fit's range | 18.76 − 18.67 | 0.09 |

A value's bar is the root of the sum of the squares of its changes, and at least one in the last place that is printed.

### Ordering F3-1073

The ordering (P1, 54 atoms) was taken from DFT and relaxed again in the learned potential, since phonons need a structure at rest in the forces that are used. Its volume went from 20.915 to 21.002 Å³ per atom, a change of 0.4%, and the furthest that an atom moved within the cell was 0.030 Å. The conventional cell is then a = 10.472, b = 10.746 and c = 12.640 Å, with α = 66.5°, β = 74.1° and γ = 60.9°.

The force constants come from moving each of the 54 atoms of the primitive cell by ±0.02 Å along three axes, in a supercell of 324 atoms whose shortest repeat is 19.6 Å. On a mesh of 8×8×6 wave vectors, which avoids Γ, the frequencies reach 9.38 THz and average 5.32 THz. The lowest is 0.12 THz, so none is imaginary.

The mesh's modes are spread as follows, per atom of the crystal. Each mode is divided among the elements by their shares of its kinetic energy.

| Frequency (THz) | All | Cl | Zn | Ni | Mn | Cu |
| --- | --- | --- | --- | --- | --- | --- |
| 0.00 to 0.31 | 0.0010 | 0.0005 | 0.0002 | 0.0001 | 0.0001 | 0.0001 |
| 0.31 to 0.63 | 0.0069 | 0.0037 | 0.0012 | 0.0007 | 0.0007 | 0.0007 |
| 0.63 to 0.94 | 0.0180 | 0.0094 | 0.0033 | 0.0017 | 0.0018 | 0.0019 |
| 0.94 to 1.25 | 0.0339 | 0.0171 | 0.0069 | 0.0029 | 0.0034 | 0.0035 |
| 1.25 to 1.56 | 0.0666 | 0.0313 | 0.0172 | 0.0049 | 0.0069 | 0.0062 |
| 1.56 to 1.88 | 0.0964 | 0.0351 | 0.0370 | 0.0040 | 0.0124 | 0.0079 |
| 1.88 to 2.19 | 0.0891 | 0.0291 | 0.0256 | 0.0048 | 0.0159 | 0.0137 |
| 2.19 to 2.50 | 0.0970 | 0.0299 | 0.0196 | 0.0066 | 0.0133 | 0.0276 |
| 2.50 to 2.81 | 0.0923 | 0.0328 | 0.0202 | 0.0130 | 0.0094 | 0.0170 |
| 2.81 to 3.13 | 0.1205 | 0.0430 | 0.0293 | 0.0190 | 0.0115 | 0.0177 |
| 3.13 to 3.44 | 0.0802 | 0.0312 | 0.0190 | 0.0083 | 0.0101 | 0.0116 |
| 3.44 to 3.75 | 0.0939 | 0.0458 | 0.0183 | 0.0073 | 0.0116 | 0.0110 |
| 3.75 to 4.07 | 0.1279 | 0.0843 | 0.0192 | 0.0065 | 0.0112 | 0.0065 |
| 4.07 to 4.38 | 0.1484 | 0.1046 | 0.0144 | 0.0113 | 0.0110 | 0.0071 |
| 4.38 to 4.69 | 0.1473 | 0.1103 | 0.0119 | 0.0090 | 0.0086 | 0.0075 |
| 4.69 to 5.00 | 0.1444 | 0.1146 | 0.0091 | 0.0094 | 0.0062 | 0.0051 |
| 5.00 to 5.32 | 0.1165 | 0.0986 | 0.0059 | 0.0067 | 0.0027 | 0.0026 |
| 5.32 to 5.63 | 0.1304 | 0.1133 | 0.0066 | 0.0050 | 0.0032 | 0.0023 |
| 5.63 to 5.94 | 0.1214 | 0.1032 | 0.0063 | 0.0050 | 0.0047 | 0.0022 |
| 5.94 to 6.25 | 0.1040 | 0.0841 | 0.0062 | 0.0061 | 0.0053 | 0.0023 |
| 6.25 to 6.57 | 0.1149 | 0.0877 | 0.0052 | 0.0119 | 0.0074 | 0.0026 |
| 6.57 to 6.88 | 0.0876 | 0.0666 | 0.0052 | 0.0085 | 0.0051 | 0.0021 |
| 6.88 to 7.19 | 0.1093 | 0.0821 | 0.0088 | 0.0096 | 0.0063 | 0.0026 |
| 7.19 to 7.51 | 0.1622 | 0.1322 | 0.0071 | 0.0110 | 0.0085 | 0.0034 |
| 7.51 to 7.82 | 0.2298 | 0.1992 | 0.0060 | 0.0130 | 0.0082 | 0.0035 |
| 7.82 to 8.13 | 0.1700 | 0.1370 | 0.0063 | 0.0141 | 0.0079 | 0.0047 |
| 8.13 to 8.44 | 0.1121 | 0.0734 | 0.0087 | 0.0110 | 0.0088 | 0.0102 |
| 8.44 to 8.76 | 0.0992 | 0.0573 | 0.0056 | 0.0079 | 0.0111 | 0.0175 |
| 8.76 to 9.07 | 0.0538 | 0.0296 | 0.0024 | 0.0024 | 0.0075 | 0.0119 |
| 9.07 to 9.38 | 0.0249 | 0.0131 | 0.0006 | 0.0005 | 0.0016 | 0.0091 |

#### Heat capacity and entropy

With x = hν/kT, a mode adds k·x²eˣ/(eˣ − 1)² to the heat capacity, k[x/(eˣ − 1) − ln(1 − e⁻ˣ)] to the entropy, and hν/2 + kT ln(1 − e⁻ˣ) to the free energy. These are averaged over the mesh, and given per atom. The mean square frequency is 33.24 THz², which corresponds to a Debye temperature of (h/k)·√(5⟨ν²⟩/3) = 357 K.

| T (K) | Free energy (meV) | Energy (meV) | Entropy (k) | Cv (k) | Cv (J/(g K)) |
| --- | --- | --- | --- | --- | --- |
| 0 | 33.03 | 33.03 | 0.0000 | 0.0000 | 0.0000 |
| 30 | 32.92 | 33.29 | 0.1427 | 0.3228 | 0.0610 |
| 40 | 32.75 | 33.66 | 0.2651 | 0.5426 | 0.1025 |
| 50 | 32.46 | 34.23 | 0.4114 | 0.7796 | 0.1472 |
| 75 | 31.12 | 36.54 | 0.8381 | 1.3494 | 0.2549 |
| 100 | 28.83 | 39.95 | 1.2907 | 1.7944 | 0.3389 |
| 125 | 25.57 | 44.17 | 1.7269 | 2.1074 | 0.3980 |
| 150 | 21.41 | 48.96 | 2.1314 | 2.3233 | 0.4388 |
| 200 | 10.65 | 59.59 | 2.8393 | 2.5816 | 0.4876 |
| 250 | −2.89 | 71.04 | 3.4316 | 2.7194 | 0.5136 |
| 300 | −18.79 | 82.94 | 3.9352 | 2.8000 | 0.5288 |
| 350 | −36.71 | 95.12 | 4.3709 | 2.8507 | 0.5384 |
| 400 | −56.38 | 107.48 | 4.7539 | 2.8845 | 0.5448 |
| 450 | −77.61 | 119.97 | 5.0951 | 2.9081 | 0.5492 |
| 500 | −100.24 | 132.53 | 5.4024 | 2.9251 | 0.5525 |
| 600 | −149.17 | 157.85 | 5.9379 | 2.9477 | 0.5567 |
| 700 | −202.35 | 183.31 | 6.3934 | 2.9614 | 0.5593 |
| 800 | −259.18 | 208.87 | 6.7894 | 2.9704 | 0.5610 |
| 900 | −319.23 | 234.50 | 7.1397 | 2.9765 | 0.5622 |
| 1000 | −382.13 | 260.17 | 7.4535 | 2.9810 | 0.5630 |

#### Stiffness

The cell was strained by ±0.6% in each of the six Voigt directions, with shears as engineering strains, and its atoms were relaxed each time. x, y and z are the Cartesian axes in which the conventional cell's unit vectors are a = (1.000, 0.000, 0.000), b = (0.486, 0.874, 0.002), c = (0.274, 0.302, 0.913). Stresses are in GPa, and positive in tension.

| Strain | xx | yy | zz | yz | xz | xy | Energy (meV/atom) | Largest shift (Å) |
| --- | --- | --- | --- | --- | --- | --- | --- | --- |
| +xx | 0.561 | 0.150 | 0.054 | 0.000 | 0.000 | −0.001 | 0.225 | 0.009 |
| −xx | −0.583 | −0.151 | −0.056 | 0.000 | 0.000 | 0.001 | 0.231 | 0.009 |
| +yy | 0.147 | 0.401 | 0.049 | 0.005 | 0.000 | 0.003 | 0.162 | 0.010 |
| −yy | −0.154 | −0.422 | −0.052 | −0.005 | 0.000 | −0.002 | 0.168 | 0.010 |
| +zz | 0.052 | 0.048 | 0.148 | 0.001 | 0.000 | 0.000 | 0.062 | 0.009 |
| −zz | −0.059 | −0.054 | −0.164 | −0.002 | 0.000 | 0.000 | 0.066 | 0.009 |
| +yz | −0.001 | 0.005 | −0.001 | 0.034 | −0.001 | 0.000 | 0.016 | 0.009 |
| −yz | −0.001 | −0.005 | −0.003 | −0.034 | 0.001 | 0.000 | 0.016 | 0.008 |
| +xz | 0.000 | −0.001 | −0.002 | −0.001 | 0.032 | −0.001 | 0.016 | 0.009 |
| −xz | 0.000 | −0.001 | −0.002 | 0.001 | −0.032 | 0.001 | 0.016 | 0.009 |
| +xy | −0.002 | 0.001 | 0.000 | 0.000 | −0.001 | 0.150 | 0.059 | 0.008 |
| −xy | 0.000 | −0.005 | 0.000 | −0.001 | 0.001 | −0.150 | 0.059 | 0.008 |

Each column of the stiffness is the difference between two such stresses over 0.012. So C₁₁ = (0.561 − (−0.583))/0.012 = 95.3 GPa. Making the matrix symmetric and giving it the relaxed structure's symmetry changes no entry by more than 0.1 GPa.

| C (GPa) | xx | yy | zz | yz | xz | xy |
| --- | --- | --- | --- | --- | --- | --- |
| xx | 95.3 | 25.1 | 9.2 | 0.0 | 0.0 | −0.2 |
| yy | 25.1 | 68.6 | 8.4 | 0.8 | 0.0 | 0.4 |
| zz | 9.2 | 8.4 | 26.0 | 0.2 | 0.0 | −0.1 |
| yz | 0.0 | 0.8 | 0.2 | 5.7 | −0.2 | 0.1 |
| xz | 0.0 | 0.0 | 0.0 | −0.2 | 5.4 | −0.1 |
| xy | −0.2 | 0.4 | −0.1 | 0.1 | −0.1 | 24.9 |

Its least eigenvalue is 5.3 GPa, so it resists every strain. Its inverse is the compliance S, and one over the sum of S's upper left nine entries is the static bulk modulus under even pressure, 21.1 GPa.

#### Grüneisen parameters

The force constants were calculated again in each of the twelve strained cells. A mode with eigenvector e and angular frequency ω then has γᵢ = −⟨e|∂D/∂εᵢ|e⟩/(2ω²) = −∂ln ω/∂εᵢ, where D is the dynamical matrix, and its volume parameter is the mean of γ along x, y and z. The optical modes at Γ are these. Modes within 0.005 THz share their mean. No separate long-range electric term is added to the phonons, so the splitting of longitudinal from transverse optical modes is missing at Γ and rough near it.

| Mode | THz | Mostly | γ xx | γ yy | γ zz | γ volume |
| --- | --- | --- | --- | --- | --- | --- |
| 4 | 0.69 | Cl 52% | 2.28 | 2.83 | 9.07 | 4.73 |
| 5 | 0.72 | Cl 51% | 2.67 | 2.34 | 9.15 | 4.72 |
| 6 | 1.54 | Cl 49% | 3.01 | 3.11 | 8.92 | 5.01 |
| 7 | 1.69 | Zn 58% | 0.13 | 2.42 | 1.49 | 1.35 |
| 8 | 1.72 | Zn 67% | 0.31 | 1.84 | 1.58 | 1.24 |
| 9 | 1.72 | Zn 65% | 0.31 | 1.84 | 1.58 | 1.24 |
| 10 | 1.76 | Zn 45% | 0.07 | 2.05 | 1.75 | 1.29 |
| 11 | 1.81 | Zn 55% | 0.03 | 1.96 | 1.48 | 1.15 |
| 12 | 1.87 | Mn 37% | 0.39 | 1.01 | 1.55 | 0.98 |
| 13 | 1.92 | Mn 51% | 0.36 | 0.99 | 1.05 | 0.80 |
| 14 | 1.96 | Mn 49% | 0.48 | 1.34 | 1.33 | 1.05 |
| 15 | 2.11 | Cu 50% | 0.34 | 1.28 | 1.02 | 0.88 |
| 16 | 2.15 | Cu 47% | 0.44 | 1.22 | 1.18 | 0.95 |
| 17 | 2.23 | Cu 42% | 0.62 | 1.47 | 1.09 | 1.06 |
| 18 | 2.26 | Cu 47% | 0.29 | 0.98 | 0.74 | 0.67 |
| 19 | 2.38 | Cl 36% | 0.48 | 1.25 | 0.31 | 0.68 |
| 20 | 2.40 | Cl 36% | 0.61 | 1.50 | 0.53 | 0.88 |
| 21 | 2.45 | Cl 38% | 0.39 | 1.34 | 0.48 | 0.74 |
| 22 | 2.46 | Cl 35% | 0.42 | 1.37 | 0.57 | 0.79 |
| 23 | 2.48 | Cl 36% | 0.62 | 1.32 | 0.53 | 0.82 |
| 24 | 2.51 | Cl 34% | 0.72 | 1.49 | 0.38 | 0.86 |
| 25 | 2.52 | Cl 40% | 0.72 | 1.49 | 0.38 | 0.86 |
| 26 | 2.53 | Cl 36% | 0.89 | 1.52 | 0.47 | 0.96 |
| 27 | 2.55 | Cl 36% | 0.62 | 1.36 | 0.36 | 0.78 |
| 28 | 2.59 | Cl 41% | 0.90 | 1.02 | 0.38 | 0.77 |
| 29 | 2.62 | Cl 42% | 1.05 | 1.56 | 0.41 | 1.01 |
| 30 | 2.69 | Cl 40% | 1.28 | 1.53 | 0.48 | 1.09 |
| 31 | 2.74 | Cl 44% | 1.49 | 1.35 | 0.48 | 1.10 |
| 32 | 2.76 | Cl 45% | 1.41 | 1.25 | 0.58 | 1.08 |
| 33 | 3.05 | Cl 35% | 0.56 | 1.47 | 0.41 | 0.81 |
| 34 | 3.07 | Ni 33% | 0.51 | 1.51 | 0.38 | 0.80 |
| 35 | 3.25 | Cl 42% | 0.84 | 3.75 | 0.58 | 1.72 |
| 36 | 3.33 | Cl 42% | 0.79 | 3.69 | 0.58 | 1.68 |
| 37 | 3.43 | Cl 48% | 0.98 | 3.38 | 0.67 | 1.68 |
| 38 | 3.54 | Cl 42% | 0.65 | 2.88 | 0.42 | 1.32 |
| 39 | 3.61 | Cl 68% | 0.61 | 3.15 | 0.94 | 1.57 |
| 40 | 3.67 | Cl 63% | 0.66 | 3.62 | 0.64 | 1.64 |
| 41 | 3.70 | Cl 57% | 0.75 | 3.21 | 0.59 | 1.52 |
| 42 | 3.74 | Cl 68% | 1.09 | 1.91 | 0.56 | 1.19 |
| 43 | 3.78 | Cl 73% | 1.30 | 1.57 | 0.51 | 1.13 |
| 44 | 3.84 | Cl 67% | 1.09 | 1.72 | 0.57 | 1.13 |
| 45 | 3.88 | Cl 79% | 0.97 | 1.44 | 0.58 | 1.00 |
| 46 | 3.92 | Cl 69% | 1.43 | 1.61 | 0.56 | 1.20 |
| 47 | 3.92 | Cl 76% | 1.43 | 1.61 | 0.56 | 1.20 |
| 48 | 3.97 | Cl 61% | 0.82 | 2.07 | 0.60 | 1.16 |
| 49 | 4.02 | Cl 69% | 1.29 | 1.26 | 0.55 | 1.03 |
| 50 | 4.05 | Cl 61% | 1.24 | 1.47 | 0.72 | 1.14 |
| 51 | 4.08 | Cl 62% | 0.92 | 1.32 | 0.44 | 0.89 |
| 52 | 4.09 | Cl 76% | 1.45 | 0.82 | 0.50 | 0.93 |
| 53 | 4.20 | Cl 67% | 0.71 | 1.79 | 0.48 | 0.99 |
| 54 | 4.23 | Cl 66% | 0.70 | 1.59 | 0.66 | 0.98 |
| 55 | 4.25 | Cl 59% | 1.03 | 1.04 | 0.32 | 0.80 |
| 56 | 4.28 | Cl 56% | 0.59 | 1.16 | 0.31 | 0.69 |
| 57 | 4.30 | Cl 58% | 1.31 | 0.96 | 0.43 | 0.90 |
| 58 | 4.31 | Cl 62% | 1.18 | 0.77 | 0.49 | 0.82 |
| 59 | 4.35 | Cl 63% | 0.82 | 0.86 | 0.46 | 0.71 |
| 60 | 4.38 | Cl 68% | 0.82 | 0.72 | 0.41 | 0.65 |
| 61 | 4.39 | Cl 69% | 1.48 | 0.59 | 0.37 | 0.82 |
| 62 | 4.40 | Cl 64% | 0.80 | 1.19 | 0.58 | 0.86 |
| 63 | 4.43 | Cl 61% | 1.55 | 0.67 | 0.36 | 0.86 |
| 64 | 4.45 | Cl 68% | 1.20 | 0.69 | 0.40 | 0.76 |
| 65 | 4.54 | Cl 76% | 1.20 | 0.73 | 0.51 | 0.81 |
| 66 | 4.57 | Cl 70% | 0.99 | 0.86 | 0.44 | 0.76 |
| 67 | 4.61 | Cl 75% | 1.08 | 1.17 | 0.59 | 0.94 |
| 68 | 4.63 | Cl 73% | 0.80 | 1.47 | 0.57 | 0.95 |
| 69 | 4.68 | Cl 82% | 1.25 | 0.85 | 0.45 | 0.85 |
| 70 | 4.70 | Cl 80% | 0.61 | 1.40 | 0.49 | 0.83 |
| 71 | 4.79 | Cl 80% | 0.87 | 1.66 | 0.49 | 1.00 |
| 72 | 4.81 | Cl 81% | 0.83 | 1.55 | 0.45 | 0.94 |
| 73 | 4.94 | Cl 89% | 0.39 | 1.90 | 0.49 | 0.93 |
| 74 | 4.96 | Cl 84% | 0.63 | 1.44 | 0.50 | 0.85 |
| 75 | 5.06 | Cl 69% | 0.61 | 1.79 | 0.47 | 0.96 |
| 76 | 5.11 | Cl 75% | 0.40 | 2.57 | 0.52 | 1.16 |
| 77 | 5.22 | Cl 79% | 0.36 | 2.49 | 0.32 | 1.06 |
| 78 | 5.26 | Cl 82% | 0.74 | 2.10 | 0.41 | 1.08 |
| 79 | 5.32 | Cl 81% | 0.27 | 2.42 | 0.44 | 1.05 |
| 80 | 5.34 | Cl 84% | 0.19 | 2.60 | 0.46 | 1.08 |
| 81 | 5.39 | Cl 88% | 0.87 | 2.19 | 0.50 | 1.18 |
| 82 | 5.45 | Cl 82% | 0.40 | 2.41 | 0.40 | 1.07 |
| 83 | 5.48 | Cl 86% | 1.74 | 1.12 | 0.30 | 1.06 |
| 84 | 5.60 | Cl 85% | 0.98 | 2.14 | 0.27 | 1.13 |
| 85 | 5.68 | Cl 88% | 1.46 | 1.54 | 0.47 | 1.16 |
| 86 | 5.71 | Cl 83% | 1.02 | 1.78 | 0.25 | 1.02 |
| 87 | 5.79 | Cl 83% | 1.31 | 1.59 | 0.40 | 1.10 |
| 88 | 5.82 | Cl 87% | 1.58 | 1.09 | 0.40 | 1.02 |
| 89 | 5.91 | Cl 77% | 2.11 | 1.15 | 0.48 | 1.24 |
| 90 | 5.95 | Cl 81% | 1.73 | 0.93 | 0.43 | 1.03 |
| 91 | 5.99 | Cl 78% | 1.21 | 1.60 | 0.28 | 1.03 |
| 92 | 6.05 | Cl 77% | 1.34 | 1.58 | 0.40 | 1.11 |
| 93 | 6.07 | Cl 82% | 0.70 | 1.59 | 0.32 | 0.87 |
| 94 | 6.08 | Cl 78% | 1.43 | 0.93 | 0.32 | 0.89 |
| 95 | 6.12 | Cl 67% | 1.79 | 0.75 | 0.48 | 1.01 |
| 96 | 6.19 | Cl 80% | 1.76 | 0.46 | 0.29 | 0.84 |
| 97 | 6.23 | Cl 84% | 1.49 | 0.91 | 0.27 | 0.89 |
| 98 | 6.27 | Cl 74% | 0.66 | 1.64 | 0.27 | 0.86 |
| 99 | 6.29 | Cl 82% | 0.79 | 1.70 | 0.38 | 0.96 |
| 100 | 6.31 | Cl 73% | 1.11 | 1.37 | 0.37 | 0.95 |
| 101 | 6.35 | Cl 81% | 0.90 | 1.22 | 0.34 | 0.82 |
| 102 | 6.38 | Cl 77% | 0.76 | 1.92 | 0.36 | 1.01 |
| 103 | 6.41 | Cl 84% | 1.02 | 1.11 | 0.39 | 0.84 |
| 104 | 6.43 | Cl 82% | 1.03 | 0.98 | 0.36 | 0.79 |
| 105 | 6.47 | Cl 80% | 1.07 | 1.32 | 0.40 | 0.93 |
| 106 | 6.53 | Cl 79% | 1.07 | 1.23 | 0.40 | 0.90 |
| 107 | 6.55 | Cl 80% | 1.29 | 1.31 | 0.45 | 1.02 |
| 108 | 6.60 | Cl 78% | 0.87 | 1.38 | 0.34 | 0.86 |
| 109 | 6.68 | Cl 84% | 1.39 | 0.96 | 0.26 | 0.87 |
| 110 | 6.69 | Cl 77% | 1.38 | 0.95 | 0.32 | 0.88 |
| 111 | 6.72 | Cl 75% | 1.23 | 1.25 | 0.39 | 0.96 |
| 112 | 6.75 | Cl 71% | 1.48 | 1.26 | 0.33 | 1.02 |
| 113 | 6.81 | Cl 77% | 1.26 | 1.33 | 0.37 | 0.99 |
| 114 | 6.85 | Cl 86% | 2.08 | 0.43 | 0.32 | 0.94 |
| 115 | 6.87 | Cl 74% | 1.83 | 0.58 | 0.37 | 0.93 |
| 116 | 6.92 | Cl 76% | 1.94 | 0.68 | 0.35 | 0.99 |
| 117 | 6.98 | Cl 75% | 1.84 | 0.53 | 0.41 | 0.93 |
| 118 | 7.03 | Cl 68% | 2.37 | 0.32 | 0.43 | 1.04 |
| 119 | 7.10 | Cl 70% | 1.45 | 0.63 | 0.40 | 0.83 |
| 120 | 7.16 | Cl 71% | 2.17 | 0.25 | 0.38 | 0.94 |
| 121 | 7.33 | Cl 73% | 1.97 | 0.32 | 0.31 | 0.87 |
| 122 | 7.37 | Cl 92% | 1.31 | 0.55 | 0.28 | 0.71 |
| 123 | 7.39 | Cl 89% | 1.40 | 0.45 | 0.31 | 0.72 |
| 124 | 7.41 | Cl 81% | 1.52 | 0.42 | 0.32 | 0.75 |
| 125 | 7.44 | Cl 84% | 1.44 | 0.47 | 0.34 | 0.75 |
| 126 | 7.49 | Cl 90% | 1.43 | 0.50 | 0.27 | 0.73 |
| 127 | 7.51 | Cl 88% | 1.14 | 0.56 | 0.35 | 0.68 |
| 128 | 7.52 | Cl 83% | 1.51 | 0.39 | 0.40 | 0.76 |
| 129 | 7.55 | Cl 92% | 1.20 | 0.32 | 0.35 | 0.63 |
| 130 | 7.56 | Cl 90% | 1.20 | 0.32 | 0.35 | 0.63 |
| 131 | 7.57 | Cl 91% | 1.18 | 0.50 | 0.38 | 0.69 |
| 132 | 7.60 | Cl 92% | 0.98 | 0.58 | 0.38 | 0.65 |
| 133 | 7.65 | Cl 94% | 1.04 | 0.48 | 0.41 | 0.64 |
| 134 | 7.67 | Cl 93% | 0.98 | 0.44 | 0.37 | 0.60 |
| 135 | 7.68 | Cl 92% | 1.17 | 0.48 | 0.40 | 0.68 |
| 136 | 7.74 | Cl 94% | 1.06 | 0.41 | 0.34 | 0.60 |
| 137 | 7.77 | Cl 95% | 1.06 | 0.39 | 0.41 | 0.62 |
| 138 | 7.78 | Cl 92% | 1.21 | 0.34 | 0.31 | 0.62 |
| 139 | 7.79 | Cl 83% | 1.26 | 0.53 | 0.35 | 0.71 |
| 140 | 7.80 | Cl 88% | 1.03 | 0.45 | 0.35 | 0.61 |
| 141 | 7.87 | Cl 94% | 0.87 | 0.39 | 0.41 | 0.56 |
| 142 | 7.94 | Cl 94% | 0.79 | 0.26 | 0.28 | 0.44 |
| 143 | 7.96 | Cl 94% | 0.86 | 0.36 | 0.29 | 0.50 |
| 144 | 8.00 | Cl 74% | 1.39 | 0.44 | 0.30 | 0.71 |
| 145 | 8.04 | Cl 70% | 1.66 | 0.26 | 0.31 | 0.74 |
| 146 | 8.09 | Cl 65% | 1.62 | 0.24 | 0.25 | 0.70 |
| 147 | 8.15 | Cl 67% | 1.39 | 0.29 | 0.29 | 0.66 |
| 148 | 8.19 | Cl 65% | 1.49 | 0.39 | 0.40 | 0.76 |
| 149 | 8.27 | Cl 76% | 1.29 | 0.17 | 0.45 | 0.64 |
| 150 | 8.34 | Cl 62% | 1.54 | 0.23 | 0.23 | 0.67 |
| 151 | 8.39 | Cl 65% | 1.28 | 0.31 | 0.30 | 0.63 |
| 152 | 8.51 | Cl 56% | 1.39 | 0.15 | 0.08 | 0.54 |
| 153 | 8.54 | Cl 56% | 1.35 | 0.28 | 0.21 | 0.61 |
| 154 | 8.58 | Cl 59% | 1.32 | 0.37 | 0.13 | 0.60 |
| 155 | 8.62 | Cl 57% | 1.20 | 0.26 | 0.23 | 0.56 |
| 156 | 8.66 | Cl 58% | 1.29 | 0.10 | 0.22 | 0.54 |
| 157 | 8.70 | Cl 57% | 1.36 | 0.22 | 0.27 | 0.62 |
| 158 | 8.82 | Cl 56% | 1.21 | 0.25 | 0.25 | 0.57 |
| 159 | 8.89 | Cl 56% | 1.34 | 0.14 | 0.33 | 0.60 |
| 160 | 9.00 | Cl 55% | 1.28 | 0.00 | 0.24 | 0.51 |
| 161 | 9.13 | Cl 53% | 1.20 | 0.11 | 0.24 | 0.52 |
| 162 | 9.39 | Cl 50% | 1.05 | 0.08 | 0.21 | 0.45 |

Over the whole mesh, with the branches numbered by frequency at each wave vector:

| Branch | Range (THz) | Mean γ | Its standard deviation | Heat capacity at 300 K (k) | Mostly |
| --- | --- | --- | --- | --- | --- |
| 1 | 0.12 to 1.17 | 2.64 | 1.01 | 0.999 | Cl 52% |
| 2 | 0.19 to 1.27 | 2.01 | 0.93 | 0.998 | Cl 51% |
| 3 | 0.34 to 1.39 | 2.37 | 0.78 | 0.997 | Cl 50% |
| 4 | 0.68 to 1.49 | 2.45 | 0.85 | 0.997 | Cl 49% |
| 5 | 0.75 to 1.51 | 2.44 | 0.88 | 0.996 | Cl 48% |
| 6 | 1.13 to 1.58 | 2.70 | 1.17 | 0.995 | Cl 47% |
| 7 | 1.42 to 1.69 | 1.92 | 0.71 | 0.995 | Cl 43% |
| 8 | 1.50 to 1.73 | 1.74 | 0.41 | 0.995 | Cl 42% |
| 9 | 1.56 to 1.79 | 1.44 | 0.26 | 0.994 | Cl 39% |
| 10 | 1.62 to 1.83 | 1.46 | 0.23 | 0.994 | Zn 37% |
| 11 | 1.70 to 1.87 | 1.25 | 0.15 | 0.993 | Zn 42% |
| 12 | 1.71 to 1.93 | 1.24 | 0.14 | 0.993 | Zn 42% |
| 13 | 1.83 to 2.01 | 1.06 | 0.19 | 0.992 | Zn 39% |
| 14 | 1.89 to 2.05 | 1.08 | 0.20 | 0.992 | Cl 32% |
| 15 | 1.95 to 2.19 | 1.08 | 0.27 | 0.991 | Cl 35% |
| 16 | 1.98 to 2.23 | 1.06 | 0.21 | 0.991 | Cl 34% |
| 17 | 2.09 to 2.33 | 1.00 | 0.16 | 0.990 | Cl 33% |
| 18 | 2.12 to 2.37 | 1.01 | 0.15 | 0.990 | Cl 31% |
| 19 | 2.18 to 2.44 | 0.99 | 0.20 | 0.989 | Cl 31% |
| 20 | 2.21 to 2.45 | 0.96 | 0.20 | 0.988 | Cu 32% |
| 21 | 2.29 to 2.58 | 0.92 | 0.16 | 0.988 | Cl 30% |
| 22 | 2.34 to 2.63 | 0.95 | 0.17 | 0.987 | Cl 32% |
| 23 | 2.44 to 2.64 | 0.97 | 0.18 | 0.986 | Cl 33% |
| 24 | 2.46 to 2.67 | 1.02 | 0.24 | 0.986 | Cl 32% |
| 25 | 2.52 to 2.83 | 1.02 | 0.26 | 0.985 | Cl 37% |
| 26 | 2.53 to 2.86 | 1.05 | 0.24 | 0.984 | Cl 37% |
| 27 | 2.56 to 2.95 | 0.95 | 0.15 | 0.983 | Cl 36% |
| 28 | 2.60 to 2.97 | 0.96 | 0.18 | 0.983 | Cl 36% |
| 29 | 2.66 to 3.05 | 0.86 | 0.20 | 0.982 | Cl 36% |
| 30 | 2.70 to 3.08 | 0.87 | 0.17 | 0.982 | Cl 36% |
| 31 | 2.75 to 3.11 | 0.95 | 0.14 | 0.981 | Cl 36% |
| 32 | 2.79 to 3.12 | 0.94 | 0.13 | 0.981 | Cl 36% |
| 33 | 2.98 to 3.18 | 0.94 | 0.12 | 0.980 | Cl 36% |
| 34 | 3.04 to 3.21 | 0.94 | 0.13 | 0.980 | Cl 36% |
| 35 | 3.09 to 3.32 | 1.09 | 0.27 | 0.978 | Cl 38% |
| 36 | 3.12 to 3.39 | 1.13 | 0.28 | 0.978 | Cl 39% |
| 37 | 3.25 to 3.47 | 1.18 | 0.24 | 0.976 | Cl 42% |
| 38 | 3.27 to 3.54 | 1.13 | 0.21 | 0.976 | Cl 42% |
| 39 | 3.37 to 3.63 | 1.15 | 0.24 | 0.974 | Cl 46% |
| 40 | 3.39 to 3.67 | 1.16 | 0.22 | 0.974 | Cl 45% |
| 41 | 3.47 to 3.71 | 1.11 | 0.20 | 0.973 | Cl 49% |
| 42 | 3.50 to 3.78 | 1.14 | 0.20 | 0.972 | Cl 51% |
| 43 | 3.63 to 3.84 | 1.20 | 0.17 | 0.971 | Cl 57% |
| 44 | 3.67 to 3.88 | 1.18 | 0.15 | 0.970 | Cl 59% |
| 45 | 3.72 to 3.93 | 1.13 | 0.12 | 0.969 | Cl 62% |
| 46 | 3.78 to 3.99 | 1.17 | 0.11 | 0.968 | Cl 65% |
| 47 | 3.82 to 4.01 | 1.19 | 0.11 | 0.968 | Cl 68% |
| 48 | 3.87 to 4.05 | 1.16 | 0.12 | 0.967 | Cl 67% |
| 49 | 3.91 to 4.10 | 1.08 | 0.09 | 0.966 | Cl 65% |
| 50 | 3.96 to 4.13 | 1.10 | 0.09 | 0.966 | Cl 68% |
| 51 | 4.02 to 4.18 | 1.07 | 0.09 | 0.965 | Cl 70% |
| 52 | 4.06 to 4.20 | 1.06 | 0.07 | 0.964 | Cl 71% |
| 53 | 4.09 to 4.24 | 1.03 | 0.10 | 0.964 | Cl 70% |
| 54 | 4.10 to 4.27 | 1.03 | 0.10 | 0.963 | Cl 70% |
| 55 | 4.19 to 4.30 | 1.01 | 0.12 | 0.962 | Cl 72% |
| 56 | 4.22 to 4.33 | 1.01 | 0.09 | 0.962 | Cl 72% |
| 57 | 4.28 to 4.37 | 1.00 | 0.10 | 0.961 | Cl 70% |
| 58 | 4.31 to 4.40 | 1.00 | 0.13 | 0.960 | Cl 71% |
| 59 | 4.33 to 4.48 | 1.01 | 0.12 | 0.960 | Cl 73% |
| 60 | 4.36 to 4.51 | 0.99 | 0.12 | 0.959 | Cl 74% |
| 61 | 4.39 to 4.57 | 0.97 | 0.14 | 0.958 | Cl 74% |
| 62 | 4.40 to 4.61 | 0.95 | 0.12 | 0.958 | Cl 75% |
| 63 | 4.43 to 4.65 | 0.96 | 0.12 | 0.957 | Cl 77% |
| 64 | 4.49 to 4.67 | 0.92 | 0.14 | 0.956 | Cl 75% |
| 65 | 4.53 to 4.73 | 0.89 | 0.11 | 0.955 | Cl 76% |
| 66 | 4.58 to 4.77 | 0.94 | 0.09 | 0.955 | Cl 76% |
| 67 | 4.60 to 4.80 | 0.90 | 0.10 | 0.954 | Cl 77% |
| 68 | 4.64 to 4.86 | 0.92 | 0.09 | 0.953 | Cl 77% |
| 69 | 4.69 to 4.88 | 0.87 | 0.08 | 0.952 | Cl 77% |
| 70 | 4.70 to 4.92 | 0.89 | 0.07 | 0.952 | Cl 78% |
| 71 | 4.79 to 4.96 | 0.90 | 0.07 | 0.951 | Cl 79% |
| 72 | 4.82 to 4.99 | 0.92 | 0.07 | 0.950 | Cl 79% |
| 73 | 4.90 to 5.01 | 0.93 | 0.07 | 0.949 | Cl 83% |
| 74 | 4.94 to 5.06 | 0.99 | 0.07 | 0.948 | Cl 84% |
| 75 | 4.99 to 5.10 | 0.96 | 0.07 | 0.948 | Cl 83% |
| 76 | 5.04 to 5.13 | 0.99 | 0.10 | 0.947 | Cl 83% |
| 77 | 5.11 to 5.21 | 1.04 | 0.08 | 0.946 | Cl 84% |
| 78 | 5.16 to 5.27 | 0.99 | 0.05 | 0.944 | Cl 85% |
| 79 | 5.20 to 5.33 | 1.00 | 0.07 | 0.943 | Cl 86% |
| 80 | 5.25 to 5.36 | 1.04 | 0.07 | 0.942 | Cl 87% |
| 81 | 5.28 to 5.39 | 1.05 | 0.07 | 0.941 | Cl 87% |
| 82 | 5.32 to 5.44 | 1.02 | 0.09 | 0.941 | Cl 87% |
| 83 | 5.36 to 5.47 | 0.99 | 0.07 | 0.940 | Cl 86% |
| 84 | 5.39 to 5.57 | 1.01 | 0.09 | 0.939 | Cl 87% |
| 85 | 5.43 to 5.69 | 0.97 | 0.06 | 0.937 | Cl 87% |
| 86 | 5.47 to 5.73 | 0.97 | 0.06 | 0.937 | Cl 86% |
| 87 | 5.50 to 5.79 | 0.97 | 0.07 | 0.935 | Cl 86% |
| 88 | 5.55 to 5.82 | 0.96 | 0.06 | 0.935 | Cl 86% |
| 89 | 5.59 to 5.92 | 0.95 | 0.07 | 0.933 | Cl 85% |
| 90 | 5.61 to 5.95 | 0.96 | 0.07 | 0.932 | Cl 86% |
| 91 | 5.65 to 6.01 | 0.94 | 0.07 | 0.931 | Cl 84% |
| 92 | 5.66 to 6.04 | 0.98 | 0.06 | 0.930 | Cl 83% |
| 93 | 5.70 to 6.07 | 0.96 | 0.06 | 0.929 | Cl 83% |
| 94 | 5.72 to 6.09 | 0.95 | 0.05 | 0.928 | Cl 83% |
| 95 | 5.80 to 6.15 | 0.96 | 0.06 | 0.927 | Cl 83% |
| 96 | 5.84 to 6.21 | 0.98 | 0.07 | 0.926 | Cl 83% |
| 97 | 5.89 to 6.23 | 0.95 | 0.08 | 0.925 | Cl 83% |
| 98 | 5.97 to 6.26 | 0.97 | 0.07 | 0.924 | Cl 82% |
| 99 | 6.08 to 6.31 | 0.96 | 0.08 | 0.922 | Cl 80% |
| 100 | 6.14 to 6.35 | 0.97 | 0.09 | 0.921 | Cl 79% |
| 101 | 6.29 to 6.42 | 0.98 | 0.07 | 0.918 | Cl 77% |
| 102 | 6.32 to 6.47 | 0.98 | 0.08 | 0.917 | Cl 76% |
| 103 | 6.37 to 6.53 | 0.98 | 0.08 | 0.916 | Cl 76% |
| 104 | 6.40 to 6.57 | 0.97 | 0.05 | 0.915 | Cl 76% |
| 105 | 6.44 to 6.63 | 0.97 | 0.05 | 0.914 | Cl 75% |
| 106 | 6.47 to 6.69 | 0.96 | 0.06 | 0.913 | Cl 75% |
| 107 | 6.51 to 6.78 | 0.98 | 0.06 | 0.910 | Cl 77% |
| 108 | 6.57 to 6.81 | 0.97 | 0.07 | 0.909 | Cl 76% |
| 109 | 6.67 to 6.96 | 0.95 | 0.05 | 0.906 | Cl 76% |
| 110 | 6.69 to 7.02 | 0.91 | 0.07 | 0.905 | Cl 76% |
| 111 | 6.73 to 7.09 | 0.88 | 0.08 | 0.904 | Cl 76% |
| 112 | 6.76 to 7.15 | 0.87 | 0.06 | 0.902 | Cl 75% |
| 113 | 6.81 to 7.18 | 0.88 | 0.05 | 0.901 | Cl 76% |
| 114 | 6.85 to 7.21 | 0.90 | 0.05 | 0.900 | Cl 76% |
| 115 | 6.88 to 7.26 | 0.86 | 0.05 | 0.899 | Cl 76% |
| 116 | 6.93 to 7.30 | 0.84 | 0.06 | 0.897 | Cl 76% |
| 117 | 6.99 to 7.33 | 0.79 | 0.07 | 0.896 | Cl 77% |
| 118 | 7.06 to 7.38 | 0.81 | 0.09 | 0.895 | Cl 77% |
| 119 | 7.12 to 7.41 | 0.78 | 0.08 | 0.894 | Cl 77% |
| 120 | 7.17 to 7.43 | 0.76 | 0.08 | 0.893 | Cl 80% |
| 121 | 7.32 to 7.46 | 0.75 | 0.06 | 0.891 | Cl 82% |
| 122 | 7.34 to 7.47 | 0.74 | 0.04 | 0.890 | Cl 84% |
| 123 | 7.39 to 7.50 | 0.73 | 0.04 | 0.890 | Cl 86% |
| 124 | 7.41 to 7.53 | 0.73 | 0.03 | 0.889 | Cl 82% |
| 125 | 7.43 to 7.57 | 0.72 | 0.04 | 0.888 | Cl 83% |
| 126 | 7.47 to 7.60 | 0.73 | 0.04 | 0.887 | Cl 83% |
| 127 | 7.50 to 7.62 | 0.72 | 0.04 | 0.887 | Cl 84% |
| 128 | 7.52 to 7.65 | 0.70 | 0.05 | 0.886 | Cl 86% |
| 129 | 7.55 to 7.67 | 0.69 | 0.04 | 0.885 | Cl 88% |
| 130 | 7.56 to 7.70 | 0.66 | 0.04 | 0.885 | Cl 88% |
| 131 | 7.58 to 7.72 | 0.66 | 0.04 | 0.884 | Cl 88% |
| 132 | 7.60 to 7.75 | 0.67 | 0.04 | 0.884 | Cl 86% |
| 133 | 7.61 to 7.77 | 0.67 | 0.04 | 0.883 | Cl 87% |
| 134 | 7.65 to 7.79 | 0.68 | 0.04 | 0.882 | Cl 87% |
| 135 | 7.68 to 7.82 | 0.66 | 0.03 | 0.881 | Cl 86% |
| 136 | 7.72 to 7.85 | 0.67 | 0.04 | 0.880 | Cl 86% |
| 137 | 7.74 to 7.88 | 0.66 | 0.04 | 0.880 | Cl 86% |
| 138 | 7.75 to 7.90 | 0.65 | 0.03 | 0.879 | Cl 86% |
| 139 | 7.77 to 7.92 | 0.65 | 0.04 | 0.878 | Cl 85% |
| 140 | 7.80 to 7.95 | 0.64 | 0.05 | 0.877 | Cl 84% |
| 141 | 7.85 to 7.97 | 0.57 | 0.05 | 0.876 | Cl 88% |
| 142 | 7.91 to 8.00 | 0.58 | 0.07 | 0.875 | Cl 86% |
| 143 | 7.94 to 8.02 | 0.60 | 0.07 | 0.875 | Cl 84% |
| 144 | 7.98 to 8.04 | 0.63 | 0.06 | 0.874 | Cl 82% |
| 145 | 8.01 to 8.08 | 0.68 | 0.05 | 0.873 | Cl 73% |
| 146 | 8.06 to 8.14 | 0.69 | 0.04 | 0.871 | Cl 70% |
| 147 | 8.10 to 8.18 | 0.70 | 0.03 | 0.870 | Cl 66% |
| 148 | 8.13 to 8.21 | 0.69 | 0.04 | 0.869 | Cl 67% |
| 149 | 8.20 to 8.29 | 0.68 | 0.03 | 0.867 | Cl 68% |
| 150 | 8.23 to 8.34 | 0.64 | 0.03 | 0.865 | Cl 65% |
| 151 | 8.29 to 8.42 | 0.62 | 0.03 | 0.864 | Cl 66% |
| 152 | 8.33 to 8.52 | 0.61 | 0.03 | 0.862 | Cl 62% |
| 153 | 8.36 to 8.54 | 0.62 | 0.03 | 0.861 | Cl 60% |
| 154 | 8.42 to 8.58 | 0.62 | 0.03 | 0.859 | Cl 59% |
| 155 | 8.48 to 8.68 | 0.60 | 0.03 | 0.858 | Cl 58% |
| 156 | 8.54 to 8.71 | 0.57 | 0.04 | 0.856 | Cl 58% |
| 157 | 8.58 to 8.75 | 0.58 | 0.02 | 0.854 | Cl 57% |
| 158 | 8.65 to 8.83 | 0.58 | 0.02 | 0.852 | Cl 56% |
| 159 | 8.72 to 8.90 | 0.56 | 0.03 | 0.849 | Cl 56% |
| 160 | 8.80 to 9.05 | 0.53 | 0.02 | 0.846 | Cl 54% |
| 161 | 8.97 to 9.12 | 0.52 | 0.02 | 0.842 | Cl 54% |
| 162 | 9.24 to 9.38 | 0.33 | 0.03 | 0.834 | Cl 52% |

#### Expansion to first order

Warming at a fixed cell builds up a thermal pressure, positive in compression, whose slope with temperature is Σ c·γᵢ/V over the modes, where c is a mode's heat capacity. Letting the cell yield turns that into α = S·Σ c·γ/V. At 300 K, Cv = 2.8000 k per atom and V = 21.002 Å³ per atom, so Cv/V = 1.8407 MPa/K.

| Direction | γ, weighted by heat capacity | Thermal pressure's slope (MPa/K) | α (10⁻⁶/K) |
| --- | --- | --- | --- |
| xx | 1.085 | 1.996 | 11.18 |
| yy | 1.241 | 2.285 | 25.43 |
| zz | 0.621 | 1.143 | 31.81 |
| yz | −0.011 | −0.021 | −8.54 |
| xz | −0.007 | −0.012 | −2.54 |
| xy | −0.033 | −0.060 | −2.70 |

The first three add up to a volume coefficient of 68.4×10⁻⁶/K, and the shears are engineering strains. The tensor's principal values are 10.9, 23.5, 34.0×10⁻⁶/K. Zero-point motion alone swells the static cell by 0.72% in volume. The heat capacity at constant pressure adds T·V·α·C·α, which is 0.0535 k per atom at 300 K.

| T (K) | γ = αBV/Cv | α along a (10⁻⁶/K) | along b | along c | α volume | Volume over the static one (%) | Cp (J/(K mol of atoms)) |
| --- | --- | --- | --- | --- | --- | --- | --- |
| 30 | 1.678 | −0.30 | 2.74 | 10.59 | 16.91 | 0.743 | 2.686 |
| 40 | 1.380 | 0.00 | 4.90 | 12.97 | 23.38 | 0.763 | 4.518 |
| 50 | 1.207 | 0.60 | 7.10 | 14.77 | 29.36 | 0.790 | 6.494 |
| 75 | 0.993 | 2.86 | 11.77 | 18.24 | 41.83 | 0.880 | 11.259 |
| 100 | 0.902 | 5.13 | 14.91 | 20.75 | 50.52 | 0.996 | 14.998 |
| 125 | 0.856 | 6.90 | 16.91 | 22.51 | 56.30 | 1.130 | 17.645 |
| 150 | 0.830 | 8.19 | 18.21 | 23.73 | 60.17 | 1.276 | 19.486 |
| 200 | 0.803 | 9.78 | 19.69 | 25.21 | 64.68 | 1.589 | 21.727 |
| 250 | 0.790 | 10.66 | 20.46 | 26.00 | 67.04 | 1.919 | 22.966 |
| 300 | 0.783 | 11.18 | 20.89 | 26.46 | 68.41 | 2.258 | 23.725 |
| 350 | 0.778 | 11.51 | 21.17 | 26.76 | 69.27 | 2.602 | 24.234 |
| 400 | 0.776 | 11.73 | 21.35 | 26.95 | 69.84 | 2.950 | 24.602 |
| 450 | 0.774 | 11.88 | 21.47 | 27.09 | 70.24 | 3.300 | 24.884 |
| 500 | 0.772 | 11.99 | 21.56 | 27.19 | 70.52 | 3.652 | 25.111 |
| 600 | 0.771 | 12.14 | 21.68 | 27.32 | 70.90 | 4.360 | 25.467 |
| 700 | 0.769 | 12.23 | 21.75 | 27.40 | 71.13 | 5.070 | 25.748 |
| 800 | 0.769 | 12.29 | 21.80 | 27.45 | 71.28 | 5.782 | 25.990 |

Under 30 K the mesh is too coarse for the few modes that count. By 900 K the strain from warming has passed 1.7% in the mean or 3% in one direction, and a theory of first order gives no value.

#### The quasi-harmonic approximation over volume

At each of these volumes the cell's shape and the atoms were relaxed in the static potential, and the phonons were calculated again. Energies are in meV per atom, the static one being measured from the static minimum.

| Change (%) | Volume (Å³/atom) | Static energy | Static pressure (GPa) | Lowest mode (THz) | Mean (THz) | Phonons' free energy at 0 K | 300 K | 600 K | 900 K | In the fit |
| --- | --- | --- | --- | --- | --- | --- | --- | --- | --- | --- |
| −3.5 | 20.267 | 1.97 | 0.920 | 0.15 | 5.454 | 33.84 | −16.41 | −144.58 | −312.41 | yes |
| −2.0 | 20.582 | 0.60 | 0.480 | 0.14 | 5.394 | 33.46 | −17.48 | −146.64 | −315.47 | yes |
| −1.0 | 20.792 | 0.14 | 0.225 | 0.13 | 5.357 | 33.23 | −18.15 | −147.93 | −317.39 | yes |
| 0.0 | 21.002 | 0.00 | 0.000 | 0.12 | 5.324 | 33.03 | −18.79 | −149.17 | −319.23 | yes |
| 1.0 | 21.212 | 0.13 | −0.197 | 0.11 | 5.293 | 32.83 | −19.40 | −150.34 | −320.98 | yes |
| 2.0 | 21.422 | 0.50 | −0.366 | 0.10 | 5.266 | 32.67 | −19.95 | −151.41 | −322.58 | yes |
| 3.5 | 21.737 | 1.44 | −0.574 | 0.09 | 5.230 | 32.45 | −20.69 | −152.85 | −324.72 | yes |
| 5.0 | 22.052 | 2.73 | −0.732 | 0.07 | 5.202 | 32.27 | −21.34 | −154.10 | −326.59 | yes |
| 7.0 | 22.472 | 4.85 | −0.874 | 0.16i | 5.173 | 32.09 | −22.02 | −155.42 | −328.53 | no |
| 9.5 | 22.997 | 7.89 | −0.965 | 0.25i | 5.151 | 31.95 | −22.60 | −156.52 | −330.16 | no |

Modes that are imaginary or under 0.1 THz are left out of the sums, and take their entropy with them. So the fit uses the longest run of volumes round the static one in which a real lowest mode keeps a third of its frequency, the share that is left out changes by under 0.05%, the cell relaxed, and the results lie on smooth curves.

The static energy is fitted by a third-order Birch–Murnaghan curve, which gives the calculated pressures within 0.01 GPa, and the phonons' free energy by a parabola, which misses it at 300 K by at most 0.013 meV per atom. Their sum F is least at the equilibrium volume. There B = V·∂²F/∂V², α = (∂s/∂V)/B with s the entropy, and Cp = Cv + T·V·B·α².

| T (K) | Volume (Å³/atom) | B (GPa) | α volume (10⁻⁶/K) | The same to first order | Cp (J/(K mol of atoms)) |
| --- | --- | --- | --- | --- | --- |
| 0 | 21.1504 | 20.6 | 0.0 | 0.0 | 0.000 |
| 50 | 21.1647 | 20.4 | 28.9 | 29.4 | 6.550 |
| 75 | 21.1834 | 20.2 | 41.0 | 41.8 | 11.322 |
| 100 | 21.2075 | 20.0 | 49.4 | 50.5 | 15.052 |
| 125 | 21.2352 | 19.9 | 54.9 | 56.3 | 17.683 |
| 150 | 21.2655 | 19.7 | 58.6 | 60.2 | 19.505 |
| 200 | 21.3302 | 19.3 | 62.6 | 64.7 | 21.707 |
| 250 | 21.3981 | 19.0 | 64.3 | 67.0 | 22.903 |
| 300 | 21.4677 | 18.7 | 65.0 | 68.4 | 23.620 |
| 350 | 21.5378 | 18.4 | 65.1 | 69.3 | 24.084 |
| 400 | 21.6074 | 18.2 | 64.7 | 69.8 | 24.403 |
| 450 | 21.6775 | 18.0 | 64.0 | 70.2 | 24.632 |
| 500 | 21.7462 | 17.8 | 63.2 | 70.5 | 24.803 |
| 600 | 21.8819 | 17.5 | 60.9 | 70.9 | 25.035 |
| 700 | 22.0126 | 17.3 | 58.2 | 71.1 | 25.177 |

By 800 K the least free energy has left the volumes in the fit, and no value is given.

#### Error bars

The first-order calculation was repeated with a supercell of 162 atoms, a mesh of 6×6×4 and strains of ±1.0%. Its lowest mode is 0.15 THz. At 300 K the two runs give the following.

| Run | α along a (10⁻⁶/K) | along b | along c | α volume | γ = αBV/Cv | Static B (GPa) | Cp (J/(K mol of atoms)) | Entropy (J/(K mol of atoms)) |
| --- | --- | --- | --- | --- | --- | --- | --- | --- |
| Main | 11.18 | 20.89 | 26.46 | 68.41 | 0.78 | 21.06 | 23.73 | 32.72 |
| Repeated | 11.29 | 21.04 | 27.46 | 69.25 | 0.79 | 21.09 | 23.74 | 32.74 |

The fit over volume was repeated without an outer volume.

| Fit | B (GPa) | α volume (10⁻⁶/K) |
| --- | --- | --- |
| All volumes | 18.70 | 65.02 |
| Without the smallest | 18.88 | 64.34 |
| Without the largest | 18.63 | 65.93 |

| Value | Source | Arithmetic | Change |
| --- | --- | --- | --- |
| Volume expansion, first order (10⁻⁶/K) | supercell, mesh and strain | 69.25 − 68.41 | 0.84 |
| Volume expansion, first order (10⁻⁶/K) | the two theories | 65.02 − 68.41 | −3.39 |
| Volume expansion, quasi-harmonic over volume (10⁻⁶/K) | the two theories | 68.41 − 65.02 | 3.39 |
| Volume expansion, quasi-harmonic over volume (10⁻⁶/K) | the fit's range | 65.93 − 65.02 | 0.91 |
| Grüneisen parameter, αBV/Cv | supercell, mesh and strain | 0.79 − 0.78 | 0.01 |
| Grüneisen parameter, αBV/Cv | the two theories | −3.39 × 0.0114, which is BV/Cv in 10⁶ K | −0.04 |
| Cp (J/(K mol of atoms)) | supercell, mesh and strain | 23.74 − 23.73 | 0.01 |
| Cp (J/(K mol of atoms)) | the expansion's bar | 2 × 3.49/68.41 × 0.44, which is Cp − Cv | 0.04 |
| Vibrational entropy (J/(K mol of atoms)) | supercell, mesh and strain | 32.74 − 32.72 | 0.02 |
| Static bulk modulus (GPa) | supercell, mesh and strain | 21.09 − 21.06 | 0.03 |
| Bulk modulus, quasi-harmonic over volume (GPa) | the fit's range | 18.88 − 18.70 | 0.18 |

A value's bar is the root of the sum of the squares of its changes, and at least one in the last place that is printed.

### The polymorph's values

| At 300 K | Value | Error bar | The bar covers | Spread among orderings |
| --- | --- | --- | --- | --- |
| Volume expansion, first order (10⁻⁶/K) | 66.8 | ±2.8 | supercell, mesh and strain; the two theories; the overall force ratio to DFT (for some orderings) | 0.4 |
| Volume expansion, quasi-harmonic over volume (10⁻⁶/K) | 64.0 | ±3.2 | the two theories; the fit's range; the overall force ratio to DFT (for some orderings) | 0.3 |
| Grüneisen parameter, αBV/Cv | 0.76 | ±0.03 | supercell, mesh and strain; the two theories; the overall force ratio to DFT (for some orderings) | 0.01 |
| Cp (J/(K mol of atoms)) | 23.70 | ±0.04 | supercell, mesh and strain; the expansion's bar | 0.01 |
| Vibrational entropy (J/(K mol of atoms)) | 32.68 | ±0.04 | supercell, mesh and strain; the overall force ratio to DFT (for some orderings) | 0.02 |
| Static bulk modulus (GPa) | 21.1 | ±0.1 | supercell, mesh and strain; the overall force ratio to DFT (for some orderings) | 0.1 |
| Bulk modulus, quasi-harmonic over volume (GPa) | 18.7 | ±0.2 | the fit's range; the overall force ratio to DFT (for some orderings) | 0.0 |
| Cp (J/(g K)) | 0.538 | ±0.001 | supercell, mesh and strain; the expansion's bar | 0.000 |
| Debye temperature of the hot limit, from the mean square frequency (K) | 357 | not calculated | nothing | 0 |

The linear expansion of ordering F3-279 at 300 K, to first order and in 10⁻⁶/K, is:

| Run | Along a | Along b | Along c | Least principal value | Middle | Greatest |
| --- | --- | --- | --- | --- | --- | --- |
| Main | 11.8 | 20.9 | 26.2 | 11.8 | 21.7 | 33.2 |
| Repeated with other settings | 11.7 | 21.0 | 26.9 | 11.7 | 21.9 | 33.8 |

As a test, six supercells were drawn from the harmonic phonons' own distribution of displacements, with zero-point motion. This is the rms force that the harmonic constants miss in them, as a share of the whole, at the first of 100, 300 and 600 K where it passes 40%. A large share need not shift an element's mean frequency much.

| T (K) | All atoms of ordering F3-279 | Cl | Zn | Mn | Cu | Ni |
| --- | --- | --- | --- | --- | --- | --- |
| 300 | 35% | 33% | 45% | 34% | 32% | 33% |
| 600 | 45% | 43% | 58% | 44% | 42% | 37% |

| T (K) | All atoms of ordering S1180 | Cl | Mn | Ni | Cu | Zn |
| --- | --- | --- | --- | --- | --- | --- |
| 300 | 33% | 32% | 36% | 30% | 28% | 42% |
| 600 | 47% | 45% | 43% | 43% | 49% | 58% |

| T (K) | All atoms of ordering F3-898 | Cl | Mn | Cu | Zn | Ni |
| --- | --- | --- | --- | --- | --- | --- |
| 600 | 46% | 45% | 43% | 51% | 53% | 39% |

| T (K) | All atoms of ordering F3-1073 | Cl | Zn | Ni | Mn | Cu |
| --- | --- | --- | --- | --- | --- | --- |
| 300 | 32% | 31% | 41% | 31% | 32% | 32% |
| 600 | 45% | 44% | 52% | 46% | 42% | 41% |

Each error bar is the weighted mean of the orderings' own. No bar covers anharmonicity beyond the quasi-harmonic level or the functional's error. The test against DFT enters only as overall ratios of the forces in a fixed cell, and strains nothing, so the potential's error can be far over these bars, most of all in the bulk modulus. The potential has no spins, so magnetic order, its heat capacity and its coupling to the lattice are left out. In ordering F3-279 45% of the rms force at 600 K isn't harmonic, so its values at that temperature and above are rough. For Zn in ordering F3-279 45% of the rms force isn't harmonic at 300 K, so that element's motion is rough from there. In ordering S1180 47% of the rms force at 600 K isn't harmonic, so its values at that temperature and above are rough. For Zn in ordering S1180 42% of the rms force isn't harmonic at 300 K, so that element's motion is rough from there. In ordering F3-898 46% of the rms force at 600 K isn't harmonic, so its values at that temperature and above are rough. In ordering F3-1073 45% of the rms force at 600 K isn't harmonic, so its values at that temperature and above are rough. For Zn in ordering F3-1073 41% of the rms force isn't harmonic at 300 K, so that element's motion is rough from there. No separate long-range electric term is added to the phonons, so the splitting of longitudinal from transverse optical modes is missing at Γ and rough near it. Values above room temperature assume that the phase survives.

## Thermal conductivity of the lattice of polymorph F3

The phonons here are calculated in the learned interatomic potential that was used for the structure search.

Phonons carry heat in two ways. Each mode travels as a particle until it is scattered, which gives κ = Σ c·v·v·τ/V from its heat capacity c, group velocity v and lifetime τ. Where branches lie closer together than their widths, heat also passes between them like a wave. That second part, the coherence, comes from the terms of the Green–Kubo formula that join two different branches at one wave vector, each weighted by a Lorentzian of their difference in frequency with the sum of their widths. It is negligible in simple crystals, but its share grows with temperature, and it can dominate in large or soft cells. Both need the modes' widths, and so the cubic part of the energy.

Polymorph F3 is an ensemble of orderings. The values are for ordering F3-279 (P1, 54 atoms), ordering S1180 (P1, 54 atoms), ordering F3-898 (P1, 54 atoms) and ordering F3-1073 (P1, 54 atoms), which stand for 54%, 20%, 20% and 6% of its weight at 300 K, each for itself and for any uncalculated orderings that are assigned to it. Its values are their averages with those weights, scaled to add up to one, at every temperature, and a spread is their weighted standard deviation. Each is a periodic ordering, so disorder within a crystal isn't included.

### Ordering F3-279

The structure (54 atoms in the primitive cell) is at rest in the potential, and its harmonic constants come from a supercell of 324 atoms.

#### How anharmonic it is

Six supercells were drawn at each temperature from the harmonic phonons' own distribution of displacements, with zero-point motion and without modes under 0.3 THz. The measure is the rms of the force that the harmonic constants miss, over the rms of the whole force. Perturbation theory is taken here to be rough where that passes 0.4.

| T (K) | All atoms | Cl | Zn | Mn | Cu | Ni |
| --- | --- | --- | --- | --- | --- | --- |
| 100 | 0.220 | 0.213 | 0.273 | 0.221 | 0.203 | 0.212 |
| 300 | 0.348 | 0.330 | 0.452 | 0.336 | 0.324 | 0.333 |
| 600 | 0.451 | 0.434 | 0.581 | 0.440 | 0.422 | 0.374 |

#### Third-order force constants

Each atom of the primitive cell was moved by ±0.03 Å along each axis, together with each atom within 5.90 Å of it, in a supercell of 162 atoms. That took 76,104 supercells. From the force F on a third atom, Φ = −[F(+,+) − F(+,−) − F(−,+) + F(−,−)]/(4h²), where h is the step. The constants were kept for the 38,748 ordered sets of three atoms, the first in the primitive cell, that all lie within that range of one another. They should not depend on the order of the three, and averaging over the orders changed them by 0.88%. They should also sum to zero over any one atom, since moving the whole crystal costs nothing. The cut-off breaks that rule slightly, and restoring it changed them by 0.87%.

#### Widths

A mode decays into two others, or merges with one, at a rate given by the golden rule, and its width is that rate over 2π. The sum runs over a mesh of 80 wave vectors, of which 42 are distinct, with tetrahedra for the conservation of energy. Natural isotopes add a width that doesn't depend on temperature. Widths here are full widths in THz, and a lifetime is τ = 1/(2π × width). These are the optical modes at Γ. The rule fails for a mode that is wider than its frequency, and overstates the isotopes' width in a flat branch. No separate long-range electric term is added to the phonons, so the splitting of longitudinal from transverse optical modes is missing at Γ and rough near it.

| Mode | THz | Width at 100 K | 300 K | 600 K | From isotopes | Lifetime at 300 K (ps) |
| --- | --- | --- | --- | --- | --- | --- |
| 4 | 0.67 | 0.0049 | 0.0155 | 0.0313 | 0.0000 | 10.2 |
| 5 | 0.72 | 0.0123 | 0.0380 | 0.0762 | 0.0000 | 4.19 |
| 6 | 1.54 | 0.0098 | 0.0322 | 0.0651 | 0.0004 | 4.88 |
| 7 | 1.69 | 0.0289 | 0.1209 | 0.2505 | 0.0015 | 1.30 |
| 8 | 1.72 | 0.0279 | 0.1169 | 0.2422 | 0.0010 | 1.35 |
| 9 | 1.78 | 0.0311 | 0.1291 | 0.2673 | 0.0027 | 1.21 |
| 10 | 1.80 | 0.0293 | 0.1232 | 0.2555 | 0.0015 | 1.28 |
| 11 | 1.82 | 0.0183 | 0.0799 | 0.1663 | 0.0011 | 1.97 |
| 12 | 1.85 | 0.0173 | 0.0757 | 0.1576 | 0.0011 | 2.07 |
| 13 | 1.89 | 0.0150 | 0.0680 | 0.1421 | 0.0015 | 2.29 |
| 14 | 1.96 | 0.0166 | 0.0746 | 0.1559 | 0.0006 | 2.12 |
| 15 | 2.08 | 0.0148 | 0.0615 | 0.1275 | 0.0003 | 2.57 |
| 16 | 2.16 | 0.0161 | 0.0680 | 0.1412 | 0.0011 | 2.30 |
| 17 | 2.20 | 0.0257 | 0.1074 | 0.2226 | 0.0005 | 1.47 |
| 18 | 2.34 | 0.0207 | 0.0873 | 0.1812 | 0.0011 | 1.80 |
| 19 | 2.39 | 0.0237 | 0.0987 | 0.2046 | 0.0009 | 1.60 |
| 20 | 2.41 | 0.0264 | 0.1069 | 0.2208 | 0.0012 | 1.47 |
| 21 | 2.43 | 0.0246 | 0.1025 | 0.2125 | 0.0007 | 1.54 |
| 22 | 2.45 | 0.0241 | 0.0982 | 0.2031 | 0.0012 | 1.60 |
| 23 | 2.46 | 0.0277 | 0.1141 | 0.2362 | 0.0008 | 1.38 |
| 24 | 2.49 | 0.0222 | 0.0925 | 0.1917 | 0.0004 | 1.71 |
| 25 | 2.50 | 0.0251 | 0.1058 | 0.2195 | 0.0005 | 1.50 |
| 26 | 2.55 | 0.0202 | 0.0853 | 0.1770 | 0.0005 | 1.86 |
| 27 | 2.59 | 0.0208 | 0.0871 | 0.1807 | 0.0006 | 1.82 |
| 28 | 2.64 | 0.0237 | 0.1008 | 0.2094 | 0.0007 | 1.57 |
| 29 | 2.64 | 0.0209 | 0.0857 | 0.1774 | 0.0005 | 1.85 |
| 30 | 2.71 | 0.0236 | 0.1025 | 0.2135 | 0.0007 | 1.54 |
| 31 | 2.73 | 0.0244 | 0.1051 | 0.2186 | 0.0006 | 1.51 |
| 32 | 2.76 | 0.0261 | 0.1119 | 0.2327 | 0.0007 | 1.41 |
| 33 | 3.00 | 0.0300 | 0.1275 | 0.2651 | 0.0027 | 1.22 |
| 34 | 3.07 | 0.0246 | 0.1034 | 0.2147 | 0.0026 | 1.50 |
| 35 | 3.26 | 0.0282 | 0.1140 | 0.2356 | 0.0022 | 1.37 |
| 36 | 3.36 | 0.0322 | 0.1227 | 0.2522 | 0.0025 | 1.27 |
| 37 | 3.41 | 0.0619 | 0.2236 | 0.4566 | 0.0036 | 0.701 |
| 38 | 3.57 | 0.0954 | 0.3586 | 0.7352 | 0.0030 | 0.440 |
| 39 | 3.64 | 0.0475 | 0.1787 | 0.3668 | 0.0037 | 0.872 |
| 40 | 3.68 | 0.0418 | 0.1637 | 0.3372 | 0.0036 | 0.952 |
| 41 | 3.70 | 0.0503 | 0.1937 | 0.3984 | 0.0042 | 0.804 |
| 42 | 3.78 | 0.0575 | 0.2183 | 0.4483 | 0.0042 | 0.715 |
| 43 | 3.80 | 0.0707 | 0.2624 | 0.5377 | 0.0046 | 0.596 |
| 44 | 3.83 | 0.0926 | 0.3376 | 0.6902 | 0.0049 | 0.465 |
| 45 | 3.87 | 0.0452 | 0.1710 | 0.3510 | 0.0036 | 0.912 |
| 46 | 3.90 | 0.0667 | 0.2554 | 0.5249 | 0.0035 | 0.615 |
| 47 | 3.92 | 0.0663 | 0.2506 | 0.5143 | 0.0026 | 0.629 |
| 48 | 3.96 | 0.0603 | 0.2300 | 0.4727 | 0.0048 | 0.678 |
| 49 | 4.02 | 0.0579 | 0.2156 | 0.4418 | 0.0034 | 0.727 |
| 50 | 4.09 | 0.0491 | 0.1786 | 0.3654 | 0.0039 | 0.872 |
| 51 | 4.10 | 0.0504 | 0.1870 | 0.3830 | 0.0042 | 0.833 |
| 52 | 4.15 | 0.0618 | 0.2189 | 0.4463 | 0.0032 | 0.717 |
| 53 | 4.16 | 0.0495 | 0.1814 | 0.3713 | 0.0028 | 0.864 |
| 54 | 4.18 | 0.0552 | 0.2026 | 0.4145 | 0.0038 | 0.771 |
| 55 | 4.22 | 0.0473 | 0.1662 | 0.3389 | 0.0049 | 0.930 |
| 56 | 4.24 | 0.0458 | 0.1677 | 0.3430 | 0.0030 | 0.932 |
| 57 | 4.25 | 0.0358 | 0.1298 | 0.2654 | 0.0026 | 1.20 |
| 58 | 4.29 | 0.0411 | 0.1502 | 0.3074 | 0.0029 | 1.04 |
| 59 | 4.35 | 0.0322 | 0.1172 | 0.2398 | 0.0027 | 1.33 |
| 60 | 4.38 | 0.0468 | 0.1631 | 0.3321 | 0.0031 | 0.958 |
| 61 | 4.43 | 0.0683 | 0.2324 | 0.4719 | 0.0027 | 0.677 |
| 62 | 4.47 | 0.0423 | 0.1519 | 0.3102 | 0.0026 | 1.03 |
| 63 | 4.53 | 0.0396 | 0.1384 | 0.2820 | 0.0031 | 1.13 |
| 64 | 4.55 | 0.0465 | 0.1628 | 0.3317 | 0.0040 | 0.954 |
| 65 | 4.57 | 0.0491 | 0.1779 | 0.3639 | 0.0045 | 0.873 |
| 66 | 4.65 | 0.0534 | 0.1895 | 0.3867 | 0.0035 | 0.825 |
| 67 | 4.65 | 0.0554 | 0.1861 | 0.3779 | 0.0063 | 0.827 |
| 68 | 4.71 | 0.0621 | 0.2155 | 0.4387 | 0.0042 | 0.724 |
| 69 | 4.74 | 0.0556 | 0.2016 | 0.4123 | 0.0034 | 0.776 |
| 70 | 4.82 | 0.0581 | 0.1973 | 0.4006 | 0.0080 | 0.775 |
| 71 | 4.84 | 0.0573 | 0.2001 | 0.4075 | 0.0045 | 0.778 |
| 72 | 4.86 | 0.0499 | 0.1808 | 0.3697 | 0.0055 | 0.855 |
| 73 | 4.93 | 0.0495 | 0.1764 | 0.3599 | 0.0052 | 0.877 |
| 74 | 5.00 | 0.0418 | 0.1444 | 0.2939 | 0.0061 | 1.06 |
| 75 | 5.08 | 0.0869 | 0.2678 | 0.5384 | 0.0108 | 0.571 |
| 76 | 5.21 | 0.0700 | 0.2212 | 0.4458 | 0.0104 | 0.687 |
| 77 | 5.22 | 0.1094 | 0.3399 | 0.6835 | 0.0098 | 0.455 |
| 78 | 5.25 | 0.1187 | 0.3567 | 0.7148 | 0.0090 | 0.435 |
| 79 | 5.33 | 0.0861 | 0.2694 | 0.5422 | 0.0040 | 0.582 |
| 80 | 5.39 | 0.0899 | 0.2835 | 0.5712 | 0.0124 | 0.538 |
| 81 | 5.47 | 0.1465 | 0.4338 | 0.8678 | 0.0105 | 0.358 |
| 82 | 5.50 | 0.1135 | 0.3580 | 0.7213 | 0.0059 | 0.437 |
| 83 | 5.63 | 0.1139 | 0.3590 | 0.7232 | 0.0063 | 0.436 |
| 84 | 5.65 | 0.1679 | 0.5267 | 1.0602 | 0.0058 | 0.299 |
| 85 | 5.70 | 0.1757 | 0.5513 | 1.1098 | 0.0051 | 0.286 |
| 86 | 5.73 | 0.1307 | 0.4014 | 0.8065 | 0.0046 | 0.392 |
| 87 | 5.78 | 0.0967 | 0.3012 | 0.6060 | 0.0047 | 0.520 |
| 88 | 5.79 | 0.1437 | 0.4364 | 0.8756 | 0.0066 | 0.359 |
| 89 | 5.86 | 0.1212 | 0.3687 | 0.7398 | 0.0056 | 0.425 |
| 90 | 5.92 | 0.1355 | 0.3985 | 0.7964 | 0.0063 | 0.393 |
| 91 | 5.95 | 0.1223 | 0.3628 | 0.7259 | 0.0061 | 0.431 |
| 92 | 6.07 | 0.1048 | 0.3072 | 0.6140 | 0.0047 | 0.510 |
| 93 | 6.08 | 0.1033 | 0.3035 | 0.6065 | 0.0043 | 0.517 |
| 94 | 6.16 | 0.0756 | 0.2238 | 0.4477 | 0.0036 | 0.700 |
| 95 | 6.19 | 0.0982 | 0.2830 | 0.5644 | 0.0046 | 0.553 |
| 96 | 6.22 | 0.0986 | 0.2847 | 0.5678 | 0.0045 | 0.550 |
| 97 | 6.24 | 0.0890 | 0.2601 | 0.5196 | 0.0045 | 0.602 |
| 98 | 6.26 | 0.1045 | 0.3067 | 0.6130 | 0.0038 | 0.513 |
| 99 | 6.31 | 0.0993 | 0.2876 | 0.5739 | 0.0058 | 0.542 |
| 100 | 6.34 | 0.0809 | 0.2378 | 0.4754 | 0.0049 | 0.656 |
| 101 | 6.35 | 0.0887 | 0.2591 | 0.5175 | 0.0056 | 0.601 |
| 102 | 6.38 | 0.0979 | 0.2800 | 0.5581 | 0.0060 | 0.556 |
| 103 | 6.41 | 0.0951 | 0.2707 | 0.5392 | 0.0103 | 0.566 |
| 104 | 6.45 | 0.1091 | 0.3127 | 0.6234 | 0.0064 | 0.499 |
| 105 | 6.46 | 0.0774 | 0.2254 | 0.4501 | 0.0077 | 0.683 |
| 106 | 6.50 | 0.0904 | 0.2575 | 0.5128 | 0.0060 | 0.604 |
| 107 | 6.54 | 0.1074 | 0.3053 | 0.6080 | 0.0064 | 0.511 |
| 108 | 6.57 | 0.1103 | 0.3114 | 0.6196 | 0.0091 | 0.497 |
| 109 | 6.59 | 0.1110 | 0.3119 | 0.6203 | 0.0059 | 0.501 |
| 110 | 6.62 | 0.1065 | 0.2993 | 0.5952 | 0.0047 | 0.524 |
| 111 | 6.66 | 0.0874 | 0.2446 | 0.4861 | 0.0042 | 0.640 |
| 112 | 6.70 | 0.0892 | 0.2482 | 0.4929 | 0.0076 | 0.622 |
| 113 | 6.74 | 0.0985 | 0.2768 | 0.5503 | 0.0065 | 0.562 |
| 114 | 6.79 | 0.0887 | 0.2526 | 0.5032 | 0.0053 | 0.617 |
| 115 | 6.81 | 0.1032 | 0.2831 | 0.5615 | 0.0042 | 0.554 |
| 116 | 6.83 | 0.0996 | 0.2759 | 0.5478 | 0.0067 | 0.563 |
| 117 | 6.90 | 0.1206 | 0.3291 | 0.6520 | 0.0090 | 0.471 |
| 118 | 7.01 | 0.0965 | 0.2610 | 0.5165 | 0.0087 | 0.590 |
| 119 | 7.01 | 0.1093 | 0.2983 | 0.5912 | 0.0087 | 0.518 |
| 120 | 7.06 | 0.0980 | 0.2616 | 0.5169 | 0.0075 | 0.591 |
| 121 | 7.15 | 0.1096 | 0.2957 | 0.5851 | 0.0079 | 0.524 |
| 122 | 7.34 | 0.0787 | 0.2033 | 0.4001 | 0.0166 | 0.724 |
| 123 | 7.39 | 0.0619 | 0.1606 | 0.3162 | 0.0347 | 0.815 |
| 124 | 7.42 | 0.0930 | 0.2406 | 0.4735 | 0.0245 | 0.600 |
| 125 | 7.47 | 0.0946 | 0.2421 | 0.4758 | 0.0301 | 0.585 |
| 126 | 7.48 | 0.1155 | 0.2962 | 0.5824 | 0.0429 | 0.469 |
| 127 | 7.50 | 0.1356 | 0.3466 | 0.6812 | 0.0402 | 0.411 |
| 128 | 7.52 | 0.1194 | 0.3041 | 0.5974 | 0.0387 | 0.464 |
| 129 | 7.53 | 0.1189 | 0.3048 | 0.5993 | 0.0266 | 0.480 |
| 130 | 7.57 | 0.1065 | 0.2723 | 0.5351 | 0.0293 | 0.528 |
| 131 | 7.57 | 0.1340 | 0.3413 | 0.6705 | 0.0218 | 0.438 |
| 132 | 7.62 | 0.1510 | 0.3832 | 0.7524 | 0.0313 | 0.384 |
| 133 | 7.63 | 0.1283 | 0.3271 | 0.6426 | 0.0289 | 0.447 |
| 134 | 7.64 | 0.1011 | 0.2562 | 0.5030 | 0.0444 | 0.529 |
| 135 | 7.66 | 0.0810 | 0.2060 | 0.4045 | 0.0460 | 0.632 |
| 136 | 7.67 | 0.1393 | 0.3525 | 0.6920 | 0.0394 | 0.406 |
| 137 | 7.75 | 0.1173 | 0.2979 | 0.5851 | 0.0501 | 0.457 |
| 138 | 7.77 | 0.1468 | 0.3684 | 0.7223 | 0.0368 | 0.393 |
| 139 | 7.81 | 0.1454 | 0.3622 | 0.7095 | 0.0586 | 0.378 |
| 140 | 7.83 | 0.1272 | 0.3227 | 0.6336 | 0.0168 | 0.469 |
| 141 | 7.85 | 0.1115 | 0.2806 | 0.5505 | 0.0509 | 0.480 |
| 142 | 7.92 | 0.1398 | 0.3481 | 0.6819 | 0.0630 | 0.387 |
| 143 | 7.96 | 0.1289 | 0.3180 | 0.6223 | 0.0551 | 0.427 |
| 144 | 7.98 | 0.1566 | 0.3901 | 0.7642 | 0.0371 | 0.373 |
| 145 | 8.01 | 0.1449 | 0.3618 | 0.7089 | 0.0372 | 0.399 |
| 146 | 8.05 | 0.1176 | 0.2927 | 0.5734 | 0.0385 | 0.481 |
| 147 | 8.16 | 0.1603 | 0.3964 | 0.7757 | 0.0238 | 0.379 |
| 148 | 8.18 | 0.1707 | 0.4226 | 0.8270 | 0.0534 | 0.334 |
| 149 | 8.24 | 0.1416 | 0.3511 | 0.6873 | 0.0371 | 0.410 |
| 150 | 8.31 | 0.1536 | 0.3781 | 0.7394 | 0.0178 | 0.402 |
| 151 | 8.39 | 0.1573 | 0.3877 | 0.7583 | 0.0159 | 0.394 |
| 152 | 8.44 | 0.1609 | 0.3943 | 0.7706 | 0.0212 | 0.383 |
| 153 | 8.47 | 0.1583 | 0.3869 | 0.7560 | 0.0066 | 0.404 |
| 154 | 8.50 | 0.1573 | 0.3848 | 0.7519 | 0.0126 | 0.400 |
| 155 | 8.58 | 0.1375 | 0.3365 | 0.6574 | 0.0106 | 0.459 |
| 156 | 8.65 | 0.1575 | 0.3839 | 0.7498 | 0.0086 | 0.405 |
| 157 | 8.70 | 0.1536 | 0.3743 | 0.7309 | 0.0249 | 0.399 |
| 158 | 8.73 | 0.1554 | 0.3775 | 0.7369 | 0.0160 | 0.404 |
| 159 | 8.90 | 0.1499 | 0.3608 | 0.7034 | 0.0000 | 0.441 |
| 160 | 9.36 | 0.0745 | 0.1763 | 0.3429 | 0.0822 | 0.616 |
| 161 | 9.40 | 0.0812 | 0.1908 | 0.3708 | 0.0000 | 0.834 |
| 162 | 9.57 | 0.0949 | 0.2229 | 0.4331 | 0.0000 | 0.714 |

Over the whole mesh at 300 K, with the branches numbered by frequency and the means weighted by heat capacity:

| Branch | Mean THz | Heat capacity (kJ/(m³ K)) | Mean speed (km/s) | Mean width (THz) | Particle conductivity (mW/(m K)) |
| --- | --- | --- | --- | --- | --- |
| 1 | 0.75 | 12.0 | 1.855 | 0.0144 | 199.4 |
| 2 | 0.99 | 12.0 | 1.887 | 0.0206 | 161.2 |
| 3 | 1.14 | 12.0 | 1.621 | 0.0277 | 75.8 |
| 4 | 1.25 | 12.1 | 1.725 | 0.0268 | 143.1 |
| 5 | 1.34 | 12.1 | 1.617 | 0.0295 | 113.8 |
| 6 | 1.46 | 12.1 | 1.145 | 0.0332 | 53.3 |
| 7 | 1.54 | 12.1 | 0.919 | 0.0493 | 19.1 |
| 8 | 1.61 | 12.1 | 0.812 | 0.0557 | 11.3 |
| 9 | 1.70 | 12.1 | 1.116 | 0.0821 | 32.3 |
| 10 | 1.75 | 12.1 | 0.812 | 0.0906 | 7.8 |
| 11 | 1.80 | 12.1 | 0.807 | 0.0982 | 10.3 |
| 12 | 1.84 | 12.1 | 0.688 | 0.0944 | 7.2 |
| 13 | 1.91 | 12.1 | 0.358 | 0.1374 | 1.7 |
| 14 | 1.97 | 12.1 | 0.710 | 0.1132 | 7.5 |
| 15 | 2.03 | 12.1 | 0.660 | 0.0966 | 5.2 |
| 16 | 2.10 | 12.1 | 0.748 | 0.0999 | 6.1 |
| 17 | 2.17 | 12.0 | 0.851 | 0.0917 | 8.3 |
| 18 | 2.25 | 12.0 | 0.501 | 0.0919 | 3.9 |
| 19 | 2.29 | 12.0 | 0.510 | 0.0931 | 3.8 |
| 20 | 2.37 | 12.0 | 0.621 | 0.0916 | 14.8 |
| 21 | 2.41 | 12.0 | 0.961 | 0.0938 | 12.8 |
| 22 | 2.45 | 12.0 | 0.972 | 0.0885 | 17.4 |
| 23 | 2.58 | 12.0 | 0.909 | 0.0891 | 11.6 |
| 24 | 2.63 | 12.0 | 0.833 | 0.0995 | 8.4 |
| 25 | 2.69 | 12.0 | 0.714 | 0.1060 | 3.7 |
| 26 | 2.73 | 12.0 | 0.643 | 0.1072 | 3.4 |
| 27 | 2.79 | 12.0 | 0.903 | 0.1255 | 5.6 |
| 28 | 2.83 | 12.0 | 0.618 | 0.1175 | 3.2 |
| 29 | 2.88 | 12.0 | 0.641 | 0.1202 | 3.1 |
| 30 | 2.93 | 11.9 | 0.523 | 0.1065 | 2.6 |
| 31 | 2.97 | 11.9 | 0.798 | 0.1154 | 7.8 |
| 32 | 3.03 | 11.9 | 0.773 | 0.1198 | 3.9 |
| 33 | 3.08 | 11.9 | 0.501 | 0.1280 | 1.7 |
| 34 | 3.12 | 11.9 | 0.581 | 0.1210 | 2.3 |
| 35 | 3.22 | 11.9 | 0.707 | 0.1321 | 3.3 |
| 36 | 3.27 | 11.9 | 0.777 | 0.1482 | 3.5 |
| 37 | 3.34 | 11.9 | 0.826 | 0.1327 | 7.5 |
| 38 | 3.43 | 11.9 | 1.024 | 0.1598 | 8.8 |
| 39 | 3.50 | 11.9 | 0.665 | 0.1515 | 4.7 |
| 40 | 3.54 | 11.8 | 0.516 | 0.1701 | 1.6 |
| 41 | 3.62 | 11.8 | 0.501 | 0.1676 | 1.3 |
| 42 | 3.67 | 11.8 | 0.475 | 0.1713 | 1.3 |
| 43 | 3.74 | 11.8 | 0.330 | 0.1840 | 0.5 |
| 44 | 3.79 | 11.8 | 0.329 | 0.2097 | 0.5 |
| 45 | 3.82 | 11.8 | 0.249 | 0.2129 | 0.3 |
| 46 | 3.87 | 11.8 | 0.323 | 0.2098 | 0.4 |
| 47 | 3.91 | 11.8 | 0.294 | 0.1929 | 0.4 |
| 48 | 3.95 | 11.8 | 0.366 | 0.2095 | 0.5 |
| 49 | 4.00 | 11.8 | 0.376 | 0.2247 | 0.6 |
| 50 | 4.03 | 11.8 | 0.329 | 0.1974 | 0.5 |
| 51 | 4.07 | 11.7 | 0.362 | 0.1999 | 0.6 |
| 52 | 4.11 | 11.7 | 0.347 | 0.2067 | 0.5 |
| 53 | 4.15 | 11.7 | 0.341 | 0.2046 | 0.5 |
| 54 | 4.20 | 11.7 | 0.335 | 0.2079 | 0.5 |
| 55 | 4.24 | 11.7 | 0.362 | 0.2056 | 0.6 |
| 56 | 4.29 | 11.7 | 0.267 | 0.2055 | 0.3 |
| 57 | 4.33 | 11.7 | 0.237 | 0.2029 | 0.2 |
| 58 | 4.38 | 11.7 | 0.331 | 0.2148 | 0.5 |
| 59 | 4.43 | 11.7 | 0.454 | 0.2147 | 0.8 |
| 60 | 4.48 | 11.7 | 0.252 | 0.2179 | 0.3 |
| 61 | 4.52 | 11.7 | 0.242 | 0.2240 | 0.2 |
| 62 | 4.56 | 11.6 | 0.376 | 0.2250 | 0.5 |
| 63 | 4.61 | 11.6 | 0.339 | 0.2225 | 0.4 |
| 64 | 4.64 | 11.6 | 0.380 | 0.2186 | 0.6 |
| 65 | 4.68 | 11.6 | 0.392 | 0.2309 | 0.6 |
| 66 | 4.72 | 11.6 | 0.240 | 0.2362 | 0.2 |
| 67 | 4.77 | 11.6 | 0.386 | 0.2358 | 0.6 |
| 68 | 4.81 | 11.6 | 0.272 | 0.2423 | 0.3 |
| 69 | 4.84 | 11.6 | 0.246 | 0.2635 | 0.2 |
| 70 | 4.90 | 11.6 | 0.269 | 0.2448 | 0.3 |
| 71 | 4.94 | 11.6 | 0.318 | 0.2201 | 0.4 |
| 72 | 4.97 | 11.5 | 0.398 | 0.2448 | 0.5 |
| 73 | 5.02 | 11.5 | 0.430 | 0.2158 | 0.8 |
| 74 | 5.06 | 11.5 | 0.288 | 0.2159 | 0.3 |
| 75 | 5.11 | 11.5 | 0.289 | 0.2425 | 0.3 |
| 76 | 5.16 | 11.5 | 0.237 | 0.2603 | 0.2 |
| 77 | 5.19 | 11.5 | 0.251 | 0.2725 | 0.2 |
| 78 | 5.23 | 11.5 | 0.296 | 0.2561 | 0.3 |
| 79 | 5.26 | 11.5 | 0.318 | 0.2636 | 0.3 |
| 80 | 5.32 | 11.5 | 0.274 | 0.2815 | 0.2 |
| 81 | 5.37 | 11.4 | 0.254 | 0.2797 | 0.2 |
| 82 | 5.40 | 11.4 | 0.287 | 0.2891 | 0.3 |
| 83 | 5.45 | 11.4 | 0.348 | 0.2934 | 0.4 |
| 84 | 5.49 | 11.4 | 0.465 | 0.3265 | 0.5 |
| 85 | 5.53 | 11.4 | 0.444 | 0.3235 | 0.5 |
| 86 | 5.57 | 11.4 | 0.488 | 0.2966 | 0.6 |
| 87 | 5.61 | 11.4 | 0.656 | 0.3300 | 1.0 |
| 88 | 5.66 | 11.4 | 0.618 | 0.3124 | 1.0 |
| 89 | 5.71 | 11.4 | 0.652 | 0.3272 | 1.2 |
| 90 | 5.75 | 11.3 | 0.682 | 0.3021 | 1.4 |
| 91 | 5.81 | 11.3 | 0.632 | 0.3778 | 1.0 |
| 92 | 5.86 | 11.3 | 0.589 | 0.3354 | 0.9 |
| 93 | 5.91 | 11.3 | 0.590 | 0.3453 | 0.9 |
| 94 | 5.95 | 11.3 | 0.605 | 0.3253 | 0.9 |
| 95 | 6.00 | 11.3 | 0.592 | 0.3186 | 0.9 |
| 96 | 6.03 | 11.3 | 0.633 | 0.3358 | 1.0 |
| 97 | 6.08 | 11.3 | 0.509 | 0.3320 | 0.7 |
| 98 | 6.13 | 11.2 | 0.557 | 0.3752 | 0.7 |
| 99 | 6.20 | 11.2 | 0.625 | 0.3443 | 0.9 |
| 100 | 6.25 | 11.2 | 0.544 | 0.3422 | 0.8 |
| 101 | 6.35 | 11.2 | 0.366 | 0.3504 | 0.3 |
| 102 | 6.39 | 11.2 | 0.356 | 0.3350 | 0.3 |
| 103 | 6.42 | 11.2 | 0.347 | 0.3208 | 0.3 |
| 104 | 6.47 | 11.1 | 0.462 | 0.2878 | 0.7 |
| 105 | 6.53 | 11.1 | 0.367 | 0.2937 | 0.3 |
| 106 | 6.58 | 11.1 | 0.423 | 0.2863 | 0.5 |
| 107 | 6.65 | 11.1 | 0.568 | 0.3517 | 0.6 |
| 108 | 6.71 | 11.1 | 0.567 | 0.3357 | 0.7 |
| 109 | 6.79 | 11.0 | 0.491 | 0.3746 | 0.5 |
| 110 | 6.84 | 11.0 | 0.538 | 0.3794 | 0.7 |
| 111 | 6.88 | 11.0 | 0.595 | 0.3838 | 0.7 |
| 112 | 6.93 | 11.0 | 0.591 | 0.3855 | 0.7 |
| 113 | 6.97 | 11.0 | 0.628 | 0.3772 | 0.8 |
| 114 | 7.02 | 11.0 | 0.663 | 0.3831 | 0.9 |
| 115 | 7.06 | 11.0 | 0.687 | 0.3633 | 1.0 |
| 116 | 7.10 | 10.9 | 0.679 | 0.3582 | 1.0 |
| 117 | 7.15 | 10.9 | 0.716 | 0.3187 | 1.3 |
| 118 | 7.20 | 10.9 | 0.581 | 0.3104 | 0.9 |
| 119 | 7.24 | 10.9 | 0.526 | 0.3156 | 0.7 |
| 120 | 7.29 | 10.9 | 0.522 | 0.3126 | 0.8 |
| 121 | 7.34 | 10.9 | 0.396 | 0.3196 | 0.4 |
| 122 | 7.40 | 10.8 | 0.245 | 0.2946 | 0.2 |
| 123 | 7.43 | 10.8 | 0.224 | 0.2687 | 0.2 |
| 124 | 7.46 | 10.8 | 0.221 | 0.3162 | 0.1 |
| 125 | 7.48 | 10.8 | 0.165 | 0.3037 | 0.1 |
| 126 | 7.51 | 10.8 | 0.158 | 0.3279 | 0.1 |
| 127 | 7.54 | 10.8 | 0.190 | 0.3465 | 0.1 |
| 128 | 7.56 | 10.8 | 0.192 | 0.3389 | 0.1 |
| 129 | 7.59 | 10.8 | 0.198 | 0.3366 | 0.1 |
| 130 | 7.61 | 10.8 | 0.253 | 0.3466 | 0.2 |
| 131 | 7.63 | 10.8 | 0.214 | 0.3542 | 0.1 |
| 132 | 7.66 | 10.8 | 0.192 | 0.3520 | 0.1 |
| 133 | 7.68 | 10.7 | 0.247 | 0.3505 | 0.1 |
| 134 | 7.70 | 10.7 | 0.245 | 0.3640 | 0.1 |
| 135 | 7.72 | 10.7 | 0.235 | 0.3579 | 0.1 |
| 136 | 7.75 | 10.7 | 0.251 | 0.3653 | 0.1 |
| 137 | 7.78 | 10.7 | 0.288 | 0.3757 | 0.2 |
| 138 | 7.81 | 10.7 | 0.253 | 0.3852 | 0.1 |
| 139 | 7.84 | 10.7 | 0.167 | 0.3905 | 0.1 |
| 140 | 7.87 | 10.7 | 0.166 | 0.3890 | 0.1 |
| 141 | 7.90 | 10.7 | 0.134 | 0.3764 | 0.0 |
| 142 | 7.94 | 10.7 | 0.107 | 0.3698 | 0.0 |
| 143 | 7.97 | 10.6 | 0.145 | 0.3761 | 0.0 |
| 144 | 8.00 | 10.6 | 0.156 | 0.3793 | 0.1 |
| 145 | 8.03 | 10.6 | 0.130 | 0.3670 | 0.0 |
| 146 | 8.06 | 10.6 | 0.194 | 0.3864 | 0.1 |
| 147 | 8.12 | 10.6 | 0.187 | 0.4033 | 0.1 |
| 148 | 8.17 | 10.6 | 0.102 | 0.3999 | 0.0 |
| 149 | 8.22 | 10.6 | 0.197 | 0.3907 | 0.1 |
| 150 | 8.25 | 10.5 | 0.271 | 0.3969 | 0.1 |
| 151 | 8.31 | 10.5 | 0.295 | 0.3853 | 0.2 |
| 152 | 8.35 | 10.5 | 0.324 | 0.3918 | 0.2 |
| 153 | 8.39 | 10.5 | 0.301 | 0.3896 | 0.2 |
| 154 | 8.43 | 10.5 | 0.297 | 0.3826 | 0.2 |
| 155 | 8.48 | 10.5 | 0.378 | 0.3723 | 0.3 |
| 156 | 8.55 | 10.4 | 0.365 | 0.3619 | 0.3 |
| 157 | 8.62 | 10.4 | 0.363 | 0.3567 | 0.2 |
| 158 | 8.68 | 10.4 | 0.353 | 0.3615 | 0.2 |
| 159 | 8.76 | 10.4 | 0.443 | 0.3587 | 0.4 |
| 160 | 9.33 | 10.1 | 0.115 | 0.3563 | 0.0 |
| 161 | 9.37 | 10.1 | 0.119 | 0.3456 | 0.0 |
| 162 | 9.53 | 10.1 | 0.121 | 0.3544 | 0.0 |

The heat capacity comes to 1.84 MJ/(m³ K), and the last column to 1.06 W/(m K). The mean mode moves at 0.50 km/s and has a width of 0.25 THz, against a mean spacing between branches of 9.57/162 = 0.059 THz. Weighted by the particle conductivity, the median speed is 2.14 km/s, the median lifetime 7.5 ps and the median mean free path 17 nm.

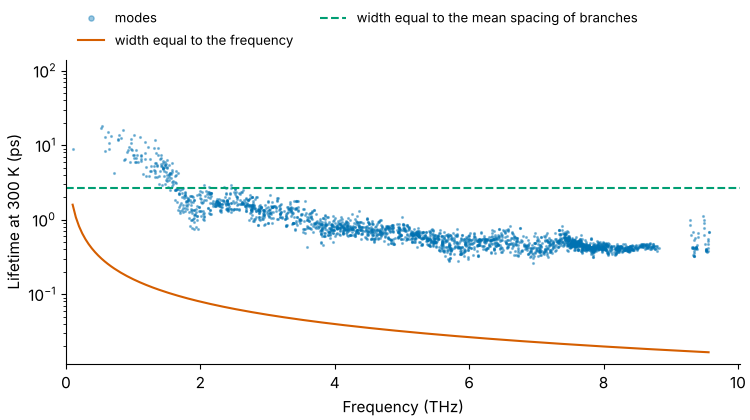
The lifetimes at 300 K of 2,500 modes of ordering F3-279, picked at random from the mesh's distinct wave vectors. Modes below the dashed line overlap their neighbours, as do some above it where branches crowd. Below the solid line a mode would hardly oscillate, and none of those drawn lies there.

#### The conductivity

Conductivities are in W/(m K). x, y and z are the Cartesian axes in which the conventional cell's unit vectors are a = (1.000, 0.000, 0.000), b = (0.488, 0.873, 0.000), c = (0.276, 0.300, 0.913).

| T (K) | xx | yy | zz | yz | xz | xy | Mean as particles | Mean between branches | Mean in total | Width ÷ frequency, capped at 100%, mean by heat capacity |
| --- | --- | --- | --- | --- | --- | --- | --- | --- | --- | --- |
| 50 | 16.443 | 12.974 | 3.893 | 0.348 | −0.167 | 0.493 | 10.986 | 0.117 | 11.103 | 0.4% |
| 100 | 6.281 | 4.731 | 1.589 | 0.131 | −0.076 | 0.083 | 3.839 | 0.362 | 4.201 | 1.3% |
| 150 | 4.159 | 3.077 | 1.020 | 0.086 | −0.053 | 0.024 | 2.284 | 0.468 | 2.752 | 2.2% |
| 200 | 3.272 | 2.391 | 0.774 | 0.067 | −0.042 | 0.003 | 1.637 | 0.508 | 2.146 | 3.0% |
| 300 | 2.438 | 1.753 | 0.552 | 0.051 | −0.030 | −0.013 | 1.056 | 0.525 | 1.581 | 4.5% |
| 400 | 2.015 | 1.435 | 0.451 | 0.044 | −0.023 | −0.018 | 0.783 | 0.518 | 1.300 | 6.0% |
| 500 | 1.750 | 1.239 | 0.394 | 0.040 | −0.019 | −0.020 | 0.623 | 0.505 | 1.128 | 7.5% |
| 600 | 1.564 | 1.104 | 0.359 | 0.038 | −0.016 | −0.021 | 0.518 | 0.491 | 1.009 | 9.1% |
| 750 | 1.368 | 0.963 | 0.328 | 0.037 | −0.012 | −0.021 | 0.413 | 0.473 | 0.887 | 11.3% |
| 900 | 1.229 | 0.866 | 0.310 | 0.036 | −0.010 | −0.021 | 0.344 | 0.458 | 0.802 | 13.6% |

At 300 K the principal values are 0.550, 1.76 and 2.44, and the terms between branches give 33% of the mean. From 300 to 600 K the mean goes as T to the power −0.65, where particles with a classical heat capacity would give −1. The value at 50 K hangs on few modes, and is the least sure.

With the heat capacity C, the mean conductivity gives the diffusivity κ/C, which sets how fast a change of temperature spreads, and the effusivity √(κC), which sets how much heat a surface takes up.

| T (K) | κ (W/(m K)) | C (MJ/(m³ K)) | Diffusivity (mm²/s) | Effusivity (W √s/(m² K)) |
| --- | --- | --- | --- | --- |
| 100 | 4.20 | 1.18 | 3.57 | 2220 |
| 300 | 1.58 | 1.84 | 0.859 | 1710 |
| 600 | 1.01 | 1.94 | 0.521 | 1400 |

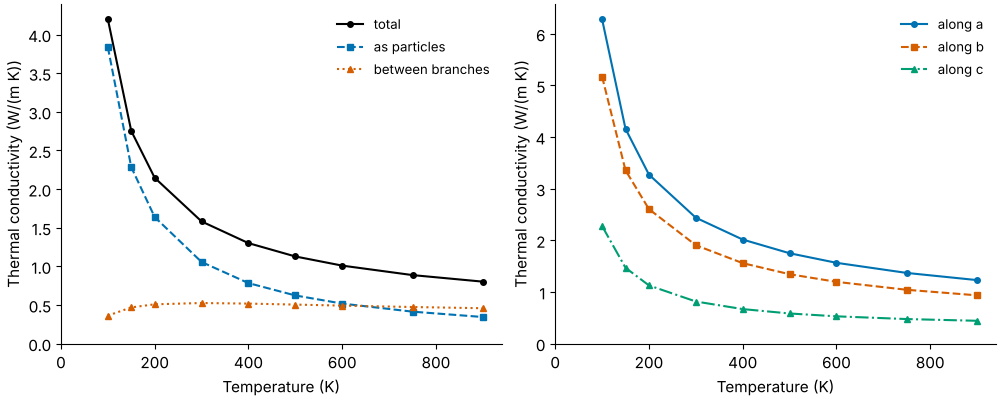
The lattice's thermal conductivity of ordering F3-279, from the first run (on a mesh, with Lorentzian lines), as the mean over directions with its two parts (left), and in total along the conventional cell's axes (right).

#### Which phonons carry it

| Frequency (THz) | Particle conductivity at 300 K (mW/(m K)) |
| --- | --- |
| 0.00 to 0.48 | 47.5 |
| 0.48 to 0.96 | 261.4 |
| 0.96 to 1.44 | 408.2 |
| 1.44 to 1.92 | 122.4 |
| 1.92 to 2.39 | 43.8 |
| 2.39 to 2.87 | 70.1 |
| 2.87 to 3.35 | 34.0 |
| 3.35 to 3.83 | 19.3 |
| 3.83 to 4.31 | 5.4 |
| 4.31 to 4.79 | 4.8 |
| 4.79 to 5.27 | 4.1 |
| 5.27 to 5.75 | 6.2 |
| 5.75 to 6.22 | 9.0 |
| 6.22 to 6.70 | 4.1 |
| 6.70 to 7.18 | 8.3 |
| 7.18 to 7.66 | 3.7 |
| 7.66 to 8.14 | 1.4 |
| 8.14 to 8.62 | 1.5 |
| 8.62 to 9.10 | 0.7 |
| 9.10 to 9.58 | 0.1 |

| Mean free path up to (nm) | Share of the particle conductivity |
| --- | --- |
| 0.24 | 0.9% |
| 0.48 | 3.5% |
| 0.96 | 6.4% |
| 1.9 | 10.7% |
| 3.9 | 16.8% |
| 7.7 | 27.9% |
| 15 | 44.3% |
| 31 | 72.0% |
| 62 | 98.2% |

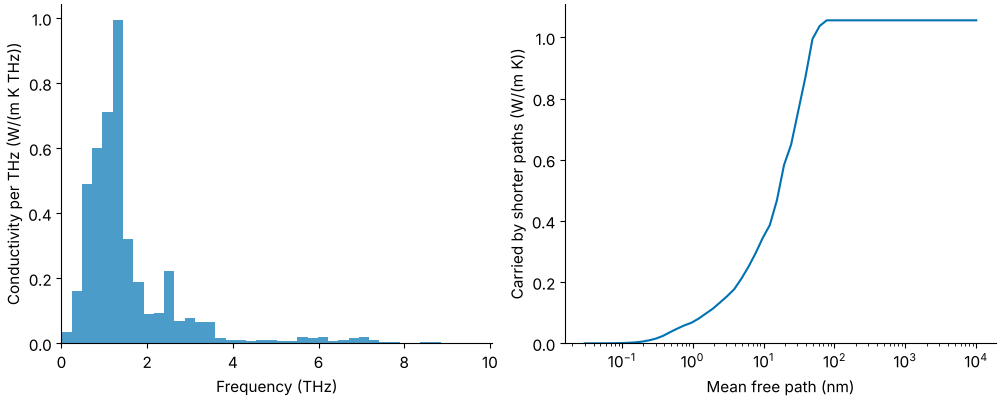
Which phonons of ordering F3-279 carry the particle part of the conductivity at 300 K, by frequency (left) and accumulated over mean free path (right). Half of it comes from under 1.3 THz, and half from paths shorter than 17 nm.

Walls a distance L apart add a rate of about v/L to each mode. This is the mean conductivity with them, taking the terms between branches as unchanged, beside that of an isotopically pure crystal.

| T (K) | Large crystal | L = 10 nm | L = 30 nm | L = 100 nm | L = 1,000 nm | No isotopes |
| --- | --- | --- | --- | --- | --- | --- |
| 100 | 4.20 | 1.14 | 1.78 | 2.69 | 3.91 | 4.27 |
| 300 | 1.58 | 0.985 | 1.21 | 1.41 | 1.56 | 1.59 |
| 600 | 1.01 | 0.791 | 0.893 | 0.964 | 1.00 | 1.01 |

#### Convergence

At 300 K, as means over directions in W/(m K):

| Run | Wave vectors | Range of the constants (Å) | As particles | Between branches | Total |
| --- | --- | --- | --- | --- | --- |
| Main | 80 | 5.90 | 1.056 | 0.525 | 1.581 |
| Coarser mesh | 27 | 5.90 | 0.822 | 0.549 | 1.371 |
| Coarser mesh and shorter range | 27 | 4.84 | 0.757 | 0.547 | 1.305 |

The runs' differences give an error bar on the mean at 300 K. Where the finer mesh gives more, what a mesh misses is taken to go as its spacing.

| Source | Arithmetic | Change (W/(m K)) |
| --- | --- | --- |
| Mesh, carried on to an endless one | (1.581 − 1.371)/(∛(80/27) − 1) | 0.481 |
| Range of the constants | 1.305 − 1.371 | −0.066 |

The root of the sum of their squares is 0.486 W/(m K).

A finite mesh misses the longest sound waves, and relaxation times treat collisions that keep the crystal momentum as if they resisted the flow. Both tend to make the value too low, and leaving out four-phonon scattering and defects makes it too high.

### Ordering S1180

The structure (54 atoms in the primitive cell) is at rest in the potential, and its harmonic constants come from a supercell of 324 atoms.

#### How anharmonic it is

Six supercells were drawn at each temperature from the harmonic phonons' own distribution of displacements, with zero-point motion and without modes under 0.3 THz. The measure is the rms of the force that the harmonic constants miss, over the rms of the whole force. Perturbation theory is taken here to be rough where that passes 0.4.

| T (K) | All atoms | Cl | Mn | Ni | Cu | Zn |
| --- | --- | --- | --- | --- | --- | --- |
| 100 | 0.213 | 0.211 | 0.218 | 0.189 | 0.180 | 0.268 |
| 300 | 0.328 | 0.316 | 0.355 | 0.298 | 0.278 | 0.421 |
| 600 | 0.470 | 0.448 | 0.431 | 0.433 | 0.490 | 0.579 |

#### Third-order force constants

Each atom of the primitive cell was moved by ±0.03 Å along each axis, together with each atom within 5.87 Å of it, in a supercell of 162 atoms. That took 74,880 supercells. From the force F on a third atom, Φ = −[F(+,+) − F(+,−) − F(−,+) + F(−,−)]/(4h²), where h is the step. The constants were kept for the 37,488 ordered sets of three atoms, the first in the primitive cell, that all lie within that range of one another. They should not depend on the order of the three, and averaging over the orders changed them by 0.89%. They should also sum to zero over any one atom, since moving the whole crystal costs nothing. The cut-off breaks that rule slightly, and restoring it changed them by 0.87%.

#### Widths

A mode decays into two others, or merges with one, at a rate given by the golden rule, and its width is that rate over 2π. The sum runs over a mesh of 60 wave vectors, of which 31 are distinct, with tetrahedra for the conservation of energy. Natural isotopes add a width that doesn't depend on temperature. Widths here are full widths in THz, and a lifetime is τ = 1/(2π × width). These are the optical modes at Γ. The rule fails for a mode that is wider than its frequency, and overstates the isotopes' width in a flat branch. No separate long-range electric term is added to the phonons, so the splitting of longitudinal from transverse optical modes is missing at Γ and rough near it.

| Mode | THz | Width at 100 K | 300 K | 600 K | From isotopes | Lifetime at 300 K (ps) |
| --- | --- | --- | --- | --- | --- | --- |
| 4 | 0.70 | 0.0146 | 0.0447 | 0.0897 | 0.0000 | 3.56 |
| 5 | 0.71 | 0.0250 | 0.0760 | 0.1523 | 0.0000 | 2.09 |
| 6 | 1.56 | 0.0094 | 0.0307 | 0.0621 | 0.0004 | 5.12 |
| 7 | 1.68 | 0.0166 | 0.0682 | 0.1410 | 0.0007 | 2.31 |
| 8 | 1.76 | 0.0249 | 0.1053 | 0.2184 | 0.0012 | 1.49 |
| 9 | 1.80 | 0.0231 | 0.1013 | 0.2108 | 0.0011 | 1.56 |
| 10 | 1.82 | 0.0246 | 0.1072 | 0.2232 | 0.0034 | 1.44 |
| 11 | 1.84 | 0.0208 | 0.0906 | 0.1885 | 0.0019 | 1.72 |
| 12 | 1.85 | 0.0201 | 0.0902 | 0.1882 | 0.0028 | 1.71 |
| 13 | 1.91 | 0.0118 | 0.0550 | 0.1153 | 0.0001 | 2.89 |
| 14 | 2.02 | 0.0301 | 0.1338 | 0.2792 | 0.0013 | 1.18 |
| 15 | 2.08 | 0.0138 | 0.0616 | 0.1286 | 0.0003 | 2.57 |
| 16 | 2.10 | 0.0169 | 0.0703 | 0.1457 | 0.0005 | 2.25 |
| 17 | 2.23 | 0.0171 | 0.0690 | 0.1426 | 0.0005 | 2.29 |
| 18 | 2.32 | 0.0116 | 0.0489 | 0.1014 | 0.0004 | 3.23 |
| 19 | 2.36 | 0.0225 | 0.0944 | 0.1959 | 0.0009 | 1.67 |
| 20 | 2.39 | 0.0209 | 0.0897 | 0.1865 | 0.0004 | 1.77 |
| 21 | 2.40 | 0.0205 | 0.0871 | 0.1810 | 0.0018 | 1.79 |
| 22 | 2.41 | 0.0193 | 0.0819 | 0.1701 | 0.0009 | 1.92 |
| 23 | 2.47 | 0.0218 | 0.0940 | 0.1954 | 0.0004 | 1.69 |
| 24 | 2.48 | 0.0234 | 0.0953 | 0.1972 | 0.0007 | 1.66 |
| 25 | 2.50 | 0.0227 | 0.0952 | 0.1975 | 0.0007 | 1.66 |
| 26 | 2.56 | 0.0185 | 0.0759 | 0.1571 | 0.0007 | 2.08 |
| 27 | 2.64 | 0.0197 | 0.0833 | 0.1730 | 0.0007 | 1.90 |
| 28 | 2.70 | 0.0186 | 0.0811 | 0.1689 | 0.0008 | 1.94 |
| 29 | 2.71 | 0.0255 | 0.1099 | 0.2287 | 0.0009 | 1.44 |
| 30 | 2.78 | 0.0199 | 0.0865 | 0.1802 | 0.0008 | 1.82 |
| 31 | 2.80 | 0.0169 | 0.0744 | 0.1550 | 0.0006 | 2.12 |
| 32 | 2.84 | 0.0182 | 0.0791 | 0.1649 | 0.0014 | 1.98 |
| 33 | 2.98 | 0.0255 | 0.1091 | 0.2272 | 0.0011 | 1.44 |
| 34 | 3.07 | 0.0216 | 0.0872 | 0.1804 | 0.0013 | 1.80 |
| 35 | 3.20 | 0.0280 | 0.1289 | 0.2700 | 0.0007 | 1.23 |
| 36 | 3.43 | 0.0292 | 0.1118 | 0.2300 | 0.0074 | 1.33 |
| 37 | 3.50 | 0.0267 | 0.1025 | 0.2108 | 0.0018 | 1.53 |
| 38 | 3.55 | 0.0369 | 0.1357 | 0.2776 | 0.0037 | 1.14 |
| 39 | 3.70 | 0.0838 | 0.3300 | 0.6799 | 0.0028 | 0.478 |
| 40 | 3.75 | 0.0865 | 0.3439 | 0.7095 | 0.0035 | 0.458 |
| 41 | 3.77 | 0.0769 | 0.2990 | 0.6154 | 0.0030 | 0.527 |
| 42 | 3.82 | 0.0701 | 0.2766 | 0.5704 | 0.0040 | 0.567 |
| 43 | 3.84 | 0.0458 | 0.1699 | 0.3483 | 0.0038 | 0.916 |
| 44 | 3.87 | 0.0608 | 0.2359 | 0.4854 | 0.0130 | 0.640 |
| 45 | 3.89 | 0.0490 | 0.1836 | 0.3765 | 0.0091 | 0.826 |
| 46 | 3.90 | 0.0510 | 0.1949 | 0.4004 | 0.0047 | 0.797 |
| 47 | 3.92 | 0.0665 | 0.2607 | 0.5372 | 0.0046 | 0.600 |
| 48 | 3.93 | 0.0618 | 0.2319 | 0.4757 | 0.0078 | 0.664 |
| 49 | 3.98 | 0.0411 | 0.1545 | 0.3170 | 0.0068 | 0.987 |
| 50 | 3.99 | 0.0534 | 0.2049 | 0.4213 | 0.0057 | 0.756 |
| 51 | 4.05 | 0.0522 | 0.2010 | 0.4132 | 0.0035 | 0.778 |
| 52 | 4.13 | 0.0392 | 0.1444 | 0.2956 | 0.0051 | 1.06 |
| 53 | 4.16 | 0.0474 | 0.1736 | 0.3551 | 0.0044 | 0.895 |
| 54 | 4.18 | 0.0378 | 0.1402 | 0.2873 | 0.0029 | 1.11 |
| 55 | 4.21 | 0.0517 | 0.1924 | 0.3944 | 0.0042 | 0.809 |
| 56 | 4.21 | 0.0363 | 0.1285 | 0.2620 | 0.0028 | 1.21 |
| 57 | 4.26 | 0.0375 | 0.1332 | 0.2718 | 0.0053 | 1.15 |
| 58 | 4.26 | 0.0336 | 0.1251 | 0.2565 | 0.0036 | 1.24 |
| 59 | 4.29 | 0.0424 | 0.1519 | 0.3102 | 0.0031 | 1.03 |
| 60 | 4.30 | 0.0499 | 0.1738 | 0.3538 | 0.0049 | 0.891 |
| 61 | 4.42 | 0.0362 | 0.1300 | 0.2657 | 0.0023 | 1.20 |
| 62 | 4.48 | 0.0384 | 0.1362 | 0.2781 | 0.0038 | 1.14 |
| 63 | 4.51 | 0.0342 | 0.1241 | 0.2539 | 0.0018 | 1.26 |
| 64 | 4.54 | 0.0370 | 0.1340 | 0.2741 | 0.0019 | 1.17 |
| 65 | 4.62 | 0.0499 | 0.1835 | 0.3756 | 0.0040 | 0.849 |
| 66 | 4.67 | 0.0560 | 0.1966 | 0.4005 | 0.0038 | 0.794 |
| 67 | 4.70 | 0.0456 | 0.1691 | 0.3465 | 0.0058 | 0.910 |
| 68 | 4.75 | 0.0527 | 0.1936 | 0.3966 | 0.0054 | 0.799 |
| 69 | 4.76 | 0.0396 | 0.1390 | 0.2834 | 0.0036 | 1.12 |
| 70 | 4.82 | 0.0472 | 0.1699 | 0.3473 | 0.0069 | 0.900 |
| 71 | 4.87 | 0.0514 | 0.1810 | 0.3690 | 0.0039 | 0.861 |
| 72 | 4.90 | 0.0530 | 0.1848 | 0.3764 | 0.0056 | 0.836 |
| 73 | 4.94 | 0.0589 | 0.2091 | 0.4267 | 0.0089 | 0.730 |
| 74 | 4.99 | 0.0683 | 0.2246 | 0.4551 | 0.0085 | 0.683 |
| 75 | 5.08 | 0.0583 | 0.1898 | 0.3840 | 0.0122 | 0.788 |
| 76 | 5.17 | 0.0675 | 0.2158 | 0.4357 | 0.0136 | 0.694 |
| 77 | 5.34 | 0.0798 | 0.2540 | 0.5122 | 0.0076 | 0.608 |
| 78 | 5.36 | 0.0891 | 0.2824 | 0.5692 | 0.0071 | 0.550 |
| 79 | 5.44 | 0.0796 | 0.2536 | 0.5115 | 0.0072 | 0.610 |
| 80 | 5.47 | 0.0936 | 0.2951 | 0.5945 | 0.0067 | 0.527 |
| 81 | 5.52 | 0.0927 | 0.2883 | 0.5800 | 0.0069 | 0.539 |
| 82 | 5.54 | 0.1314 | 0.3900 | 0.7803 | 0.0082 | 0.400 |
| 83 | 5.55 | 0.1510 | 0.4446 | 0.8889 | 0.0080 | 0.352 |
| 84 | 5.63 | 0.0978 | 0.3139 | 0.6337 | 0.0090 | 0.493 |
| 85 | 5.65 | 0.1282 | 0.4060 | 0.8182 | 0.0058 | 0.386 |
| 86 | 5.70 | 0.0805 | 0.2620 | 0.5295 | 0.0055 | 0.595 |
| 87 | 5.80 | 0.0841 | 0.2741 | 0.5545 | 0.0061 | 0.568 |
| 88 | 5.83 | 0.0747 | 0.2413 | 0.4873 | 0.0053 | 0.645 |
| 89 | 5.90 | 0.1057 | 0.3284 | 0.6607 | 0.0055 | 0.477 |
| 90 | 5.92 | 0.0845 | 0.2620 | 0.5270 | 0.0066 | 0.592 |
| 91 | 5.95 | 0.0848 | 0.2679 | 0.5397 | 0.0038 | 0.586 |
| 92 | 5.99 | 0.1024 | 0.3135 | 0.6294 | 0.0039 | 0.501 |
| 93 | 6.00 | 0.0954 | 0.2874 | 0.5760 | 0.0045 | 0.545 |
| 94 | 6.04 | 0.1076 | 0.3142 | 0.6276 | 0.0059 | 0.497 |
| 95 | 6.08 | 0.0979 | 0.2974 | 0.5968 | 0.0106 | 0.517 |
| 96 | 6.10 | 0.0912 | 0.2773 | 0.5566 | 0.0094 | 0.555 |
| 97 | 6.15 | 0.1082 | 0.3202 | 0.6406 | 0.0086 | 0.484 |
| 98 | 6.17 | 0.1118 | 0.3273 | 0.6538 | 0.0093 | 0.473 |
| 99 | 6.28 | 0.0963 | 0.2790 | 0.5569 | 0.0063 | 0.558 |
| 100 | 6.32 | 0.0913 | 0.2622 | 0.5227 | 0.0044 | 0.597 |
| 101 | 6.35 | 0.0811 | 0.2380 | 0.4757 | 0.0102 | 0.641 |
| 102 | 6.38 | 0.0934 | 0.2676 | 0.5334 | 0.0063 | 0.581 |
| 103 | 6.39 | 0.0922 | 0.2679 | 0.5350 | 0.0051 | 0.583 |
| 104 | 6.44 | 0.0860 | 0.2423 | 0.4820 | 0.0090 | 0.633 |
| 105 | 6.45 | 0.0846 | 0.2432 | 0.4849 | 0.0041 | 0.644 |
| 106 | 6.49 | 0.0738 | 0.2141 | 0.4273 | 0.0107 | 0.708 |
| 107 | 6.53 | 0.0942 | 0.2689 | 0.5357 | 0.0067 | 0.578 |
| 108 | 6.56 | 0.0822 | 0.2355 | 0.4695 | 0.0057 | 0.660 |
| 109 | 6.57 | 0.0761 | 0.2153 | 0.4286 | 0.0052 | 0.722 |
| 110 | 6.60 | 0.0810 | 0.2281 | 0.4536 | 0.0056 | 0.681 |
| 111 | 6.64 | 0.0872 | 0.2445 | 0.4860 | 0.0046 | 0.639 |
| 112 | 6.72 | 0.0796 | 0.2247 | 0.4471 | 0.0050 | 0.693 |
| 113 | 6.77 | 0.1198 | 0.3256 | 0.6450 | 0.0037 | 0.483 |
| 114 | 6.83 | 0.0911 | 0.2495 | 0.4946 | 0.0041 | 0.628 |
| 115 | 6.87 | 0.1430 | 0.3995 | 0.7940 | 0.0051 | 0.393 |
| 116 | 6.91 | 0.0918 | 0.2515 | 0.4985 | 0.0068 | 0.616 |
| 117 | 6.96 | 0.1295 | 0.3504 | 0.6937 | 0.0045 | 0.448 |
| 118 | 7.07 | 0.1020 | 0.2745 | 0.5429 | 0.0055 | 0.568 |
| 119 | 7.14 | 0.0677 | 0.1861 | 0.3689 | 0.0056 | 0.830 |
| 120 | 7.21 | 0.0840 | 0.2261 | 0.4474 | 0.0124 | 0.667 |
| 121 | 7.24 | 0.0777 | 0.2047 | 0.4039 | 0.0143 | 0.727 |
| 122 | 7.26 | 0.0990 | 0.2635 | 0.5205 | 0.0168 | 0.568 |
| 123 | 7.37 | 0.0755 | 0.1967 | 0.3876 | 0.0322 | 0.695 |
| 124 | 7.42 | 0.0677 | 0.1777 | 0.3503 | 0.0349 | 0.749 |
| 125 | 7.45 | 0.0838 | 0.2136 | 0.4196 | 0.0289 | 0.656 |
| 126 | 7.47 | 0.1219 | 0.3117 | 0.6127 | 0.0417 | 0.450 |
| 127 | 7.48 | 0.1161 | 0.2971 | 0.5839 | 0.0601 | 0.446 |
| 128 | 7.53 | 0.1131 | 0.2890 | 0.5680 | 0.0351 | 0.491 |
| 129 | 7.55 | 0.1032 | 0.2652 | 0.5216 | 0.0324 | 0.535 |
| 130 | 7.56 | 0.0757 | 0.1925 | 0.3781 | 0.0465 | 0.666 |
| 131 | 7.58 | 0.0723 | 0.1846 | 0.3627 | 0.0615 | 0.647 |
| 132 | 7.60 | 0.1568 | 0.3987 | 0.7832 | 0.0248 | 0.376 |
| 133 | 7.61 | 0.1253 | 0.3193 | 0.6272 | 0.0366 | 0.447 |
| 134 | 7.67 | 0.1617 | 0.4070 | 0.7983 | 0.0257 | 0.368 |
| 135 | 7.67 | 0.1601 | 0.4040 | 0.7927 | 0.0382 | 0.360 |
| 136 | 7.70 | 0.1726 | 0.4339 | 0.8511 | 0.0548 | 0.326 |
| 137 | 7.72 | 0.1017 | 0.2593 | 0.5096 | 0.0195 | 0.571 |
| 138 | 7.76 | 0.1842 | 0.4613 | 0.9044 | 0.0323 | 0.322 |
| 139 | 7.81 | 0.1649 | 0.4122 | 0.8079 | 0.0378 | 0.354 |
| 140 | 7.88 | 0.1531 | 0.3828 | 0.7502 | 0.0367 | 0.379 |
| 141 | 7.89 | 0.1497 | 0.3738 | 0.7325 | 0.0345 | 0.390 |
| 142 | 7.92 | 0.1360 | 0.3397 | 0.6656 | 0.0753 | 0.384 |
| 143 | 7.95 | 0.1445 | 0.3582 | 0.7013 | 0.0547 | 0.385 |
| 144 | 7.99 | 0.1386 | 0.3427 | 0.6707 | 0.0533 | 0.402 |
| 145 | 8.05 | 0.1226 | 0.3038 | 0.5948 | 0.0194 | 0.492 |
| 146 | 8.18 | 0.1746 | 0.4315 | 0.8444 | 0.0121 | 0.359 |
| 147 | 8.18 | 0.1675 | 0.4143 | 0.8107 | 0.0117 | 0.374 |
| 148 | 8.23 | 0.2015 | 0.4968 | 0.9717 | 0.0109 | 0.313 |
| 149 | 8.28 | 0.1788 | 0.4406 | 0.8618 | 0.0166 | 0.348 |
| 150 | 8.32 | 0.1433 | 0.3550 | 0.6948 | 0.0156 | 0.429 |
| 151 | 8.34 | 0.1089 | 0.2720 | 0.5330 | 0.0391 | 0.511 |
| 152 | 8.46 | 0.1874 | 0.4593 | 0.8977 | 0.0116 | 0.338 |
| 153 | 8.48 | 0.1308 | 0.3196 | 0.6243 | 0.0063 | 0.488 |
| 154 | 8.52 | 0.1589 | 0.3895 | 0.7612 | 0.0045 | 0.404 |
| 155 | 8.66 | 0.1183 | 0.2883 | 0.5629 | 0.0422 | 0.482 |
| 156 | 8.75 | 0.1350 | 0.3271 | 0.6383 | 0.0243 | 0.453 |
| 157 | 8.89 | 0.1310 | 0.3145 | 0.6129 | 0.0149 | 0.483 |
| 158 | 8.96 | 0.1008 | 0.2421 | 0.4720 | 0.0109 | 0.629 |
| 159 | 9.02 | 0.1077 | 0.2573 | 0.5011 | 0.0685 | 0.489 |
| 160 | 9.06 | 0.1095 | 0.2615 | 0.5093 | 0.0993 | 0.441 |
| 161 | 9.19 | 0.1103 | 0.2629 | 0.5118 | 0.0942 | 0.446 |
| 162 | 9.33 | 0.1791 | 0.4239 | 0.8245 | 0.0000 | 0.375 |

Over the whole mesh at 300 K, with the branches numbered by frequency and the means weighted by heat capacity:

| Branch | Mean THz | Heat capacity (kJ/(m³ K)) | Mean speed (km/s) | Mean width (THz) | Particle conductivity (mW/(m K)) |
| --- | --- | --- | --- | --- | --- |
| 1 | 0.76 | 12.0 | 1.907 | 0.0162 | 174.0 |
| 2 | 1.00 | 12.0 | 1.921 | 0.0208 | 158.7 |
| 3 | 1.14 | 11.9 | 1.639 | 0.0272 | 80.6 |
| 4 | 1.25 | 12.1 | 1.892 | 0.0267 | 171.0 |
| 5 | 1.35 | 12.1 | 1.785 | 0.0292 | 142.3 |
| 6 | 1.46 | 12.1 | 1.063 | 0.0334 | 31.6 |
| 7 | 1.55 | 12.1 | 1.010 | 0.0418 | 24.5 |
| 8 | 1.61 | 12.1 | 0.890 | 0.0505 | 12.9 |
| 9 | 1.70 | 12.1 | 1.231 | 0.0573 | 31.1 |
| 10 | 1.78 | 12.1 | 0.838 | 0.0806 | 8.4 |
| 11 | 1.84 | 12.1 | 0.663 | 0.0990 | 4.6 |
| 12 | 1.89 | 12.1 | 0.679 | 0.0913 | 5.0 |
| 13 | 1.95 | 12.1 | 0.644 | 0.1127 | 7.5 |
| 14 | 1.99 | 12.1 | 0.572 | 0.0985 | 12.4 |
| 15 | 2.04 | 12.1 | 0.315 | 0.1133 | 1.2 |
| 16 | 2.09 | 12.1 | 0.903 | 0.0873 | 20.4 |
| 17 | 2.14 | 12.1 | 1.026 | 0.0816 | 17.0 |
| 18 | 2.20 | 12.1 | 1.232 | 0.0833 | 25.9 |
| 19 | 2.29 | 12.0 | 0.972 | 0.0836 | 16.7 |
| 20 | 2.36 | 12.0 | 0.596 | 0.0917 | 4.2 |
| 21 | 2.42 | 12.0 | 0.686 | 0.0878 | 10.6 |
| 22 | 2.50 | 12.0 | 0.521 | 0.0887 | 3.2 |
| 23 | 2.58 | 12.0 | 0.723 | 0.0838 | 5.9 |
| 24 | 2.65 | 12.0 | 0.649 | 0.0971 | 3.4 |
| 25 | 2.69 | 12.0 | 0.679 | 0.0962 | 3.3 |
| 26 | 2.74 | 12.0 | 0.751 | 0.0830 | 7.0 |
| 27 | 2.79 | 12.0 | 0.599 | 0.0926 | 4.1 |
| 28 | 2.85 | 12.0 | 0.976 | 0.0969 | 8.5 |
| 29 | 2.89 | 12.0 | 0.699 | 0.1084 | 4.3 |
| 30 | 2.94 | 12.0 | 0.677 | 0.1057 | 5.4 |
| 31 | 2.99 | 12.0 | 0.738 | 0.1042 | 5.3 |
| 32 | 3.03 | 11.9 | 0.924 | 0.1105 | 7.2 |
| 33 | 3.10 | 11.9 | 0.687 | 0.1016 | 5.9 |
| 34 | 3.18 | 11.9 | 0.853 | 0.1087 | 5.9 |
| 35 | 3.23 | 11.9 | 0.861 | 0.1095 | 5.7 |
| 36 | 3.35 | 11.9 | 0.662 | 0.1047 | 4.5 |
| 37 | 3.39 | 11.9 | 0.836 | 0.1209 | 5.8 |
| 38 | 3.45 | 11.9 | 0.532 | 0.1123 | 3.0 |
| 39 | 3.51 | 11.9 | 1.087 | 0.1330 | 11.3 |
| 40 | 3.58 | 11.9 | 0.653 | 0.1544 | 2.5 |
| 41 | 3.62 | 11.8 | 0.980 | 0.1439 | 7.5 |
| 42 | 3.67 | 11.8 | 0.672 | 0.1767 | 2.4 |
| 43 | 3.72 | 11.8 | 0.604 | 0.1808 | 2.0 |
| 44 | 3.79 | 11.8 | 0.454 | 0.1753 | 1.7 |
| 45 | 3.84 | 11.8 | 0.328 | 0.1651 | 0.6 |
| 46 | 3.89 | 11.8 | 0.359 | 0.1852 | 0.8 |
| 47 | 3.93 | 11.8 | 0.330 | 0.2367 | 0.6 |
| 48 | 3.96 | 11.8 | 0.294 | 0.2165 | 0.3 |
| 49 | 3.99 | 11.8 | 0.291 | 0.2146 | 0.3 |
| 50 | 4.03 | 11.8 | 0.411 | 0.1931 | 0.8 |
| 51 | 4.07 | 11.8 | 0.370 | 0.2091 | 0.6 |
| 52 | 4.10 | 11.8 | 0.409 | 0.1847 | 0.8 |
| 53 | 4.15 | 11.7 | 0.334 | 0.2015 | 0.4 |
| 54 | 4.18 | 11.7 | 0.352 | 0.2028 | 0.5 |
| 55 | 4.24 | 11.7 | 0.381 | 0.1933 | 0.6 |
| 56 | 4.28 | 11.7 | 0.310 | 0.2068 | 0.4 |
| 57 | 4.31 | 11.7 | 0.260 | 0.1913 | 0.3 |
| 58 | 4.36 | 11.7 | 0.360 | 0.1917 | 0.6 |
| 59 | 4.42 | 11.7 | 0.507 | 0.1815 | 1.4 |
| 60 | 4.45 | 11.7 | 0.440 | 0.1909 | 0.8 |
| 61 | 4.52 | 11.7 | 0.518 | 0.1736 | 1.2 |
| 62 | 4.56 | 11.7 | 0.515 | 0.1851 | 1.6 |
| 63 | 4.62 | 11.6 | 0.337 | 0.1714 | 0.5 |
| 64 | 4.67 | 11.6 | 0.271 | 0.1926 | 0.3 |
| 65 | 4.70 | 11.6 | 0.297 | 0.2037 | 0.4 |
| 66 | 4.74 | 11.6 | 0.204 | 0.1860 | 0.2 |
| 67 | 4.77 | 11.6 | 0.289 | 0.2059 | 0.3 |
| 68 | 4.82 | 11.6 | 0.246 | 0.1925 | 0.2 |
| 69 | 4.85 | 11.6 | 0.326 | 0.2096 | 0.4 |
| 70 | 4.90 | 11.6 | 0.299 | 0.2244 | 0.3 |
| 71 | 4.95 | 11.6 | 0.293 | 0.2363 | 0.3 |
| 72 | 4.97 | 11.6 | 0.362 | 0.2328 | 0.4 |
| 73 | 5.02 | 11.5 | 0.350 | 0.2437 | 0.5 |
| 74 | 5.07 | 11.5 | 0.336 | 0.2350 | 0.4 |
| 75 | 5.12 | 11.5 | 0.255 | 0.2320 | 0.2 |
| 76 | 5.18 | 11.5 | 0.186 | 0.2361 | 0.1 |
| 77 | 5.22 | 11.5 | 0.339 | 0.2371 | 0.4 |
| 78 | 5.26 | 11.5 | 0.335 | 0.2353 | 0.4 |
| 79 | 5.30 | 11.5 | 0.455 | 0.2420 | 0.7 |
| 80 | 5.35 | 11.5 | 0.547 | 0.2554 | 0.9 |
| 81 | 5.39 | 11.5 | 0.404 | 0.2484 | 0.5 |
| 82 | 5.43 | 11.4 | 0.419 | 0.2639 | 0.5 |
| 83 | 5.46 | 11.4 | 0.361 | 0.2812 | 0.3 |
| 84 | 5.50 | 11.4 | 0.414 | 0.2657 | 0.5 |
| 85 | 5.54 | 11.4 | 0.349 | 0.2813 | 0.4 |
| 86 | 5.58 | 11.4 | 0.568 | 0.2712 | 0.9 |
| 87 | 5.61 | 11.4 | 0.461 | 0.2709 | 0.6 |
| 88 | 5.66 | 11.4 | 0.582 | 0.2771 | 0.9 |
| 89 | 5.70 | 11.4 | 0.677 | 0.3095 | 1.2 |
| 90 | 5.74 | 11.4 | 0.524 | 0.2732 | 0.8 |
| 91 | 5.79 | 11.3 | 0.469 | 0.3261 | 0.6 |
| 92 | 5.83 | 11.3 | 0.706 | 0.3167 | 1.2 |
| 93 | 5.88 | 11.3 | 0.591 | 0.3682 | 0.7 |
| 94 | 5.93 | 11.3 | 0.498 | 0.3639 | 0.5 |
| 95 | 5.98 | 11.3 | 0.679 | 0.3408 | 1.0 |
| 96 | 6.02 | 11.3 | 0.671 | 0.3620 | 1.0 |
| 97 | 6.07 | 11.3 | 0.711 | 0.3378 | 1.1 |
| 98 | 6.12 | 11.3 | 0.602 | 0.3592 | 0.9 |
| 99 | 6.16 | 11.2 | 0.618 | 0.3534 | 0.9 |
| 100 | 6.22 | 11.2 | 0.408 | 0.3534 | 0.4 |
| 101 | 6.26 | 11.2 | 0.540 | 0.3367 | 0.6 |
| 102 | 6.33 | 11.2 | 0.490 | 0.3165 | 0.6 |
| 103 | 6.38 | 11.2 | 0.454 | 0.3077 | 0.6 |
| 104 | 6.44 | 11.2 | 0.439 | 0.2928 | 0.6 |
| 105 | 6.50 | 11.1 | 0.458 | 0.2991 | 0.5 |
| 106 | 6.55 | 11.1 | 0.555 | 0.2898 | 0.8 |
| 107 | 6.62 | 11.1 | 0.358 | 0.2862 | 0.3 |
| 108 | 6.67 | 11.1 | 0.510 | 0.3035 | 0.7 |
| 109 | 6.75 | 11.1 | 0.673 | 0.3860 | 0.9 |
| 110 | 6.82 | 11.0 | 0.666 | 0.3730 | 0.8 |
| 111 | 6.89 | 11.0 | 0.654 | 0.3600 | 0.8 |
| 112 | 6.95 | 11.0 | 0.748 | 0.3654 | 1.3 |
| 113 | 7.04 | 11.0 | 0.699 | 0.3482 | 1.1 |
| 114 | 7.07 | 11.0 | 0.721 | 0.3300 | 1.3 |
| 115 | 7.12 | 10.9 | 0.697 | 0.3497 | 1.0 |
| 116 | 7.15 | 10.9 | 0.616 | 0.3472 | 0.9 |
| 117 | 7.20 | 10.9 | 0.594 | 0.3494 | 0.7 |
| 118 | 7.26 | 10.9 | 0.464 | 0.3152 | 0.6 |
| 119 | 7.30 | 10.9 | 0.403 | 0.2899 | 0.4 |
| 120 | 7.33 | 10.9 | 0.355 | 0.2888 | 0.4 |
| 121 | 7.36 | 10.9 | 0.339 | 0.2948 | 0.3 |
| 122 | 7.40 | 10.9 | 0.465 | 0.2732 | 0.8 |
| 123 | 7.43 | 10.8 | 0.251 | 0.2614 | 0.2 |
| 124 | 7.46 | 10.8 | 0.228 | 0.2724 | 0.2 |
| 125 | 7.49 | 10.8 | 0.206 | 0.2625 | 0.1 |
| 126 | 7.51 | 10.8 | 0.164 | 0.2779 | 0.1 |
| 127 | 7.53 | 10.8 | 0.242 | 0.3153 | 0.2 |
| 128 | 7.56 | 10.8 | 0.204 | 0.3032 | 0.1 |
| 129 | 7.59 | 10.8 | 0.232 | 0.3115 | 0.1 |
| 130 | 7.61 | 10.8 | 0.193 | 0.3115 | 0.1 |
| 131 | 7.63 | 10.8 | 0.248 | 0.3395 | 0.1 |
| 132 | 7.65 | 10.8 | 0.238 | 0.3586 | 0.1 |
| 133 | 7.67 | 10.8 | 0.237 | 0.3671 | 0.1 |
| 134 | 7.71 | 10.7 | 0.225 | 0.4265 | 0.1 |
| 135 | 7.74 | 10.7 | 0.218 | 0.4260 | 0.1 |
| 136 | 7.76 | 10.7 | 0.239 | 0.3974 | 0.1 |
| 137 | 7.78 | 10.7 | 0.233 | 0.3892 | 0.1 |
| 138 | 7.81 | 10.7 | 0.193 | 0.4085 | 0.1 |
| 139 | 7.84 | 10.7 | 0.190 | 0.4277 | 0.1 |
| 140 | 7.88 | 10.7 | 0.160 | 0.4265 | 0.0 |
| 141 | 7.92 | 10.7 | 0.197 | 0.3981 | 0.1 |
| 142 | 7.94 | 10.7 | 0.163 | 0.4114 | 0.1 |
| 143 | 7.97 | 10.7 | 0.156 | 0.4202 | 0.0 |
| 144 | 8.01 | 10.6 | 0.256 | 0.4007 | 0.1 |
| 145 | 8.05 | 10.6 | 0.168 | 0.4073 | 0.1 |
| 146 | 8.10 | 10.6 | 0.214 | 0.4318 | 0.1 |
| 147 | 8.13 | 10.6 | 0.195 | 0.4224 | 0.1 |
| 148 | 8.18 | 10.6 | 0.224 | 0.4541 | 0.1 |
| 149 | 8.22 | 10.6 | 0.180 | 0.4392 | 0.1 |
| 150 | 8.27 | 10.6 | 0.209 | 0.4190 | 0.1 |
| 151 | 8.32 | 10.5 | 0.275 | 0.3608 | 0.2 |
| 152 | 8.36 | 10.5 | 0.360 | 0.4010 | 0.2 |
| 153 | 8.43 | 10.5 | 0.429 | 0.3467 | 0.4 |
| 154 | 8.51 | 10.5 | 0.507 | 0.3313 | 0.6 |
| 155 | 8.65 | 10.4 | 0.235 | 0.3028 | 0.1 |
| 156 | 8.72 | 10.4 | 0.159 | 0.3246 | 0.1 |
| 157 | 8.81 | 10.4 | 0.260 | 0.3039 | 0.1 |
| 158 | 8.89 | 10.3 | 0.209 | 0.2981 | 0.1 |
| 159 | 8.97 | 10.3 | 0.278 | 0.2966 | 0.2 |
| 160 | 9.03 | 10.3 | 0.251 | 0.3247 | 0.1 |
| 161 | 9.12 | 10.2 | 0.349 | 0.3213 | 0.3 |
| 162 | 9.20 | 10.2 | 0.279 | 0.4077 | 0.2 |

The heat capacity comes to 1.84 MJ/(m³ K), and the last column to 1.13 W/(m K). The mean mode moves at 0.53 km/s and has a width of 0.24 THz, against a mean spacing between branches of 9.32/162 = 0.058 THz. Weighted by the particle conductivity, the median speed is 2.19 km/s, the median lifetime 6.7 ps and the median mean free path 15 nm.

#### The conductivity

Conductivities are in W/(m K). x, y and z are the Cartesian axes in which the conventional cell's unit vectors are a = (1.000, 0.000, 0.000), b = (−0.487, 0.873, 0.001), c = (−0.277, −0.302, 0.912).

| T (K) | xx | yy | zz | yz | xz | xy | Mean as particles | Mean between branches | Mean in total | Width ÷ frequency, capped at 100%, mean by heat capacity |
| --- | --- | --- | --- | --- | --- | --- | --- | --- | --- | --- |
| 50 | 17.942 | 11.794 | 3.331 | −0.130 | −0.027 | 0.539 | 10.894 | 0.129 | 11.022 | 0.4% |
| 100 | 7.226 | 4.595 | 1.430 | −0.059 | 0.015 | 0.163 | 4.044 | 0.373 | 4.417 | 1.2% |
| 150 | 4.770 | 3.032 | 0.928 | −0.041 | 0.016 | 0.084 | 2.433 | 0.477 | 2.910 | 2.0% |
| 200 | 3.717 | 2.376 | 0.708 | −0.033 | 0.013 | 0.053 | 1.751 | 0.516 | 2.267 | 2.8% |
| 300 | 2.719 | 1.761 | 0.508 | −0.027 | 0.009 | 0.025 | 1.133 | 0.530 | 1.663 | 4.2% |
| 400 | 2.216 | 1.452 | 0.417 | −0.025 | 0.007 | 0.013 | 0.841 | 0.521 | 1.362 | 5.7% |
| 500 | 1.904 | 1.260 | 0.366 | −0.025 | 0.006 | 0.006 | 0.669 | 0.507 | 1.177 | 7.1% |
| 600 | 1.688 | 1.126 | 0.335 | −0.025 | 0.005 | 0.002 | 0.556 | 0.493 | 1.050 | 8.5% |
| 750 | 1.463 | 0.986 | 0.307 | −0.026 | 0.004 | −0.001 | 0.444 | 0.475 | 0.919 | 10.7% |
| 900 | 1.307 | 0.887 | 0.291 | −0.027 | 0.004 | −0.003 | 0.370 | 0.459 | 0.828 | 12.8% |

At 300 K the principal values are 0.508, 1.76 and 2.72, and the terms between branches give 32% of the mean. From 300 to 600 K the mean goes as T to the power −0.66, where particles with a classical heat capacity would give −1. The value at 50 K hangs on few modes, and is the least sure.

With the heat capacity C, the mean conductivity gives the diffusivity κ/C, which sets how fast a change of temperature spreads, and the effusivity √(κC), which sets how much heat a surface takes up.

| T (K) | κ (W/(m K)) | C (MJ/(m³ K)) | Diffusivity (mm²/s) | Effusivity (W √s/(m² K)) |
| --- | --- | --- | --- | --- |
| 100 | 4.42 | 1.18 | 3.75 | 2280 |
| 300 | 1.66 | 1.84 | 0.903 | 1750 |
| 600 | 1.05 | 1.94 | 0.542 | 1430 |

#### Which phonons carry it

| Frequency (THz) | Particle conductivity at 300 K (mW/(m K)) |
| --- | --- |
| 0.00 to 0.47 | 32.0 |
| 0.47 to 0.93 | 228.3 |
| 0.93 to 1.40 | 467.9 |
| 1.40 to 1.87 | 111.3 |
| 1.87 to 2.33 | 99.8 |
| 2.33 to 2.80 | 43.1 |
| 2.80 to 3.27 | 52.5 |
| 3.27 to 3.73 | 40.7 |
| 3.73 to 4.20 | 6.6 |
| 4.20 to 4.67 | 7.5 |
| 4.67 to 5.13 | 3.9 |
| 5.13 to 5.60 | 5.6 |
| 5.60 to 6.07 | 9.6 |
| 6.07 to 6.53 | 5.5 |
| 6.53 to 7.00 | 6.5 |
| 7.00 to 7.47 | 6.8 |
| 7.47 to 7.93 | 1.8 |
| 7.93 to 8.40 | 1.1 |
| 8.40 to 8.87 | 1.3 |
| 8.87 to 9.33 | 0.9 |

| Mean free path up to (nm) | Share of the particle conductivity |
| --- | --- |
| 0.24 | 0.8% |
| 0.48 | 3.3% |
| 0.96 | 6.0% |
| 1.9 | 10.7% |
| 3.9 | 19.2% |
| 7.7 | 30.2% |
| 15 | 49.9% |
| 31 | 75.8% |

Walls a distance L apart add a rate of about v/L to each mode. This is the mean conductivity with them, taking the terms between branches as unchanged, beside that of an isotopically pure crystal.

| T (K) | Large crystal | L = 10 nm | L = 30 nm | L = 100 nm | L = 1,000 nm | No isotopes |
| --- | --- | --- | --- | --- | --- | --- |
| 100 | 4.42 | 1.24 | 1.95 | 2.90 | 4.13 | 4.51 |
| 300 | 1.66 | 1.04 | 1.28 | 1.49 | 1.64 | 1.67 |
| 600 | 1.05 | 0.824 | 0.930 | 1.00 | 1.04 | 1.05 |

#### Convergence

At 300 K, as means over directions in W/(m K):

| Run | Wave vectors | Range of the constants (Å) | As particles | Between branches | Total |
| --- | --- | --- | --- | --- | --- |
| Main | 60 | 5.87 | 1.133 | 0.530 | 1.663 |
| Coarser mesh | 36 | 5.87 | 0.949 | 0.558 | 1.507 |
| Coarser mesh and shorter range | 36 | 4.81 | 0.902 | 0.555 | 1.457 |

The bar below also uses the test against r²SCAN+rVV10 that was made for the thermal expansion, in which the potential's harmonic forces were 1.01 times DFT's, and its anharmonic ones 1.02 times.

The runs' differences give an error bar on the mean at 300 K. Where the finer mesh gives more, what a mesh misses is taken to go as its spacing. The particle part goes as the harmonic constants to the power 3.5, over the square of the cubic ones, and the coherence roughly as the root of the harmonic ones. Scaling each set to match DFT's forces gives the last two rows.

| Source | Arithmetic | Change (W/(m K)) |
| --- | --- | --- |
| Mesh, carried on to an endless one | (1.663 − 1.507)/(∛(60/36) − 1) | 0.840 |
| Range of the constants | 1.457 − 1.507 | −0.050 |
| The potential against DFT, in the particle part | 1.133 × (1.02²/1.01^3.5 − 1) | 0.005 |
| The potential against DFT, in the coherence | 0.530 × (1/√1.01 − 1) | −0.003 |

The root of the sum of their squares is 0.842 W/(m K).

A finite mesh misses the longest sound waves, and relaxation times treat collisions that keep the crystal momentum as if they resisted the flow. Both tend to make the value too low, and leaving out four-phonon scattering and defects makes it too high.

### Ordering F3-898

The structure (54 atoms in the primitive cell) is at rest in the potential, and its harmonic constants come from a supercell of 324 atoms.

#### How anharmonic it is

Six supercells were drawn at each temperature from the harmonic phonons' own distribution of displacements, with zero-point motion and without modes under 0.3 THz. The measure is the rms of the force that the harmonic constants miss, over the rms of the whole force. Perturbation theory is taken here to be rough where that passes 0.4.

| T (K) | All atoms | Cl | Mn | Cu | Zn | Ni |
| --- | --- | --- | --- | --- | --- | --- |
| 100 | 0.217 | 0.209 | 0.221 | 0.198 | 0.269 | 0.226 |
| 300 | 0.306 | 0.297 | 0.296 | 0.270 | 0.355 | 0.333 |
| 600 | 0.465 | 0.454 | 0.433 | 0.513 | 0.534 | 0.391 |

#### Third-order force constants

Each atom of the primitive cell was moved by ±0.03 Å along each axis, together with each atom within 5.86 Å of it, in a supercell of 162 atoms. That took 74,448 supercells. From the force F on a third atom, Φ = −[F(+,+) − F(+,−) − F(−,+) + F(−,−)]/(4h²), where h is the step. The constants were kept for the 37,032 ordered sets of three atoms, the first in the primitive cell, that all lie within that range of one another. They should not depend on the order of the three, and averaging over the orders changed them by 0.79%. They should also sum to zero over any one atom, since moving the whole crystal costs nothing. The cut-off breaks that rule slightly, and restoring it changed them by 0.86%.

#### Widths

A mode decays into two others, or merges with one, at a rate given by the golden rule, and its width is that rate over 2π. The sum runs over a mesh of 60 wave vectors, of which 31 are distinct, with tetrahedra for the conservation of energy. Natural isotopes add a width that doesn't depend on temperature. Widths here are full widths in THz, and a lifetime is τ = 1/(2π × width). These are the optical modes at Γ. The rule fails for a mode that is wider than its frequency, and overstates the isotopes' width in a flat branch. No separate long-range electric term is added to the phonons, so the splitting of longitudinal from transverse optical modes is missing at Γ and rough near it.

| Mode | THz | Width at 100 K | 300 K | 600 K | From isotopes | Lifetime at 300 K (ps) |
| --- | --- | --- | --- | --- | --- | --- |
| 4 | 0.69 | 0.0093 | 0.0288 | 0.0579 | 0.0000 | 5.52 |
| 5 | 0.71 | 0.0089 | 0.0278 | 0.0558 | 0.0000 | 5.73 |
| 6 | 1.54 | 0.0079 | 0.0268 | 0.0543 | 0.0005 | 5.85 |
| 7 | 1.64 | 0.0288 | 0.1176 | 0.2430 | 0.0008 | 1.34 |
| 8 | 1.75 | 0.0243 | 0.1043 | 0.2167 | 0.0020 | 1.50 |
| 9 | 1.78 | 0.0187 | 0.0811 | 0.1686 | 0.0016 | 1.93 |
| 10 | 1.79 | 0.0285 | 0.1218 | 0.2529 | 0.0018 | 1.29 |
| 11 | 1.84 | 0.0194 | 0.0860 | 0.1793 | 0.0016 | 1.82 |
| 12 | 1.84 | 0.0229 | 0.0978 | 0.2030 | 0.0016 | 1.60 |
| 13 | 1.90 | 0.0161 | 0.0708 | 0.1475 | 0.0006 | 2.23 |
| 14 | 1.95 | 0.0152 | 0.0687 | 0.1437 | 0.0004 | 2.30 |
| 15 | 2.11 | 0.0161 | 0.0673 | 0.1395 | 0.0005 | 2.35 |
| 16 | 2.18 | 0.0214 | 0.0856 | 0.1768 | 0.0005 | 1.85 |
| 17 | 2.22 | 0.0156 | 0.0667 | 0.1386 | 0.0004 | 2.37 |
| 18 | 2.29 | 0.0275 | 0.1092 | 0.2252 | 0.0011 | 1.44 |
| 19 | 2.30 | 0.0172 | 0.0757 | 0.1579 | 0.0011 | 2.07 |
| 20 | 2.39 | 0.0185 | 0.0758 | 0.1568 | 0.0005 | 2.09 |
| 21 | 2.41 | 0.0214 | 0.0917 | 0.1905 | 0.0004 | 1.73 |
| 22 | 2.47 | 0.0228 | 0.0953 | 0.1976 | 0.0012 | 1.65 |
| 23 | 2.49 | 0.0244 | 0.0995 | 0.2058 | 0.0008 | 1.59 |
| 24 | 2.52 | 0.0297 | 0.1211 | 0.2504 | 0.0014 | 1.30 |
| 25 | 2.55 | 0.0216 | 0.0903 | 0.1871 | 0.0005 | 1.75 |
| 26 | 2.58 | 0.0316 | 0.1344 | 0.2792 | 0.0004 | 1.18 |
| 27 | 2.58 | 0.0280 | 0.1149 | 0.2378 | 0.0008 | 1.38 |
| 28 | 2.64 | 0.0245 | 0.1032 | 0.2142 | 0.0005 | 1.54 |
| 29 | 2.65 | 0.0244 | 0.1036 | 0.2152 | 0.0005 | 1.53 |
| 30 | 2.72 | 0.0278 | 0.1166 | 0.2418 | 0.0005 | 1.36 |
| 31 | 2.75 | 0.0232 | 0.1007 | 0.2099 | 0.0006 | 1.57 |
| 32 | 2.88 | 0.0283 | 0.1158 | 0.2399 | 0.0019 | 1.35 |
| 33 | 2.90 | 0.0283 | 0.1178 | 0.2444 | 0.0022 | 1.33 |
| 34 | 3.02 | 0.0167 | 0.0773 | 0.1619 | 0.0030 | 1.98 |
| 35 | 3.16 | 0.0254 | 0.1004 | 0.2070 | 0.0023 | 1.55 |
| 36 | 3.46 | 0.0794 | 0.2862 | 0.5843 | 0.0034 | 0.549 |
| 37 | 3.54 | 0.0361 | 0.1371 | 0.2816 | 0.0019 | 1.14 |
| 38 | 3.56 | 0.0421 | 0.1611 | 0.3311 | 0.0028 | 0.972 |
| 39 | 3.61 | 0.0402 | 0.1535 | 0.3155 | 0.0012 | 1.03 |
| 40 | 3.66 | 0.0708 | 0.2769 | 0.5703 | 0.0031 | 0.568 |
| 41 | 3.72 | 0.0599 | 0.2366 | 0.4880 | 0.0036 | 0.662 |
| 42 | 3.81 | 0.0817 | 0.2982 | 0.6102 | 0.0033 | 0.528 |
| 43 | 3.83 | 0.0645 | 0.2385 | 0.4885 | 0.0028 | 0.660 |
| 44 | 3.84 | 0.0641 | 0.2379 | 0.4874 | 0.0048 | 0.656 |
| 45 | 3.89 | 0.0579 | 0.2249 | 0.4628 | 0.0029 | 0.699 |
| 46 | 3.92 | 0.0585 | 0.2238 | 0.4600 | 0.0041 | 0.698 |
| 47 | 3.98 | 0.0578 | 0.2195 | 0.4510 | 0.0046 | 0.710 |
| 48 | 4.02 | 0.0498 | 0.1866 | 0.3827 | 0.0026 | 0.841 |
| 49 | 4.03 | 0.0638 | 0.2257 | 0.4604 | 0.0073 | 0.683 |
| 50 | 4.05 | 0.0474 | 0.1748 | 0.3580 | 0.0040 | 0.890 |
| 51 | 4.11 | 0.0452 | 0.1679 | 0.3440 | 0.0034 | 0.929 |
| 52 | 4.15 | 0.0495 | 0.1774 | 0.3623 | 0.0034 | 0.880 |
| 53 | 4.17 | 0.0549 | 0.1990 | 0.4066 | 0.0044 | 0.782 |
| 54 | 4.23 | 0.0470 | 0.1691 | 0.3454 | 0.0032 | 0.923 |
| 55 | 4.25 | 0.0562 | 0.2088 | 0.4276 | 0.0052 | 0.744 |
| 56 | 4.25 | 0.0406 | 0.1445 | 0.2949 | 0.0043 | 1.07 |
| 57 | 4.30 | 0.0440 | 0.1602 | 0.3276 | 0.0039 | 0.970 |
| 58 | 4.34 | 0.0523 | 0.1833 | 0.3735 | 0.0041 | 0.849 |
| 59 | 4.34 | 0.0398 | 0.1420 | 0.2900 | 0.0034 | 1.09 |
| 60 | 4.37 | 0.0438 | 0.1570 | 0.3206 | 0.0054 | 0.980 |
| 61 | 4.38 | 0.0650 | 0.2155 | 0.4366 | 0.0046 | 0.723 |
| 62 | 4.43 | 0.0352 | 0.1253 | 0.2557 | 0.0055 | 1.22 |
| 63 | 4.47 | 0.0552 | 0.2000 | 0.4091 | 0.0055 | 0.774 |
| 64 | 4.50 | 0.0492 | 0.1705 | 0.3470 | 0.0035 | 0.915 |
| 65 | 4.54 | 0.0426 | 0.1535 | 0.3137 | 0.0034 | 1.01 |
| 66 | 4.60 | 0.0394 | 0.1446 | 0.2959 | 0.0054 | 1.06 |
| 67 | 4.62 | 0.0519 | 0.1825 | 0.3722 | 0.0037 | 0.855 |
| 68 | 4.67 | 0.0510 | 0.1766 | 0.3593 | 0.0061 | 0.871 |
| 69 | 4.68 | 0.0337 | 0.1207 | 0.2466 | 0.0053 | 1.26 |
| 70 | 4.74 | 0.0602 | 0.2051 | 0.4166 | 0.0046 | 0.759 |
| 71 | 4.80 | 0.0530 | 0.1862 | 0.3796 | 0.0059 | 0.828 |
| 72 | 4.80 | 0.0494 | 0.1712 | 0.3484 | 0.0055 | 0.901 |
| 73 | 4.88 | 0.0641 | 0.2119 | 0.4293 | 0.0042 | 0.736 |
| 74 | 4.98 | 0.0462 | 0.1713 | 0.3511 | 0.0113 | 0.872 |
| 75 | 5.03 | 0.0839 | 0.2681 | 0.5412 | 0.0091 | 0.574 |
| 76 | 5.18 | 0.1015 | 0.3065 | 0.6147 | 0.0052 | 0.511 |
| 77 | 5.23 | 0.0843 | 0.2585 | 0.5193 | 0.0065 | 0.601 |
| 78 | 5.33 | 0.0957 | 0.2946 | 0.5921 | 0.0084 | 0.525 |
| 79 | 5.37 | 0.0923 | 0.2885 | 0.5807 | 0.0098 | 0.533 |
| 80 | 5.44 | 0.1030 | 0.3158 | 0.6342 | 0.0076 | 0.492 |
| 81 | 5.49 | 0.0913 | 0.2830 | 0.5690 | 0.0110 | 0.541 |
| 82 | 5.52 | 0.0772 | 0.2447 | 0.4933 | 0.0097 | 0.626 |
| 83 | 5.57 | 0.0910 | 0.2884 | 0.5814 | 0.0072 | 0.538 |
| 84 | 5.61 | 0.1092 | 0.3486 | 0.7032 | 0.0055 | 0.449 |
| 85 | 5.67 | 0.1048 | 0.3202 | 0.6427 | 0.0067 | 0.487 |
| 86 | 5.73 | 0.1192 | 0.3648 | 0.7325 | 0.0058 | 0.429 |
| 87 | 5.74 | 0.0973 | 0.3084 | 0.6216 | 0.0056 | 0.507 |
| 88 | 5.80 | 0.0839 | 0.2630 | 0.5295 | 0.0052 | 0.594 |
| 89 | 5.88 | 0.1123 | 0.3444 | 0.6917 | 0.0058 | 0.455 |
| 90 | 5.90 | 0.1320 | 0.4038 | 0.8107 | 0.0068 | 0.388 |
| 91 | 5.93 | 0.1055 | 0.3176 | 0.6366 | 0.0072 | 0.490 |
| 92 | 5.98 | 0.1147 | 0.3425 | 0.6858 | 0.0068 | 0.456 |
| 93 | 6.02 | 0.1069 | 0.3220 | 0.6456 | 0.0060 | 0.485 |
| 94 | 6.05 | 0.1167 | 0.3479 | 0.6965 | 0.0054 | 0.451 |
| 95 | 6.09 | 0.1187 | 0.3548 | 0.7105 | 0.0080 | 0.439 |
| 96 | 6.11 | 0.1058 | 0.3193 | 0.6403 | 0.0073 | 0.487 |
| 97 | 6.18 | 0.1079 | 0.3148 | 0.6287 | 0.0045 | 0.498 |
| 98 | 6.24 | 0.1128 | 0.3263 | 0.6510 | 0.0049 | 0.481 |
| 99 | 6.28 | 0.1022 | 0.2945 | 0.5874 | 0.0041 | 0.533 |
| 100 | 6.30 | 0.0900 | 0.2567 | 0.5114 | 0.0063 | 0.605 |
| 101 | 6.32 | 0.0853 | 0.2480 | 0.4951 | 0.0070 | 0.624 |
| 102 | 6.38 | 0.0988 | 0.2823 | 0.5625 | 0.0041 | 0.556 |
| 103 | 6.39 | 0.1061 | 0.3044 | 0.6068 | 0.0038 | 0.516 |
| 104 | 6.40 | 0.0856 | 0.2485 | 0.4961 | 0.0054 | 0.627 |
| 105 | 6.50 | 0.0978 | 0.2796 | 0.5572 | 0.0060 | 0.557 |
| 106 | 6.52 | 0.1107 | 0.3116 | 0.6198 | 0.0059 | 0.501 |
| 107 | 6.54 | 0.0962 | 0.2714 | 0.5399 | 0.0069 | 0.572 |
| 108 | 6.55 | 0.0822 | 0.2322 | 0.4619 | 0.0081 | 0.662 |
| 109 | 6.58 | 0.0818 | 0.2307 | 0.4590 | 0.0060 | 0.672 |
| 110 | 6.61 | 0.0861 | 0.2431 | 0.4838 | 0.0055 | 0.640 |
| 111 | 6.69 | 0.0921 | 0.2614 | 0.5204 | 0.0052 | 0.597 |
| 112 | 6.71 | 0.0883 | 0.2445 | 0.4853 | 0.0070 | 0.633 |
| 113 | 6.74 | 0.1057 | 0.2940 | 0.5840 | 0.0045 | 0.533 |
| 114 | 6.81 | 0.1096 | 0.3025 | 0.6002 | 0.0073 | 0.514 |
| 115 | 6.83 | 0.1295 | 0.3553 | 0.7047 | 0.0089 | 0.437 |
| 116 | 6.88 | 0.1074 | 0.2972 | 0.5898 | 0.0078 | 0.522 |
| 117 | 6.89 | 0.1157 | 0.3155 | 0.6251 | 0.0066 | 0.494 |
| 118 | 6.91 | 0.1313 | 0.3542 | 0.7008 | 0.0074 | 0.440 |
| 119 | 7.06 | 0.0672 | 0.1839 | 0.3644 | 0.0086 | 0.827 |
| 120 | 7.13 | 0.1207 | 0.3252 | 0.6435 | 0.0080 | 0.478 |
| 121 | 7.17 | 0.0959 | 0.2629 | 0.5212 | 0.0129 | 0.577 |
| 122 | 7.33 | 0.1401 | 0.3689 | 0.7278 | 0.0061 | 0.424 |
| 123 | 7.38 | 0.0628 | 0.1635 | 0.3222 | 0.0379 | 0.790 |
| 124 | 7.41 | 0.0896 | 0.2316 | 0.4558 | 0.0238 | 0.623 |
| 125 | 7.43 | 0.0759 | 0.1978 | 0.3898 | 0.0857 | 0.561 |
| 126 | 7.46 | 0.0862 | 0.2216 | 0.4358 | 0.0399 | 0.609 |
| 127 | 7.49 | 0.0904 | 0.2312 | 0.4543 | 0.0136 | 0.650 |
| 128 | 7.55 | 0.0687 | 0.1752 | 0.3443 | 0.1775 | 0.451 |
| 129 | 7.59 | 0.1070 | 0.2729 | 0.5363 | 0.0457 | 0.499 |
| 130 | 7.63 | 0.1100 | 0.2797 | 0.5494 | 0.0392 | 0.499 |
| 131 | 7.63 | 0.0969 | 0.2456 | 0.4822 | 0.0560 | 0.528 |
| 132 | 7.65 | 0.1473 | 0.3726 | 0.7314 | 0.0569 | 0.371 |
| 133 | 7.67 | 0.1498 | 0.3821 | 0.7507 | 0.0319 | 0.384 |
| 134 | 7.67 | 0.1134 | 0.2885 | 0.5667 | 0.0477 | 0.473 |
| 135 | 7.71 | 0.1010 | 0.2582 | 0.5075 | 0.0204 | 0.571 |
| 136 | 7.74 | 0.1454 | 0.3668 | 0.7197 | 0.0196 | 0.412 |
| 137 | 7.75 | 0.1258 | 0.3174 | 0.6229 | 0.0291 | 0.459 |
| 138 | 7.77 | 0.1315 | 0.3332 | 0.6542 | 0.0276 | 0.441 |
| 139 | 7.79 | 0.1269 | 0.3188 | 0.6253 | 0.0512 | 0.430 |
| 140 | 7.83 | 0.1489 | 0.3686 | 0.7216 | 0.0299 | 0.399 |
| 141 | 7.88 | 0.1259 | 0.3139 | 0.6150 | 0.0448 | 0.444 |
| 142 | 7.90 | 0.1648 | 0.4113 | 0.8060 | 0.0403 | 0.352 |
| 143 | 7.92 | 0.1447 | 0.3606 | 0.7064 | 0.0663 | 0.373 |
| 144 | 7.94 | 0.1488 | 0.3693 | 0.7231 | 0.1085 | 0.333 |
| 145 | 8.00 | 0.1182 | 0.2982 | 0.5851 | 0.0226 | 0.496 |
| 146 | 8.04 | 0.1345 | 0.3350 | 0.6561 | 0.0209 | 0.447 |
| 147 | 8.16 | 0.1993 | 0.4948 | 0.9688 | 0.0102 | 0.315 |
| 148 | 8.25 | 0.1735 | 0.4291 | 0.8397 | 0.0110 | 0.362 |
| 149 | 8.32 | 0.1769 | 0.4353 | 0.8513 | 0.0145 | 0.354 |
| 150 | 8.35 | 0.1618 | 0.3977 | 0.7775 | 0.0171 | 0.384 |
| 151 | 8.40 | 0.1514 | 0.3715 | 0.7261 | 0.0143 | 0.413 |
| 152 | 8.44 | 0.1320 | 0.3244 | 0.6343 | 0.0455 | 0.430 |
| 153 | 8.51 | 0.1303 | 0.3193 | 0.6241 | 0.0138 | 0.478 |
| 154 | 8.66 | 0.1333 | 0.3240 | 0.6325 | 0.0155 | 0.469 |
| 155 | 8.71 | 0.1299 | 0.3150 | 0.6148 | 0.0058 | 0.496 |
| 156 | 8.74 | 0.1281 | 0.3113 | 0.6077 | 0.0125 | 0.491 |
| 157 | 8.82 | 0.1268 | 0.3059 | 0.5966 | 0.0489 | 0.448 |
| 158 | 8.90 | 0.1261 | 0.3030 | 0.5905 | 0.0303 | 0.478 |
| 159 | 8.94 | 0.1213 | 0.2911 | 0.5672 | 0.0281 | 0.499 |
| 160 | 9.03 | 0.1407 | 0.3354 | 0.6530 | 0.0819 | 0.381 |
| 161 | 9.12 | 0.1174 | 0.2795 | 0.5441 | 0.0106 | 0.549 |
| 162 | 9.35 | 0.1491 | 0.3552 | 0.6913 | 0.0000 | 0.448 |

Over the whole mesh at 300 K, with the branches numbered by frequency and the means weighted by heat capacity:

| Branch | Mean THz | Heat capacity (kJ/(m³ K)) | Mean speed (km/s) | Mean width (THz) | Particle conductivity (mW/(m K)) |
| --- | --- | --- | --- | --- | --- |
| 1 | 0.76 | 12.0 | 1.885 | 0.0140 | 201.4 |
| 2 | 0.99 | 11.9 | 1.881 | 0.0210 | 150.2 |
| 3 | 1.13 | 11.9 | 1.595 | 0.0258 | 83.3 |
| 4 | 1.25 | 12.1 | 1.927 | 0.0271 | 179.6 |
| 5 | 1.33 | 12.1 | 1.810 | 0.0294 | 152.9 |
| 6 | 1.45 | 12.1 | 1.021 | 0.0354 | 31.3 |
| 7 | 1.53 | 12.1 | 0.804 | 0.0512 | 13.9 |
| 8 | 1.60 | 12.1 | 0.745 | 0.0576 | 8.0 |
| 9 | 1.69 | 12.1 | 1.044 | 0.0782 | 15.5 |
| 10 | 1.76 | 12.1 | 0.676 | 0.0902 | 6.3 |
| 11 | 1.79 | 12.1 | 0.780 | 0.0862 | 6.7 |
| 12 | 1.86 | 12.1 | 0.705 | 0.0834 | 6.4 |
| 13 | 1.93 | 12.1 | 0.569 | 0.1041 | 4.8 |
| 14 | 1.97 | 12.1 | 0.549 | 0.1092 | 4.2 |
| 15 | 2.06 | 12.1 | 0.870 | 0.0971 | 21.5 |
| 16 | 2.12 | 12.1 | 1.393 | 0.0801 | 25.3 |
| 17 | 2.17 | 12.0 | 0.992 | 0.0881 | 18.7 |
| 18 | 2.26 | 12.0 | 0.789 | 0.0955 | 9.5 |
| 19 | 2.29 | 12.0 | 0.567 | 0.0956 | 5.0 |
| 20 | 2.35 | 12.0 | 0.437 | 0.1025 | 2.4 |
| 21 | 2.41 | 12.0 | 0.329 | 0.0986 | 1.1 |
| 22 | 2.46 | 12.0 | 0.565 | 0.1001 | 6.3 |
| 23 | 2.51 | 12.0 | 0.519 | 0.0950 | 3.7 |
| 24 | 2.61 | 12.0 | 1.061 | 0.0936 | 10.9 |
| 25 | 2.69 | 12.0 | 0.661 | 0.0985 | 3.4 |
| 26 | 2.75 | 12.0 | 0.771 | 0.1041 | 6.9 |
| 27 | 2.81 | 12.0 | 0.675 | 0.1124 | 4.3 |
| 28 | 2.85 | 12.0 | 0.696 | 0.1120 | 4.3 |
| 29 | 2.89 | 12.0 | 0.856 | 0.1163 | 6.6 |
| 30 | 2.93 | 11.9 | 0.917 | 0.1192 | 9.3 |
| 31 | 2.97 | 11.9 | 0.653 | 0.1117 | 3.4 |
| 32 | 3.03 | 11.9 | 0.739 | 0.1197 | 4.2 |
| 33 | 3.06 | 11.9 | 0.517 | 0.1205 | 1.8 |
| 34 | 3.12 | 11.9 | 0.702 | 0.1149 | 4.5 |
| 35 | 3.19 | 11.9 | 0.720 | 0.1147 | 3.5 |
| 36 | 3.31 | 11.9 | 0.899 | 0.1416 | 7.2 |
| 37 | 3.38 | 11.9 | 0.744 | 0.1353 | 3.2 |
| 38 | 3.44 | 11.9 | 0.832 | 0.1385 | 7.4 |
| 39 | 3.51 | 11.9 | 0.591 | 0.1535 | 2.8 |
| 40 | 3.57 | 11.8 | 0.718 | 0.1541 | 5.1 |
| 41 | 3.63 | 11.8 | 0.539 | 0.1696 | 1.8 |
| 42 | 3.68 | 11.8 | 0.445 | 0.1791 | 1.2 |
| 43 | 3.74 | 11.8 | 0.484 | 0.1778 | 1.1 |
| 44 | 3.81 | 11.8 | 0.505 | 0.2109 | 1.3 |
| 45 | 3.85 | 11.8 | 0.322 | 0.1938 | 0.5 |
| 46 | 3.89 | 11.8 | 0.519 | 0.1863 | 1.5 |
| 47 | 3.94 | 11.8 | 0.385 | 0.1957 | 0.7 |
| 48 | 3.98 | 11.8 | 0.249 | 0.1983 | 0.3 |
| 49 | 4.02 | 11.8 | 0.299 | 0.2155 | 0.4 |
| 50 | 4.06 | 11.8 | 0.276 | 0.2057 | 0.3 |
| 51 | 4.10 | 11.7 | 0.321 | 0.2053 | 0.4 |
| 52 | 4.14 | 11.7 | 0.250 | 0.2121 | 0.2 |
| 53 | 4.19 | 11.7 | 0.230 | 0.2046 | 0.2 |
| 54 | 4.23 | 11.7 | 0.295 | 0.2102 | 0.3 |
| 55 | 4.26 | 11.7 | 0.249 | 0.2208 | 0.2 |
| 56 | 4.29 | 11.7 | 0.272 | 0.2197 | 0.3 |
| 57 | 4.33 | 11.7 | 0.230 | 0.1994 | 0.3 |
| 58 | 4.37 | 11.7 | 0.234 | 0.2154 | 0.2 |
| 59 | 4.41 | 11.7 | 0.292 | 0.2199 | 0.3 |
| 60 | 4.45 | 11.7 | 0.293 | 0.2042 | 0.3 |
| 61 | 4.48 | 11.7 | 0.350 | 0.2188 | 0.5 |
| 62 | 4.53 | 11.7 | 0.393 | 0.2076 | 0.6 |
| 63 | 4.57 | 11.6 | 0.373 | 0.2122 | 0.6 |
| 64 | 4.62 | 11.6 | 0.422 | 0.1911 | 0.7 |
| 65 | 4.65 | 11.6 | 0.410 | 0.1975 | 0.6 |
| 66 | 4.69 | 11.6 | 0.345 | 0.2109 | 0.4 |
| 67 | 4.73 | 11.6 | 0.332 | 0.2134 | 0.4 |
| 68 | 4.77 | 11.6 | 0.343 | 0.2180 | 0.5 |
| 69 | 4.80 | 11.6 | 0.344 | 0.2282 | 0.4 |
| 70 | 4.85 | 11.6 | 0.418 | 0.2196 | 0.6 |
| 71 | 4.90 | 11.6 | 0.359 | 0.2216 | 0.6 |
| 72 | 4.94 | 11.6 | 0.334 | 0.2408 | 0.4 |
| 73 | 4.99 | 11.5 | 0.341 | 0.2370 | 0.6 |
| 74 | 5.04 | 11.5 | 0.261 | 0.2364 | 0.2 |
| 75 | 5.09 | 11.5 | 0.289 | 0.2320 | 0.4 |
| 76 | 5.13 | 11.5 | 0.348 | 0.2521 | 0.5 |
| 77 | 5.17 | 11.5 | 0.343 | 0.2491 | 0.4 |
| 78 | 5.23 | 11.5 | 0.436 | 0.2640 | 0.6 |
| 79 | 5.28 | 11.5 | 0.334 | 0.2564 | 0.3 |
| 80 | 5.32 | 11.5 | 0.440 | 0.2648 | 0.6 |
| 81 | 5.36 | 11.5 | 0.435 | 0.2591 | 0.6 |
| 82 | 5.41 | 11.4 | 0.420 | 0.2799 | 0.5 |
| 83 | 5.44 | 11.4 | 0.386 | 0.2677 | 0.4 |
| 84 | 5.49 | 11.4 | 0.359 | 0.2763 | 0.3 |
| 85 | 5.53 | 11.4 | 0.488 | 0.2871 | 0.6 |
| 86 | 5.58 | 11.4 | 0.509 | 0.2883 | 0.7 |
| 87 | 5.61 | 11.4 | 0.570 | 0.2932 | 0.8 |
| 88 | 5.64 | 11.4 | 0.539 | 0.3068 | 0.7 |
| 89 | 5.69 | 11.4 | 0.620 | 0.2852 | 1.0 |
| 90 | 5.74 | 11.4 | 0.620 | 0.2927 | 1.1 |
| 91 | 5.79 | 11.3 | 0.522 | 0.2998 | 0.8 |
| 92 | 5.83 | 11.3 | 0.644 | 0.3221 | 1.0 |
| 93 | 5.88 | 11.3 | 0.649 | 0.3158 | 1.1 |
| 94 | 5.93 | 11.3 | 0.696 | 0.3123 | 1.2 |
| 95 | 5.97 | 11.3 | 0.613 | 0.3632 | 0.8 |
| 96 | 6.01 | 11.3 | 0.569 | 0.3512 | 0.7 |
| 97 | 6.04 | 11.3 | 0.614 | 0.3381 | 0.9 |
| 98 | 6.08 | 11.3 | 0.518 | 0.3453 | 0.6 |
| 99 | 6.13 | 11.2 | 0.695 | 0.3636 | 1.0 |
| 100 | 6.19 | 11.2 | 0.653 | 0.3556 | 0.8 |
| 101 | 6.27 | 11.2 | 0.559 | 0.3503 | 0.8 |
| 102 | 6.32 | 11.2 | 0.515 | 0.3559 | 0.5 |
| 103 | 6.38 | 11.2 | 0.426 | 0.3165 | 0.5 |
| 104 | 6.44 | 11.1 | 0.491 | 0.3123 | 0.6 |
| 105 | 6.49 | 11.1 | 0.516 | 0.3167 | 0.7 |
| 106 | 6.56 | 11.1 | 0.378 | 0.2964 | 0.3 |
| 107 | 6.63 | 11.1 | 0.430 | 0.3265 | 0.4 |
| 108 | 6.68 | 11.1 | 0.622 | 0.3271 | 0.8 |
| 109 | 6.75 | 11.1 | 0.511 | 0.3583 | 0.5 |
| 110 | 6.81 | 11.0 | 0.573 | 0.3759 | 0.6 |
| 111 | 6.88 | 11.0 | 0.713 | 0.3718 | 1.0 |
| 112 | 6.93 | 11.0 | 0.666 | 0.3681 | 0.9 |
| 113 | 6.98 | 11.0 | 0.716 | 0.3720 | 1.1 |
| 114 | 7.03 | 11.0 | 0.763 | 0.3853 | 1.2 |
| 115 | 7.07 | 11.0 | 0.753 | 0.3347 | 1.3 |
| 116 | 7.11 | 10.9 | 0.687 | 0.3264 | 1.1 |
| 117 | 7.15 | 10.9 | 0.629 | 0.3254 | 1.0 |
| 118 | 7.20 | 10.9 | 0.611 | 0.3307 | 0.8 |
| 119 | 7.26 | 10.9 | 0.617 | 0.2999 | 1.0 |
| 120 | 7.30 | 10.9 | 0.456 | 0.3074 | 0.6 |
| 121 | 7.34 | 10.9 | 0.481 | 0.3110 | 0.7 |
| 122 | 7.41 | 10.8 | 0.164 | 0.3145 | 0.1 |
| 123 | 7.43 | 10.8 | 0.197 | 0.2975 | 0.1 |
| 124 | 7.46 | 10.8 | 0.194 | 0.3113 | 0.1 |
| 125 | 7.48 | 10.8 | 0.183 | 0.3090 | 0.1 |
| 126 | 7.51 | 10.8 | 0.198 | 0.2917 | 0.1 |
| 127 | 7.55 | 10.8 | 0.239 | 0.3137 | 0.1 |
| 128 | 7.58 | 10.8 | 0.129 | 0.3061 | 0.0 |
| 129 | 7.60 | 10.8 | 0.144 | 0.3246 | 0.1 |
| 130 | 7.63 | 10.8 | 0.159 | 0.3273 | 0.1 |
| 131 | 7.66 | 10.8 | 0.138 | 0.3184 | 0.0 |
| 132 | 7.68 | 10.7 | 0.155 | 0.3313 | 0.1 |
| 133 | 7.70 | 10.7 | 0.185 | 0.3362 | 0.1 |
| 134 | 7.72 | 10.7 | 0.234 | 0.3604 | 0.1 |
| 135 | 7.75 | 10.7 | 0.205 | 0.3603 | 0.1 |
| 136 | 7.78 | 10.7 | 0.166 | 0.3740 | 0.1 |
| 137 | 7.81 | 10.7 | 0.207 | 0.3808 | 0.1 |
| 138 | 7.83 | 10.7 | 0.272 | 0.3725 | 0.1 |
| 139 | 7.86 | 10.7 | 0.253 | 0.3904 | 0.1 |
| 140 | 7.88 | 10.7 | 0.207 | 0.4156 | 0.1 |
| 141 | 7.91 | 10.7 | 0.227 | 0.4002 | 0.1 |
| 142 | 7.93 | 10.7 | 0.189 | 0.3987 | 0.1 |
| 143 | 7.96 | 10.7 | 0.213 | 0.4098 | 0.1 |
| 144 | 7.99 | 10.6 | 0.304 | 0.4026 | 0.2 |
| 145 | 8.04 | 10.6 | 0.210 | 0.3864 | 0.1 |
| 146 | 8.07 | 10.6 | 0.228 | 0.3927 | 0.1 |
| 147 | 8.13 | 10.6 | 0.223 | 0.4355 | 0.1 |
| 148 | 8.18 | 10.6 | 0.228 | 0.3885 | 0.1 |
| 149 | 8.25 | 10.5 | 0.306 | 0.4074 | 0.2 |
| 150 | 8.29 | 10.5 | 0.250 | 0.3904 | 0.1 |
| 151 | 8.35 | 10.5 | 0.239 | 0.3863 | 0.1 |
| 152 | 8.41 | 10.5 | 0.290 | 0.3720 | 0.2 |
| 153 | 8.46 | 10.5 | 0.300 | 0.3600 | 0.2 |
| 154 | 8.53 | 10.4 | 0.406 | 0.3523 | 0.3 |
| 155 | 8.62 | 10.4 | 0.407 | 0.3304 | 0.3 |
| 156 | 8.71 | 10.4 | 0.344 | 0.3049 | 0.3 |
| 157 | 8.80 | 10.3 | 0.206 | 0.3238 | 0.1 |
| 158 | 8.85 | 10.3 | 0.203 | 0.3255 | 0.1 |
| 159 | 8.90 | 10.3 | 0.312 | 0.3170 | 0.2 |
| 160 | 8.98 | 10.3 | 0.308 | 0.3218 | 0.2 |
| 161 | 9.06 | 10.2 | 0.261 | 0.3464 | 0.1 |
| 162 | 9.21 | 10.2 | 0.366 | 0.3551 | 0.3 |

The heat capacity comes to 1.84 MJ/(m³ K), and the last column to 1.11 W/(m K). The mean mode moves at 0.51 km/s and has a width of 0.24 THz, against a mean spacing between branches of 9.34/162 = 0.058 THz. Weighted by the particle conductivity, the median speed is 2.16 km/s, the median lifetime 7.7 ps and the median mean free path 20 nm.

#### The conductivity

Conductivities are in W/(m K). x, y and z are the Cartesian axes in which the conventional cell's unit vectors are a = (1.000, −0.002, 0.001), b = (−0.486, 0.874, 0.004), c = (−0.277, −0.306, 0.911).

| T (K) | xx | yy | zz | yz | xz | xy | Mean as particles | Mean between branches | Mean in total | Width ÷ frequency, capped at 100%, mean by heat capacity |
| --- | --- | --- | --- | --- | --- | --- | --- | --- | --- | --- |
| 50 | 18.534 | 11.665 | 4.493 | −0.169 | 0.241 | 0.454 | 11.458 | 0.106 | 11.564 | 0.4% |
| 100 | 6.989 | 4.303 | 1.798 | −0.071 | 0.121 | 0.085 | 4.012 | 0.352 | 4.363 | 1.3% |
| 150 | 4.584 | 2.827 | 1.139 | −0.047 | 0.081 | 0.026 | 2.389 | 0.461 | 2.850 | 2.1% |
| 200 | 3.576 | 2.219 | 0.857 | −0.038 | 0.061 | 0.007 | 1.714 | 0.504 | 2.217 | 2.9% |
| 300 | 2.628 | 1.654 | 0.603 | −0.032 | 0.041 | −0.005 | 1.105 | 0.523 | 1.628 | 4.4% |
| 400 | 2.149 | 1.370 | 0.486 | −0.030 | 0.031 | −0.008 | 0.820 | 0.515 | 1.335 | 5.8% |
| 500 | 1.850 | 1.193 | 0.421 | −0.029 | 0.025 | −0.009 | 0.652 | 0.502 | 1.155 | 7.3% |
| 600 | 1.643 | 1.069 | 0.380 | −0.030 | 0.021 | −0.009 | 0.542 | 0.489 | 1.031 | 8.8% |
| 750 | 1.426 | 0.939 | 0.343 | −0.030 | 0.017 | −0.009 | 0.433 | 0.470 | 0.903 | 11.0% |
| 900 | 1.274 | 0.848 | 0.321 | −0.031 | 0.014 | −0.008 | 0.360 | 0.454 | 0.814 | 13.2% |

At 300 K the principal values are 0.601, 1.65 and 2.63, and the terms between branches give 32% of the mean. From 300 to 600 K the mean goes as T to the power −0.66, where particles with a classical heat capacity would give −1. The value at 50 K hangs on few modes, and is the least sure.

With the heat capacity C, the mean conductivity gives the diffusivity κ/C, which sets how fast a change of temperature spreads, and the effusivity √(κC), which sets how much heat a surface takes up.

| T (K) | κ (W/(m K)) | C (MJ/(m³ K)) | Diffusivity (mm²/s) | Effusivity (W √s/(m² K)) |
| --- | --- | --- | --- | --- |
| 100 | 4.36 | 1.18 | 3.70 | 2270 |
| 300 | 1.63 | 1.84 | 0.885 | 1730 |
| 600 | 1.03 | 1.94 | 0.532 | 1410 |

#### Which phonons carry it

| Frequency (THz) | Particle conductivity at 300 K (mW/(m K)) |
| --- | --- |
| 0.00 to 0.47 | 40.4 |
| 0.47 to 0.93 | 246.9 |
| 0.93 to 1.40 | 487.0 |
| 1.40 to 1.87 | 77.0 |
| 1.87 to 2.34 | 92.3 |
| 2.34 to 2.80 | 37.8 |
| 2.80 to 3.27 | 43.0 |
| 3.27 to 3.74 | 26.1 |
| 3.74 to 4.21 | 6.1 |
| 4.21 to 4.67 | 4.7 |
| 4.67 to 5.14 | 5.1 |
| 5.14 to 5.61 | 5.4 |
| 5.61 to 6.08 | 9.8 |
| 6.08 to 6.54 | 5.6 |
| 6.54 to 7.01 | 6.7 |
| 7.01 to 7.48 | 6.9 |
| 7.48 to 7.95 | 1.5 |
| 7.95 to 8.41 | 1.1 |
| 8.41 to 8.88 | 1.3 |
| 8.88 to 9.35 | 0.7 |

| Mean free path up to (nm) | Share of the particle conductivity |
| --- | --- |
| 0.24 | 0.9% |
| 0.48 | 3.5% |
| 0.96 | 6.1% |
| 1.9 | 10.6% |
| 3.9 | 18.4% |
| 7.7 | 27.9% |
| 15 | 44.4% |
| 31 | 67.4% |
| 62 | 96.4% |

Walls a distance L apart add a rate of about v/L to each mode. This is the mean conductivity with them, taking the terms between branches as unchanged, beside that of an isotopically pure crystal.

| T (K) | Large crystal | L = 10 nm | L = 30 nm | L = 100 nm | L = 1,000 nm | No isotopes |
| --- | --- | --- | --- | --- | --- | --- |
| 100 | 4.36 | 1.15 | 1.81 | 2.75 | 4.05 | 4.44 |
| 300 | 1.63 | 0.997 | 1.23 | 1.44 | 1.60 | 1.63 |
| 600 | 1.03 | 0.797 | 0.903 | 0.980 | 1.02 | 1.03 |

#### Convergence

At 300 K, as means over directions in W/(m K):

| Run | Wave vectors | Range of the constants (Å) | As particles | Between branches | Total |
| --- | --- | --- | --- | --- | --- |
| Main | 60 | 5.86 | 1.105 | 0.523 | 1.628 |
| Coarser mesh | 36 | 5.86 | 0.915 | 0.548 | 1.464 |
| Coarser mesh and shorter range | 36 | 4.81 | 0.863 | 0.546 | 1.410 |

The runs' differences give an error bar on the mean at 300 K. Where the finer mesh gives more, what a mesh misses is taken to go as its spacing.

| Source | Arithmetic | Change (W/(m K)) |
| --- | --- | --- |
| Mesh, carried on to an endless one | (1.628 − 1.464)/(∛(60/36) − 1) | 0.883 |
| Range of the constants | 1.410 − 1.464 | −0.054 |

The root of the sum of their squares is 0.885 W/(m K).

A finite mesh misses the longest sound waves, and relaxation times treat collisions that keep the crystal momentum as if they resisted the flow. Both tend to make the value too low, and leaving out four-phonon scattering and defects makes it too high.

### Ordering F3-1073

The structure (54 atoms in the primitive cell) is at rest in the potential, and its harmonic constants come from a supercell of 324 atoms.

#### How anharmonic it is

Six supercells were drawn at each temperature from the harmonic phonons' own distribution of displacements, with zero-point motion and without modes under 0.3 THz. The measure is the rms of the force that the harmonic constants miss, over the rms of the whole force. Perturbation theory is taken here to be rough where that passes 0.4.

| T (K) | All atoms | Cl | Zn | Ni | Mn | Cu |
| --- | --- | --- | --- | --- | --- | --- |
| 100 | 0.229 | 0.221 | 0.280 | 0.221 | 0.216 | 0.235 |
| 300 | 0.324 | 0.309 | 0.415 | 0.312 | 0.323 | 0.320 |
| 600 | 0.449 | 0.438 | 0.524 | 0.464 | 0.420 | 0.405 |

#### Third-order force constants

Each atom of the primitive cell was moved by ±0.03 Å along each axis, together with each atom within 5.85 Å of it, in a supercell of 162 atoms. That took 73,800 supercells. From the force F on a third atom, Φ = −[F(+,+) − F(+,−) − F(−,+) + F(−,−)]/(4h²), where h is the step. The constants were kept for the 36,456 ordered sets of three atoms, the first in the primitive cell, that all lie within that range of one another. They should not depend on the order of the three, and averaging over the orders changed them by 0.86%. They should also sum to zero over any one atom, since moving the whole crystal costs nothing. The cut-off breaks that rule slightly, and restoring it changed them by 0.90%.

#### Widths

A mode decays into two others, or merges with one, at a rate given by the golden rule, and its width is that rate over 2π. The sum runs over a mesh of 80 wave vectors, of which 42 are distinct, with tetrahedra for the conservation of energy. Natural isotopes add a width that doesn't depend on temperature. Widths here are full widths in THz, and a lifetime is τ = 1/(2π × width). These are the optical modes at Γ. The rule fails for a mode that is wider than its frequency, and overstates the isotopes' width in a flat branch. No separate long-range electric term is added to the phonons, so the splitting of longitudinal from transverse optical modes is missing at Γ and rough near it.

| Mode | THz | Width at 100 K | 300 K | 600 K | From isotopes | Lifetime at 300 K (ps) |
| --- | --- | --- | --- | --- | --- | --- |
| 4 | 0.69 | 0.0053 | 0.0168 | 0.0338 | 0.0000 | 9.49 |
| 5 | 0.72 | 0.0099 | 0.0307 | 0.0616 | 0.0000 | 5.19 |
| 6 | 1.54 | 0.0102 | 0.0342 | 0.0693 | 0.0004 | 4.60 |
| 7 | 1.69 | 0.0319 | 0.1310 | 0.2707 | 0.0017 | 1.20 |
| 8 | 1.72 | 0.0281 | 0.1177 | 0.2439 | 0.0018 | 1.33 |
| 9 | 1.72 | 0.0284 | 0.1173 | 0.2427 | 0.0018 | 1.34 |
| 10 | 1.76 | 0.0234 | 0.0954 | 0.1973 | 0.0013 | 1.64 |
| 11 | 1.81 | 0.0269 | 0.1114 | 0.2305 | 0.0020 | 1.40 |
| 12 | 1.87 | 0.0164 | 0.0707 | 0.1471 | 0.0006 | 2.23 |
| 13 | 1.92 | 0.0168 | 0.0736 | 0.1532 | 0.0004 | 2.15 |
| 14 | 1.96 | 0.0200 | 0.0866 | 0.1802 | 0.0005 | 1.83 |
| 15 | 2.11 | 0.0181 | 0.0752 | 0.1557 | 0.0007 | 2.10 |
| 16 | 2.15 | 0.0189 | 0.0791 | 0.1640 | 0.0007 | 1.99 |
| 17 | 2.23 | 0.0187 | 0.0776 | 0.1608 | 0.0005 | 2.04 |
| 18 | 2.26 | 0.0178 | 0.0733 | 0.1519 | 0.0005 | 2.16 |
| 19 | 2.38 | 0.0236 | 0.0957 | 0.1977 | 0.0007 | 1.65 |
| 20 | 2.40 | 0.0269 | 0.1092 | 0.2257 | 0.0009 | 1.45 |
| 21 | 2.45 | 0.0214 | 0.0893 | 0.1852 | 0.0004 | 1.77 |
| 22 | 2.46 | 0.0230 | 0.0977 | 0.2029 | 0.0009 | 1.61 |
| 23 | 2.48 | 0.0251 | 0.1036 | 0.2147 | 0.0005 | 1.53 |
| 24 | 2.51 | 0.0268 | 0.1114 | 0.2308 | 0.0006 | 1.42 |
| 25 | 2.52 | 0.0189 | 0.0796 | 0.1651 | 0.0004 | 1.99 |
| 26 | 2.53 | 0.0269 | 0.1108 | 0.2294 | 0.0009 | 1.42 |
| 27 | 2.55 | 0.0265 | 0.1076 | 0.2224 | 0.0007 | 1.47 |
| 28 | 2.59 | 0.0230 | 0.0965 | 0.2002 | 0.0006 | 1.64 |
| 29 | 2.62 | 0.0272 | 0.1109 | 0.2294 | 0.0010 | 1.42 |
| 30 | 2.69 | 0.0227 | 0.0976 | 0.2030 | 0.0005 | 1.62 |
| 31 | 2.74 | 0.0253 | 0.1069 | 0.2220 | 0.0006 | 1.48 |
| 32 | 2.76 | 0.0237 | 0.1001 | 0.2079 | 0.0006 | 1.58 |
| 33 | 3.05 | 0.0245 | 0.1047 | 0.2177 | 0.0033 | 1.47 |
| 34 | 3.07 | 0.0260 | 0.1117 | 0.2324 | 0.0045 | 1.37 |
| 35 | 3.25 | 0.0624 | 0.2318 | 0.4749 | 0.0029 | 0.678 |
| 36 | 3.33 | 0.0676 | 0.2508 | 0.5136 | 0.0045 | 0.623 |
| 37 | 3.43 | 0.0695 | 0.2567 | 0.5255 | 0.0044 | 0.610 |
| 38 | 3.54 | 0.0604 | 0.2203 | 0.4506 | 0.0015 | 0.717 |
| 39 | 3.61 | 0.0499 | 0.1899 | 0.3901 | 0.0039 | 0.821 |
| 40 | 3.67 | 0.0578 | 0.2153 | 0.4410 | 0.0026 | 0.730 |
| 41 | 3.70 | 0.0411 | 0.1551 | 0.3182 | 0.0019 | 1.01 |
| 42 | 3.74 | 0.0536 | 0.2014 | 0.4131 | 0.0043 | 0.773 |
| 43 | 3.78 | 0.0744 | 0.2816 | 0.5783 | 0.0027 | 0.560 |
| 44 | 3.84 | 0.0461 | 0.1779 | 0.3662 | 0.0042 | 0.874 |
| 45 | 3.88 | 0.0828 | 0.3013 | 0.6163 | 0.0052 | 0.519 |
| 46 | 3.92 | 0.0837 | 0.2995 | 0.6115 | 0.0035 | 0.525 |
| 47 | 3.92 | 0.0757 | 0.2780 | 0.5690 | 0.0049 | 0.563 |
| 48 | 3.97 | 0.0525 | 0.1904 | 0.3894 | 0.0061 | 0.810 |
| 49 | 4.02 | 0.0522 | 0.1960 | 0.4021 | 0.0032 | 0.799 |
| 50 | 4.05 | 0.0595 | 0.2148 | 0.4390 | 0.0043 | 0.726 |
| 51 | 4.08 | 0.0484 | 0.1768 | 0.3618 | 0.0041 | 0.880 |
| 52 | 4.09 | 0.0578 | 0.2166 | 0.4446 | 0.0044 | 0.720 |
| 53 | 4.20 | 0.0581 | 0.2077 | 0.4238 | 0.0035 | 0.754 |
| 54 | 4.23 | 0.0567 | 0.1981 | 0.4035 | 0.0036 | 0.789 |
| 55 | 4.25 | 0.0456 | 0.1644 | 0.3360 | 0.0026 | 0.953 |
| 56 | 4.28 | 0.0383 | 0.1413 | 0.2893 | 0.0024 | 1.11 |
| 57 | 4.30 | 0.0335 | 0.1243 | 0.2549 | 0.0056 | 1.22 |
| 58 | 4.31 | 0.0351 | 0.1290 | 0.2640 | 0.0054 | 1.18 |
| 59 | 4.35 | 0.0366 | 0.1311 | 0.2678 | 0.0015 | 1.20 |
| 60 | 4.38 | 0.0459 | 0.1684 | 0.3447 | 0.0034 | 0.926 |
| 61 | 4.39 | 0.0500 | 0.1755 | 0.3576 | 0.0057 | 0.879 |
| 62 | 4.40 | 0.0466 | 0.1638 | 0.3338 | 0.0021 | 0.960 |
| 63 | 4.43 | 0.0417 | 0.1541 | 0.3157 | 0.0028 | 1.01 |
| 64 | 4.45 | 0.0413 | 0.1491 | 0.3049 | 0.0050 | 1.03 |
| 65 | 4.54 | 0.0482 | 0.1727 | 0.3529 | 0.0042 | 0.900 |
| 66 | 4.57 | 0.0472 | 0.1666 | 0.3397 | 0.0029 | 0.939 |
| 67 | 4.61 | 0.0496 | 0.1696 | 0.3446 | 0.0056 | 0.908 |
| 68 | 4.63 | 0.0589 | 0.1983 | 0.4022 | 0.0050 | 0.783 |
| 69 | 4.68 | 0.0649 | 0.2194 | 0.4455 | 0.0041 | 0.712 |
| 70 | 4.70 | 0.0663 | 0.2161 | 0.4371 | 0.0058 | 0.717 |
| 71 | 4.79 | 0.0543 | 0.1844 | 0.3745 | 0.0037 | 0.846 |
| 72 | 4.81 | 0.0549 | 0.1883 | 0.3828 | 0.0053 | 0.822 |
| 73 | 4.94 | 0.0657 | 0.2269 | 0.4617 | 0.0098 | 0.672 |
| 74 | 4.96 | 0.0588 | 0.2037 | 0.4146 | 0.0060 | 0.759 |
| 75 | 5.06 | 0.0808 | 0.2506 | 0.5039 | 0.0055 | 0.622 |
| 76 | 5.11 | 0.1342 | 0.3958 | 0.7915 | 0.0053 | 0.397 |
| 77 | 5.22 | 0.0950 | 0.2872 | 0.5759 | 0.0060 | 0.543 |
| 78 | 5.26 | 0.0826 | 0.2671 | 0.5398 | 0.0030 | 0.589 |
| 79 | 5.32 | 0.0903 | 0.2791 | 0.5611 | 0.0116 | 0.547 |
| 80 | 5.34 | 0.1364 | 0.4056 | 0.8118 | 0.0108 | 0.382 |
| 81 | 5.39 | 0.0946 | 0.2952 | 0.5941 | 0.0088 | 0.524 |
| 82 | 5.45 | 0.1081 | 0.3252 | 0.6517 | 0.0060 | 0.481 |
| 83 | 5.48 | 0.0872 | 0.2851 | 0.5767 | 0.0039 | 0.551 |
| 84 | 5.60 | 0.1024 | 0.3249 | 0.6550 | 0.0049 | 0.482 |
| 85 | 5.68 | 0.1237 | 0.3794 | 0.7622 | 0.0044 | 0.415 |
| 86 | 5.71 | 0.0841 | 0.2660 | 0.5361 | 0.0088 | 0.579 |
| 87 | 5.79 | 0.0982 | 0.3057 | 0.6149 | 0.0053 | 0.512 |
| 88 | 5.82 | 0.0926 | 0.2835 | 0.5693 | 0.0045 | 0.553 |
| 89 | 5.91 | 0.1173 | 0.3540 | 0.7096 | 0.0059 | 0.442 |
| 90 | 5.95 | 0.1059 | 0.3230 | 0.6484 | 0.0046 | 0.486 |
| 91 | 5.99 | 0.1079 | 0.3214 | 0.6434 | 0.0046 | 0.488 |
| 92 | 6.05 | 0.1313 | 0.3891 | 0.7785 | 0.0048 | 0.404 |
| 93 | 6.07 | 0.1054 | 0.3155 | 0.6319 | 0.0049 | 0.497 |
| 94 | 6.08 | 0.1407 | 0.4105 | 0.8198 | 0.0043 | 0.384 |
| 95 | 6.12 | 0.1435 | 0.4137 | 0.8250 | 0.0054 | 0.380 |
| 96 | 6.19 | 0.1044 | 0.3099 | 0.6202 | 0.0051 | 0.505 |
| 97 | 6.23 | 0.1069 | 0.3089 | 0.6163 | 0.0054 | 0.506 |
| 98 | 6.27 | 0.0786 | 0.2253 | 0.4492 | 0.0048 | 0.692 |
| 99 | 6.29 | 0.0863 | 0.2483 | 0.4951 | 0.0018 | 0.637 |
| 100 | 6.31 | 0.0857 | 0.2484 | 0.4957 | 0.0079 | 0.621 |
| 101 | 6.35 | 0.0909 | 0.2612 | 0.5207 | 0.0091 | 0.589 |
| 102 | 6.38 | 0.0867 | 0.2484 | 0.4951 | 0.0099 | 0.616 |
| 103 | 6.41 | 0.0868 | 0.2517 | 0.5023 | 0.0094 | 0.610 |
| 104 | 6.43 | 0.0991 | 0.2857 | 0.5700 | 0.0077 | 0.542 |
| 105 | 6.47 | 0.0954 | 0.2682 | 0.5333 | 0.0109 | 0.570 |
| 106 | 6.53 | 0.0957 | 0.2745 | 0.5472 | 0.0115 | 0.557 |
| 107 | 6.55 | 0.0986 | 0.2815 | 0.5608 | 0.0094 | 0.547 |
| 108 | 6.60 | 0.0805 | 0.2303 | 0.4590 | 0.0041 | 0.679 |
| 109 | 6.68 | 0.0979 | 0.2780 | 0.5537 | 0.0041 | 0.564 |
| 110 | 6.69 | 0.0897 | 0.2552 | 0.5083 | 0.0042 | 0.614 |
| 111 | 6.72 | 0.1237 | 0.3419 | 0.6786 | 0.0083 | 0.454 |
| 112 | 6.75 | 0.0918 | 0.2589 | 0.5151 | 0.0103 | 0.591 |
| 113 | 6.81 | 0.0763 | 0.2178 | 0.4339 | 0.0054 | 0.713 |
| 114 | 6.85 | 0.1170 | 0.3301 | 0.6567 | 0.0074 | 0.472 |
| 115 | 6.87 | 0.1086 | 0.2982 | 0.5915 | 0.0086 | 0.519 |
| 116 | 6.92 | 0.1382 | 0.3723 | 0.7365 | 0.0090 | 0.417 |
| 117 | 6.98 | 0.1227 | 0.3373 | 0.6689 | 0.0087 | 0.460 |
| 118 | 7.03 | 0.1062 | 0.2855 | 0.5646 | 0.0083 | 0.542 |
| 119 | 7.10 | 0.1136 | 0.3104 | 0.6152 | 0.0087 | 0.499 |
| 120 | 7.16 | 0.0864 | 0.2346 | 0.4646 | 0.0065 | 0.660 |
| 121 | 7.33 | 0.0963 | 0.2578 | 0.5096 | 0.0083 | 0.598 |
| 122 | 7.37 | 0.0770 | 0.2039 | 0.4027 | 0.0340 | 0.669 |
| 123 | 7.39 | 0.0630 | 0.1665 | 0.3287 | 0.0180 | 0.862 |
| 124 | 7.41 | 0.0946 | 0.2480 | 0.4889 | 0.0272 | 0.578 |
| 125 | 7.44 | 0.1013 | 0.2648 | 0.5220 | 0.0256 | 0.548 |
| 126 | 7.49 | 0.0918 | 0.2356 | 0.4634 | 0.0108 | 0.646 |
| 127 | 7.51 | 0.0941 | 0.2432 | 0.4786 | 0.0206 | 0.603 |
| 128 | 7.52 | 0.0976 | 0.2538 | 0.5000 | 0.0225 | 0.576 |
| 129 | 7.55 | 0.1075 | 0.2735 | 0.5372 | 0.0374 | 0.512 |
| 130 | 7.56 | 0.0931 | 0.2384 | 0.4686 | 0.0317 | 0.589 |
| 131 | 7.57 | 0.1115 | 0.2856 | 0.5613 | 0.0312 | 0.502 |
| 132 | 7.60 | 0.1025 | 0.2611 | 0.5129 | 0.0591 | 0.497 |
| 133 | 7.65 | 0.1354 | 0.3451 | 0.6779 | 0.0348 | 0.419 |
| 134 | 7.67 | 0.0751 | 0.1910 | 0.3752 | 0.0273 | 0.729 |
| 135 | 7.68 | 0.1184 | 0.3011 | 0.5914 | 0.0261 | 0.486 |
| 136 | 7.74 | 0.1367 | 0.3440 | 0.6748 | 0.0309 | 0.425 |
| 137 | 7.77 | 0.1453 | 0.3644 | 0.7145 | 0.0359 | 0.398 |
| 138 | 7.78 | 0.1330 | 0.3325 | 0.6517 | 0.0341 | 0.434 |
| 139 | 7.79 | 0.1371 | 0.3454 | 0.6777 | 0.0278 | 0.426 |
| 140 | 7.80 | 0.1366 | 0.3417 | 0.6697 | 0.0306 | 0.428 |
| 141 | 7.87 | 0.1479 | 0.3663 | 0.7171 | 0.0487 | 0.384 |
| 142 | 7.94 | 0.1280 | 0.3157 | 0.6178 | 0.0735 | 0.409 |
| 143 | 7.96 | 0.1214 | 0.3015 | 0.5905 | 0.0756 | 0.422 |
| 144 | 8.00 | 0.1221 | 0.3055 | 0.5989 | 0.0429 | 0.457 |
| 145 | 8.04 | 0.1585 | 0.3956 | 0.7750 | 0.0087 | 0.394 |
| 146 | 8.09 | 0.1650 | 0.4105 | 0.8039 | 0.0201 | 0.370 |
| 147 | 8.15 | 0.1223 | 0.3041 | 0.5956 | 0.0237 | 0.485 |
| 148 | 8.19 | 0.1708 | 0.4221 | 0.8260 | 0.0255 | 0.356 |
| 149 | 8.27 | 0.1699 | 0.4208 | 0.8234 | 0.0511 | 0.337 |
| 150 | 8.34 | 0.1581 | 0.3881 | 0.7587 | 0.0119 | 0.398 |
| 151 | 8.39 | 0.1634 | 0.4004 | 0.7825 | 0.0249 | 0.374 |
| 152 | 8.51 | 0.1250 | 0.3061 | 0.5981 | 0.0249 | 0.481 |
| 153 | 8.54 | 0.1426 | 0.3495 | 0.6830 | 0.0145 | 0.437 |
| 154 | 8.58 | 0.1480 | 0.3621 | 0.7076 | 0.0140 | 0.423 |
| 155 | 8.62 | 0.1423 | 0.3481 | 0.6801 | 0.0157 | 0.437 |
| 156 | 8.66 | 0.1408 | 0.3426 | 0.6690 | 0.0118 | 0.449 |
| 157 | 8.70 | 0.1271 | 0.3094 | 0.6042 | 0.0105 | 0.497 |
| 158 | 8.82 | 0.1527 | 0.3695 | 0.7208 | 0.0134 | 0.416 |
| 159 | 8.89 | 0.1436 | 0.3473 | 0.6775 | 0.0083 | 0.448 |
| 160 | 9.00 | 0.1109 | 0.2675 | 0.5216 | 0.0640 | 0.480 |
| 161 | 9.13 | 0.1303 | 0.3115 | 0.6067 | 0.0000 | 0.511 |
| 162 | 9.39 | 0.1369 | 0.3254 | 0.6331 | 0.0000 | 0.489 |

Over the whole mesh at 300 K, with the branches numbered by frequency and the means weighted by heat capacity:

| Branch | Mean THz | Heat capacity (kJ/(m³ K)) | Mean speed (km/s) | Mean width (THz) | Particle conductivity (mW/(m K)) |
| --- | --- | --- | --- | --- | --- |
| 1 | 0.76 | 12.0 | 1.867 | 0.0137 | 204.0 |
| 2 | 0.99 | 12.0 | 1.898 | 0.0214 | 160.8 |
| 3 | 1.14 | 12.0 | 1.631 | 0.0281 | 77.1 |
| 4 | 1.25 | 12.1 | 1.729 | 0.0290 | 138.1 |
| 5 | 1.34 | 12.1 | 1.513 | 0.0294 | 107.1 |
| 6 | 1.46 | 12.1 | 1.063 | 0.0344 | 55.1 |
| 7 | 1.54 | 12.1 | 0.975 | 0.0506 | 22.3 |
| 8 | 1.60 | 12.1 | 0.765 | 0.0610 | 9.3 |
| 9 | 1.69 | 12.1 | 1.141 | 0.0850 | 30.7 |
| 10 | 1.74 | 12.1 | 0.994 | 0.0873 | 15.6 |
| 11 | 1.79 | 12.1 | 0.740 | 0.1068 | 9.3 |
| 12 | 1.83 | 12.1 | 0.671 | 0.1027 | 6.4 |
| 13 | 1.90 | 12.1 | 0.528 | 0.1211 | 4.6 |
| 14 | 1.96 | 12.1 | 0.639 | 0.1001 | 7.7 |
| 15 | 2.06 | 12.1 | 0.805 | 0.1006 | 9.1 |
| 16 | 2.10 | 12.1 | 0.654 | 0.1022 | 5.6 |
| 17 | 2.18 | 12.1 | 0.608 | 0.0908 | 4.2 |
| 18 | 2.22 | 12.0 | 0.621 | 0.0986 | 6.0 |
| 19 | 2.31 | 12.0 | 0.958 | 0.0935 | 17.2 |
| 20 | 2.35 | 12.0 | 0.720 | 0.0881 | 9.2 |
| 21 | 2.41 | 12.0 | 0.779 | 0.0963 | 7.0 |
| 22 | 2.45 | 12.0 | 0.735 | 0.0983 | 5.8 |
| 23 | 2.55 | 12.0 | 0.576 | 0.1135 | 4.2 |
| 24 | 2.58 | 12.0 | 0.615 | 0.1135 | 3.9 |
| 25 | 2.66 | 12.0 | 0.795 | 0.1012 | 5.4 |
| 26 | 2.71 | 12.0 | 0.711 | 0.1077 | 5.3 |
| 27 | 2.80 | 12.0 | 0.965 | 0.1019 | 8.3 |
| 28 | 2.84 | 12.0 | 0.960 | 0.1185 | 7.7 |
| 29 | 2.90 | 12.0 | 0.548 | 0.1214 | 2.4 |
| 30 | 2.93 | 12.0 | 0.594 | 0.1206 | 2.6 |
| 31 | 2.99 | 11.9 | 0.649 | 0.1280 | 2.7 |
| 32 | 3.02 | 11.9 | 0.669 | 0.1419 | 2.7 |
| 33 | 3.08 | 11.9 | 0.501 | 0.1327 | 1.6 |
| 34 | 3.12 | 11.9 | 0.507 | 0.1391 | 1.7 |
| 35 | 3.21 | 11.9 | 0.716 | 0.1451 | 3.1 |
| 36 | 3.26 | 11.9 | 0.661 | 0.1542 | 2.7 |
| 37 | 3.36 | 11.9 | 0.915 | 0.1587 | 7.5 |
| 38 | 3.41 | 11.9 | 0.724 | 0.1656 | 3.9 |
| 39 | 3.48 | 11.9 | 0.665 | 0.1529 | 2.7 |
| 40 | 3.52 | 11.9 | 0.591 | 0.1413 | 2.1 |
| 41 | 3.61 | 11.8 | 0.497 | 0.1578 | 1.4 |
| 42 | 3.64 | 11.8 | 0.536 | 0.1601 | 1.9 |
| 43 | 3.73 | 11.8 | 0.328 | 0.1847 | 0.6 |
| 44 | 3.77 | 11.8 | 0.409 | 0.1830 | 0.8 |
| 45 | 3.84 | 11.8 | 0.394 | 0.1998 | 0.7 |
| 46 | 3.89 | 11.8 | 0.431 | 0.2087 | 0.8 |
| 47 | 3.92 | 11.8 | 0.433 | 0.2135 | 0.7 |
| 48 | 3.96 | 11.8 | 0.393 | 0.2121 | 0.6 |
| 49 | 4.01 | 11.8 | 0.342 | 0.2147 | 0.4 |
| 50 | 4.05 | 11.8 | 0.310 | 0.2165 | 0.3 |
| 51 | 4.10 | 11.7 | 0.356 | 0.2255 | 0.4 |
| 52 | 4.12 | 11.7 | 0.384 | 0.2268 | 0.5 |
| 53 | 4.17 | 11.7 | 0.304 | 0.2192 | 0.3 |
| 54 | 4.20 | 11.7 | 0.309 | 0.2081 | 0.4 |
| 55 | 4.25 | 11.7 | 0.332 | 0.2141 | 0.5 |
| 56 | 4.29 | 11.7 | 0.216 | 0.2166 | 0.2 |
| 57 | 4.32 | 11.7 | 0.252 | 0.2110 | 0.3 |
| 58 | 4.36 | 11.7 | 0.209 | 0.2023 | 0.2 |
| 59 | 4.41 | 11.7 | 0.208 | 0.1972 | 0.2 |
| 60 | 4.45 | 11.7 | 0.271 | 0.2064 | 0.3 |
| 61 | 4.49 | 11.7 | 0.349 | 0.2108 | 0.4 |
| 62 | 4.52 | 11.7 | 0.330 | 0.2093 | 0.4 |
| 63 | 4.55 | 11.6 | 0.336 | 0.2267 | 0.4 |
| 64 | 4.61 | 11.6 | 0.346 | 0.2205 | 0.5 |
| 65 | 4.64 | 11.6 | 0.352 | 0.2331 | 0.5 |
| 66 | 4.68 | 11.6 | 0.325 | 0.2291 | 0.4 |
| 67 | 4.71 | 11.6 | 0.350 | 0.2393 | 0.4 |
| 68 | 4.75 | 11.6 | 0.302 | 0.2356 | 0.3 |
| 69 | 4.79 | 11.6 | 0.350 | 0.2278 | 0.5 |
| 70 | 4.82 | 11.6 | 0.352 | 0.2572 | 0.5 |
| 71 | 4.87 | 11.6 | 0.283 | 0.2240 | 0.3 |
| 72 | 4.90 | 11.6 | 0.275 | 0.2380 | 0.3 |
| 73 | 4.95 | 11.6 | 0.258 | 0.2681 | 0.2 |
| 74 | 4.99 | 11.5 | 0.224 | 0.2717 | 0.1 |
| 75 | 5.04 | 11.5 | 0.269 | 0.2783 | 0.2 |
| 76 | 5.09 | 11.5 | 0.190 | 0.2813 | 0.1 |
| 77 | 5.14 | 11.5 | 0.212 | 0.2698 | 0.1 |
| 78 | 5.21 | 11.5 | 0.373 | 0.2646 | 0.5 |
| 79 | 5.24 | 11.5 | 0.409 | 0.2744 | 0.5 |
| 80 | 5.30 | 11.5 | 0.263 | 0.2863 | 0.2 |
| 81 | 5.34 | 11.5 | 0.215 | 0.2773 | 0.1 |
| 82 | 5.37 | 11.5 | 0.200 | 0.2715 | 0.1 |
| 83 | 5.41 | 11.4 | 0.245 | 0.2747 | 0.2 |
| 84 | 5.45 | 11.4 | 0.240 | 0.2843 | 0.2 |
| 85 | 5.52 | 11.4 | 0.487 | 0.2954 | 0.7 |
| 86 | 5.56 | 11.4 | 0.546 | 0.2794 | 0.9 |
| 87 | 5.61 | 11.4 | 0.586 | 0.2868 | 1.0 |
| 88 | 5.66 | 11.4 | 0.556 | 0.2901 | 0.9 |
| 89 | 5.72 | 11.4 | 0.568 | 0.3064 | 1.0 |
| 90 | 5.76 | 11.3 | 0.619 | 0.3037 | 1.0 |
| 91 | 5.81 | 11.3 | 0.488 | 0.3360 | 0.6 |
| 92 | 5.86 | 11.3 | 0.670 | 0.3492 | 1.0 |
| 93 | 5.90 | 11.3 | 0.701 | 0.3516 | 1.1 |
| 94 | 5.93 | 11.3 | 0.798 | 0.3564 | 1.4 |
| 95 | 5.98 | 11.3 | 0.689 | 0.3595 | 1.0 |
| 96 | 6.02 | 11.3 | 0.629 | 0.3410 | 0.9 |
| 97 | 6.07 | 11.3 | 0.555 | 0.3615 | 0.8 |
| 98 | 6.13 | 11.2 | 0.351 | 0.3958 | 0.3 |
| 99 | 6.20 | 11.2 | 0.582 | 0.3809 | 0.6 |
| 100 | 6.25 | 11.2 | 0.549 | 0.3559 | 0.7 |
| 101 | 6.34 | 11.2 | 0.295 | 0.3234 | 0.2 |
| 102 | 6.39 | 11.2 | 0.346 | 0.3259 | 0.3 |
| 103 | 6.44 | 11.2 | 0.346 | 0.3080 | 0.3 |
| 104 | 6.47 | 11.1 | 0.426 | 0.3181 | 0.4 |
| 105 | 6.52 | 11.1 | 0.400 | 0.3092 | 0.4 |
| 106 | 6.57 | 11.1 | 0.465 | 0.3089 | 0.5 |
| 107 | 6.67 | 11.1 | 0.473 | 0.3061 | 0.6 |
| 108 | 6.73 | 11.1 | 0.475 | 0.3008 | 0.6 |
| 109 | 6.82 | 11.0 | 0.632 | 0.3664 | 0.9 |
| 110 | 6.86 | 11.0 | 0.542 | 0.3525 | 0.8 |
| 111 | 6.92 | 11.0 | 0.690 | 0.3663 | 1.0 |
| 112 | 6.98 | 11.0 | 0.683 | 0.3636 | 1.0 |
| 113 | 7.03 | 11.0 | 0.707 | 0.3489 | 1.0 |
| 114 | 7.07 | 11.0 | 0.635 | 0.3635 | 0.9 |
| 115 | 7.11 | 10.9 | 0.666 | 0.3457 | 1.1 |
| 116 | 7.16 | 10.9 | 0.606 | 0.3309 | 0.9 |
| 117 | 7.20 | 10.9 | 0.563 | 0.3193 | 0.8 |
| 118 | 7.25 | 10.9 | 0.524 | 0.3310 | 0.7 |
| 119 | 7.29 | 10.9 | 0.574 | 0.3033 | 1.0 |
| 120 | 7.33 | 10.9 | 0.415 | 0.2590 | 0.6 |
| 121 | 7.39 | 10.8 | 0.160 | 0.2716 | 0.1 |
| 122 | 7.42 | 10.8 | 0.133 | 0.2725 | 0.0 |
| 123 | 7.44 | 10.8 | 0.175 | 0.2903 | 0.1 |
| 124 | 7.47 | 10.8 | 0.170 | 0.2885 | 0.1 |
| 125 | 7.50 | 10.8 | 0.227 | 0.2952 | 0.2 |
| 126 | 7.53 | 10.8 | 0.293 | 0.2915 | 0.2 |
| 127 | 7.56 | 10.8 | 0.261 | 0.2937 | 0.2 |
| 128 | 7.59 | 10.8 | 0.197 | 0.3080 | 0.1 |
| 129 | 7.60 | 10.8 | 0.256 | 0.3259 | 0.2 |
| 130 | 7.62 | 10.8 | 0.243 | 0.3312 | 0.2 |
| 131 | 7.64 | 10.8 | 0.230 | 0.3219 | 0.1 |
| 132 | 7.66 | 10.8 | 0.274 | 0.3255 | 0.2 |
| 133 | 7.69 | 10.7 | 0.266 | 0.3309 | 0.2 |
| 134 | 7.72 | 10.7 | 0.274 | 0.3306 | 0.2 |
| 135 | 7.75 | 10.7 | 0.226 | 0.3341 | 0.1 |
| 136 | 7.78 | 10.7 | 0.262 | 0.3468 | 0.2 |
| 137 | 7.81 | 10.7 | 0.253 | 0.3586 | 0.2 |
| 138 | 7.83 | 10.7 | 0.287 | 0.3621 | 0.2 |
| 139 | 7.85 | 10.7 | 0.274 | 0.3711 | 0.2 |
| 140 | 7.88 | 10.7 | 0.304 | 0.3737 | 0.2 |
| 141 | 7.92 | 10.7 | 0.220 | 0.3878 | 0.1 |
| 142 | 7.95 | 10.7 | 0.136 | 0.3694 | 0.0 |
| 143 | 7.98 | 10.6 | 0.127 | 0.3822 | 0.0 |
| 144 | 8.01 | 10.6 | 0.171 | 0.3841 | 0.1 |
| 145 | 8.05 | 10.6 | 0.190 | 0.3809 | 0.1 |
| 146 | 8.09 | 10.6 | 0.185 | 0.3912 | 0.1 |
| 147 | 8.14 | 10.6 | 0.192 | 0.3904 | 0.1 |
| 148 | 8.18 | 10.6 | 0.180 | 0.3766 | 0.1 |
| 149 | 8.25 | 10.6 | 0.205 | 0.3832 | 0.1 |
| 150 | 8.30 | 10.5 | 0.193 | 0.4095 | 0.1 |
| 151 | 8.35 | 10.5 | 0.229 | 0.4099 | 0.1 |
| 152 | 8.41 | 10.5 | 0.334 | 0.3597 | 0.2 |
| 153 | 8.45 | 10.5 | 0.343 | 0.3521 | 0.2 |
| 154 | 8.49 | 10.5 | 0.282 | 0.3447 | 0.2 |
| 155 | 8.55 | 10.4 | 0.363 | 0.3424 | 0.3 |
| 156 | 8.61 | 10.4 | 0.248 | 0.3399 | 0.1 |
| 157 | 8.65 | 10.4 | 0.286 | 0.3357 | 0.2 |
| 158 | 8.74 | 10.4 | 0.356 | 0.3315 | 0.3 |
| 159 | 8.81 | 10.3 | 0.320 | 0.3248 | 0.2 |
| 160 | 8.92 | 10.3 | 0.400 | 0.3118 | 0.4 |
| 161 | 9.05 | 10.3 | 0.291 | 0.3062 | 0.2 |
| 162 | 9.30 | 10.2 | 0.200 | 0.3246 | 0.1 |

The heat capacity comes to 1.84 MJ/(m³ K), and the last column to 1.04 W/(m K). The mean mode moves at 0.49 km/s and has a width of 0.25 THz, against a mean spacing between branches of 9.38/162 = 0.058 THz. Weighted by the particle conductivity, the median speed is 2.09 km/s, the median lifetime 7.4 ps and the median mean free path 18 nm.

#### The conductivity

Conductivities are in W/(m K). x, y and z are the Cartesian axes in which the conventional cell's unit vectors are a = (1.000, 0.000, 0.000), b = (0.486, 0.874, 0.002), c = (0.274, 0.302, 0.913).

| T (K) | xx | yy | zz | yz | xz | xy | Mean as particles | Mean between branches | Mean in total | Width ÷ frequency, capped at 100%, mean by heat capacity |
| --- | --- | --- | --- | --- | --- | --- | --- | --- | --- | --- |
| 50 | 16.148 | 12.619 | 3.997 | 0.245 | −0.225 | 0.373 | 10.826 | 0.095 | 10.921 | 0.4% |
| 100 | 6.153 | 4.516 | 1.611 | 0.096 | −0.084 | 0.071 | 3.767 | 0.327 | 4.093 | 1.3% |
| 150 | 4.087 | 2.913 | 1.032 | 0.066 | −0.052 | 0.038 | 2.240 | 0.437 | 2.677 | 2.2% |
| 200 | 3.225 | 2.256 | 0.784 | 0.054 | −0.039 | 0.027 | 1.606 | 0.482 | 2.088 | 3.0% |
| 300 | 2.411 | 1.653 | 0.560 | 0.044 | −0.027 | 0.016 | 1.035 | 0.506 | 1.541 | 4.5% |
| 400 | 1.997 | 1.356 | 0.457 | 0.040 | −0.021 | 0.010 | 0.768 | 0.502 | 1.270 | 6.0% |
| 500 | 1.736 | 1.173 | 0.399 | 0.038 | −0.017 | 0.006 | 0.611 | 0.492 | 1.103 | 7.5% |
| 600 | 1.553 | 1.048 | 0.362 | 0.037 | −0.014 | 0.003 | 0.508 | 0.480 | 0.988 | 9.0% |
| 750 | 1.359 | 0.917 | 0.329 | 0.037 | −0.012 | 0.001 | 0.405 | 0.463 | 0.869 | 11.3% |
| 900 | 1.221 | 0.827 | 0.310 | 0.038 | −0.010 | 0.000 | 0.337 | 0.449 | 0.786 | 13.5% |

At 300 K the principal values are 0.558, 1.65 and 2.41, and the terms between branches give 33% of the mean. From 300 to 600 K the mean goes as T to the power −0.64, where particles with a classical heat capacity would give −1. The value at 50 K hangs on few modes, and is the least sure.

With the heat capacity C, the mean conductivity gives the diffusivity κ/C, which sets how fast a change of temperature spreads, and the effusivity √(κC), which sets how much heat a surface takes up.

| T (K) | κ (W/(m K)) | C (MJ/(m³ K)) | Diffusivity (mm²/s) | Effusivity (W √s/(m² K)) |
| --- | --- | --- | --- | --- |
| 100 | 4.09 | 1.18 | 3.47 | 2200 |
| 300 | 1.54 | 1.84 | 0.838 | 1680 |
| 600 | 0.988 | 1.94 | 0.510 | 1380 |

#### Which phonons carry it

| Frequency (THz) | Particle conductivity at 300 K (mW/(m K)) |
| --- | --- |
| 0.00 to 0.47 | 45.6 |
| 0.47 to 0.94 | 260.7 |
| 0.94 to 1.41 | 358.1 |
| 1.41 to 1.88 | 170.9 |
| 1.88 to 2.35 | 45.0 |
| 2.35 to 2.82 | 56.9 |
| 2.82 to 3.29 | 28.7 |
| 3.29 to 3.76 | 20.2 |
| 3.76 to 4.22 | 6.0 |
| 4.22 to 4.69 | 4.4 |
| 4.69 to 5.16 | 3.0 |
| 5.16 to 5.63 | 4.2 |
| 5.63 to 6.10 | 9.2 |
| 6.10 to 6.57 | 4.3 |
| 6.57 to 7.04 | 6.6 |
| 7.04 to 7.51 | 5.8 |
| 7.51 to 7.98 | 2.9 |
| 7.98 to 8.45 | 1.0 |
| 8.45 to 8.92 | 1.4 |
| 8.92 to 9.39 | 0.6 |

| Mean free path up to (nm) | Share of the particle conductivity |
| --- | --- |
| 0.24 | 0.9% |
| 0.48 | 3.6% |
| 0.96 | 6.7% |
| 1.9 | 10.5% |
| 3.9 | 18.8% |
| 7.7 | 28.2% |
| 15 | 43.8% |
| 31 | 71.9% |
| 62 | 98.2% |

Walls a distance L apart add a rate of about v/L to each mode. This is the mean conductivity with them, taking the terms between branches as unchanged, beside that of an isotopically pure crystal.

| T (K) | Large crystal | L = 10 nm | L = 30 nm | L = 100 nm | L = 1,000 nm | No isotopes |
| --- | --- | --- | --- | --- | --- | --- |
| 100 | 4.09 | 1.09 | 1.71 | 2.60 | 3.81 | 4.16 |
| 300 | 1.54 | 0.955 | 1.17 | 1.37 | 1.52 | 1.55 |
| 600 | 0.988 | 0.772 | 0.872 | 0.943 | 0.983 | 0.989 |

#### Convergence

At 300 K, as means over directions in W/(m K):

| Run | Wave vectors | Range of the constants (Å) | As particles | Between branches | Total |
| --- | --- | --- | --- | --- | --- |
| Main | 80 | 5.85 | 1.035 | 0.506 | 1.541 |
| Coarser mesh | 27 | 5.85 | 0.751 | 0.537 | 1.288 |
| Coarser mesh and shorter range | 27 | 4.80 | 0.705 | 0.536 | 1.241 |

The runs' differences give an error bar on the mean at 300 K. Where the finer mesh gives more, what a mesh misses is taken to go as its spacing.

| Source | Arithmetic | Change (W/(m K)) |
| --- | --- | --- |
| Mesh, carried on to an endless one | (1.541 − 1.288)/(∛(80/27) − 1) | 0.580 |
| Range of the constants | 1.241 − 1.288 | −0.047 |

The root of the sum of their squares is 0.582 W/(m K).

A finite mesh misses the longest sound waves, and relaxation times treat collisions that keep the crystal momentum as if they resisted the flow. Both tend to make the value too low, and leaving out four-phonon scattering and defects makes it too high.

### The polymorph's values

| T (K) | Mean over directions (W/(m K)) | Share from coherence between branches | Spread among orderings |
| --- | --- | --- | --- |
| 100 | 4.27 | 8% | 0.10 |
| 200 | 2.18 | 23% | 0.054 |
| 300 | 1.60 | 33% | 0.036 |
| 600 | 1.02 | 48% | 0.018 |
| 900 | 0.809 | 56% | 0.012 |

At 300 K the mean is 1.6 ± 0.6 W/(m K). That bar is the mean's alone, and covers the mesh and the range of the third-order constants, but those constants weren't tested against DFT for ordering F3-279, ordering F3-898 or ordering F3-1073. It doesn't cover the harmonic supercell's size, four-phonon scattering, the shift of frequencies with temperature or defects, which may matter more.

At 300 K ordering F3-279 conducts 2.44, 1.91 and 0.815 W/(m K) along its conventional axes a, b and c. Half of its particle part comes from mean free paths under 17 nm, and grains of 30 nm would bring the average over the orderings down to 1.23 W/(m K).

The error bar is the weighted mean of the orderings' own, which are 0.486 for ordering F3-279, 0.842 for ordering S1180, 0.885 for ordering F3-898 and 0.582 for ordering F3-1073. In ordering F3-279 a coarser mesh changes the value at 300 K by −13%, so it isn't converged to better than that. In ordering F3-898 a coarser mesh changes the value at 300 K by −10%, so it isn't converged to better than that. In ordering F3-1073 a coarser mesh changes the value at 300 K by −16%, so it isn't converged to better than that. The potential has no spins, so magnetic order, its heat capacity and its coupling to the lattice are left out. In ordering F3-279 45% of the rms force at 600 K isn't harmonic, so its values at that temperature and above are rough. For Zn in ordering F3-279 45% of the rms force isn't harmonic at 300 K, so that element's motion is rough from there. In ordering S1180 47% of the rms force at 600 K isn't harmonic, so its values at that temperature and above are rough. For Zn in ordering S1180 42% of the rms force isn't harmonic at 300 K, so that element's motion is rough from there. In ordering F3-898 46% of the rms force at 600 K isn't harmonic, so its values at that temperature and above are rough. In ordering F3-1073 45% of the rms force at 600 K isn't harmonic, so its values at that temperature and above are rough. For Zn in ordering F3-1073 41% of the rms force isn't harmonic at 300 K, so that element's motion is rough from there. No separate long-range electric term is added to the phonons, so the splitting of longitudinal from transverse optical modes is missing at Γ and rough near it. The values are for a perfect crystal, and assume that the phase survives at each temperature.



## Inelastic neutron scattering of polymorph F3

The phonons here are calculated in the learned interatomic potential that was used for the structure search.

A neutron that creates a phonon loses that phonon's energy, so the scattering at each momentum transfer Q maps the spectrum. For one mode of angular frequency ω and eigenvector e, the strength is |Σ b·exp(−Q·U·Q/2)·(Q·e)/√m|²·(n + 1)·ħ/(2ω). Σ runs over the primitive cell's N atoms, b is the natural element's coherent scattering length in pymatgen's table, U the atom's mean square displacement, m its mass and n the mode's occupation. The dynamical matrix is taken at Q with the atoms' positions in its phases, so e already holds the phase factor through which the atoms interfere. S(Q, E) is the sum of the strengths in an energy bin, averaged over the directions of Q, and divided by N and by the bin's width. Modes under 0.1 THz are left out.

Polymorph F3 is an ensemble of orderings. This covers ordering F3-279 (P1, 54 atoms), ordering S1180 (P1, 54 atoms), ordering F3-898 (P1, 54 atoms) and ordering F3-1073 (P1, 54 atoms), which stand for 54%, 20%, 20% and 6% of its weight at 300 K, each for itself and for any uncalculated orderings that are assigned to it.

### Ordering F3-279

The phonons are the learned potential's, from a supercell of 324 atoms. In each of 40 shells of Q, 0.25 1/Å thick, 100 vectors were drawn at random. The table gives S(Q, E) in thousandths of fm² per meV and atom, averaged over ranges of Q in 1/Å. Empty rows are skipped. Below the optical modes the scattering comes from few of the vectors, and is the least sure. Warming fills the low modes, but its thermal factor also weakens every one-phonon line, so the warm spectrum can lie under the cold one at high energies.

| Energy (meV) | 20 K, Q 0 to 2 | 20 K, Q 2 to 4 | 20 K, Q 4 to 6 | 20 K, Q 6 to 8 | 20 K, Q 8 to 10 | 300 K, Q 2 to 10 |
| --- | --- | --- | --- | --- | --- | --- |
| 0.0 to 1.0 | 0.6 | 10.0 | 278.5 | 158.6 | 190.8 | 1086.1 |
| 1.0 to 2.1 | 1.9 | 53.8 | 158.5 | 270.2 | 214.5 | 966.8 |
| 2.1 to 3.1 | 2.4 | 64.8 | 114.3 | 245.2 | 432.9 | 868.6 |
| 3.1 to 4.1 | 3.4 | 57.4 | 111.1 | 141.9 | 466.7 | 627.3 |
| 4.1 to 5.1 | 4.7 | 68.0 | 212.7 | 271.7 | 418.1 | 712.2 |
| 5.1 to 6.2 | 8.5 | 94.5 | 224.7 | 395.0 | 597.4 | 804.9 |
| 6.2 to 7.2 | 7.3 | 93.7 | 244.9 | 402.3 | 577.6 | 718.8 |
| 7.2 to 8.2 | 6.8 | 98.3 | 189.0 | 372.9 | 587.3 | 588.1 |
| 8.2 to 9.3 | 7.2 | 71.3 | 161.3 | 287.0 | 471.4 | 438.6 |
| 9.3 to 10.3 | 6.5 | 76.8 | 164.2 | 302.2 | 472.6 | 410.0 |
| 10.3 to 11.3 | 4.1 | 61.2 | 143.6 | 262.1 | 377.1 | 324.1 |
| 11.3 to 12.4 | 5.6 | 85.1 | 199.7 | 341.0 | 485.7 | 401.7 |
| 12.4 to 13.4 | 5.4 | 71.7 | 149.5 | 277.6 | 422.1 | 311.8 |
| 13.4 to 14.4 | 4.4 | 42.3 | 98.4 | 175.0 | 275.1 | 188.5 |
| 14.4 to 15.4 | 5.8 | 54.3 | 129.5 | 230.0 | 358.6 | 230.5 |
| 15.4 to 16.5 | 10.2 | 83.6 | 215.4 | 369.6 | 537.9 | 344.5 |
| 16.5 to 17.5 | 9.0 | 82.1 | 210.3 | 363.0 | 547.4 | 329.4 |
| 17.5 to 18.5 | 6.5 | 73.0 | 181.5 | 305.0 | 451.3 | 269.8 |
| 18.5 to 19.6 | 8.0 | 80.2 | 216.1 | 379.3 | 537.5 | 311.1 |
| 19.6 to 20.6 | 7.6 | 77.3 | 192.0 | 338.8 | 508.0 | 278.5 |
| 20.6 to 21.6 | 8.2 | 80.0 | 200.3 | 346.8 | 510.4 | 274.0 |
| 21.6 to 22.6 | 8.7 | 73.7 | 190.8 | 329.9 | 475.0 | 249.7 |
| 22.6 to 23.7 | 7.9 | 62.7 | 172.2 | 293.3 | 458.0 | 220.0 |
| 23.7 to 24.7 | 6.7 | 54.6 | 136.6 | 250.0 | 374.1 | 176.7 |
| 24.7 to 25.7 | 6.4 | 42.1 | 119.9 | 213.5 | 330.0 | 149.1 |
| 25.7 to 26.8 | 7.7 | 43.3 | 111.7 | 212.2 | 319.4 | 142.8 |
| 26.8 to 27.8 | 6.8 | 36.2 | 101.1 | 187.4 | 268.1 | 121.2 |
| 27.8 to 28.8 | 7.7 | 37.4 | 107.0 | 199.4 | 290.4 | 125.9 |
| 28.8 to 29.8 | 8.7 | 39.4 | 111.7 | 205.8 | 298.9 | 128.6 |
| 29.8 to 30.9 | 9.9 | 46.9 | 123.4 | 228.3 | 347.3 | 141.5 |
| 30.9 to 31.9 | 18.7 | 90.1 | 218.2 | 413.3 | 637.6 | 251.9 |
| 31.9 to 32.9 | 14.0 | 63.9 | 168.1 | 323.2 | 484.2 | 189.9 |
| 32.9 to 34.0 | 9.4 | 43.4 | 113.8 | 227.7 | 314.1 | 126.0 |
| 34.0 to 35.0 | 7.4 | 30.5 | 92.0 | 173.1 | 240.7 | 94.5 |
| 35.0 to 36.0 | 4.6 | 18.7 | 60.2 | 106.5 | 146.8 | 58.1 |
| 36.0 to 37.1 | 1.3 | 6.8 | 15.9 | 31.4 | 43.4 | 16.7 |
| 38.1 to 39.1 | 2.6 | 7.7 | 31.6 | 53.1 | 70.3 | 27.6 |
| 39.1 to 40.1 | 1.2 | 3.7 | 15.3 | 25.5 | 33.6 | 12.9 |

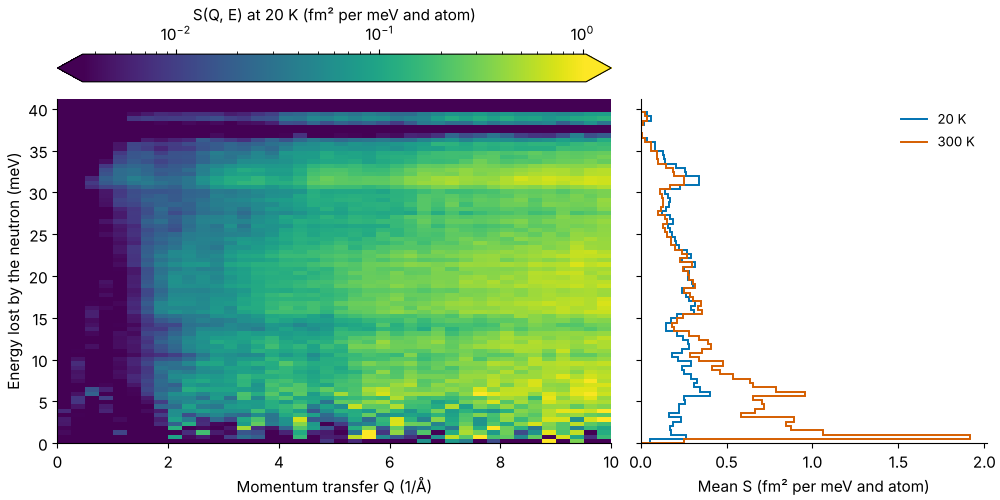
The coherent one-phonon scattering by a powder of ordering F3-279 at 20 K (left, on a logarithmic scale), and its mean over Q from 2 to 10 1/Å at two temperatures (right). The speckle comes from sampling 100 vectors in each shell of Q.

These are the peaks of the mean spectrum at 20 K. A peak is a bin, 0.51 meV wide, that stands over three combined standard errors above the dip between it and any higher one. The search starts after the first bin that lies wholly above 0.1 THz, and at most the ten highest are listed.

| Energy (meV) | THz | S (fm² per meV and atom) | Standard error of S over ten batches of directions |
| --- | --- | --- | --- |
| 5.9 | 1.43 | 0.4039 | ±0.0290 |
| 9.5 | 2.30 | 0.2913 | ±0.0108 |
| 11.6 | 2.80 | 0.2791 | ±0.0064 |
| 16.7 | 4.04 | 0.3178 | ±0.0071 |
| 18.8 | 4.54 | 0.3060 | ±0.0061 |
| 21.4 | 5.16 | 0.3161 | ±0.0051 |
| 22.4 | 5.41 | 0.2927 | ±0.0059 |
| 26.5 | 6.41 | 0.1857 | ±0.0022 |
| 29.1 | 7.03 | 0.1686 | ±0.0034 |
| 31.1 | 7.53 | 0.3407 | ±0.0061 |

### Ordering S1180

The phonons are the learned potential's, from a supercell of 324 atoms. In each of 40 shells of Q, 0.25 1/Å thick, 100 vectors were drawn at random. The table gives S(Q, E) in thousandths of fm² per meV and atom, averaged over ranges of Q in 1/Å. Empty rows are skipped. Below the optical modes the scattering comes from few of the vectors, and is the least sure. Warming fills the low modes, but its thermal factor also weakens every one-phonon line, so the warm spectrum can lie under the cold one at high energies.

| Energy (meV) | 20 K, Q 0 to 2 | 20 K, Q 2 to 4 | 20 K, Q 4 to 6 | 20 K, Q 6 to 8 | 20 K, Q 8 to 10 | 300 K, Q 2 to 10 |
| --- | --- | --- | --- | --- | --- | --- |
| 0.0 to 1.0 | 1.1 | 16.7 | 191.0 | 306.7 | 201.0 | 1217.0 |
| 1.0 to 2.0 | 1.8 | 61.3 | 97.7 | 328.4 | 444.0 | 1176.5 |
| 2.0 to 3.0 | 2.3 | 78.8 | 212.6 | 297.8 | 607.2 | 1269.5 |
| 3.0 to 4.0 | 2.9 | 86.4 | 161.6 | 191.3 | 424.1 | 758.8 |
| 4.0 to 5.0 | 4.3 | 88.6 | 154.6 | 291.0 | 493.9 | 775.0 |
| 5.0 to 6.0 | 6.8 | 89.6 | 207.4 | 339.0 | 428.9 | 698.4 |
| 6.0 to 7.0 | 8.4 | 104.0 | 284.1 | 468.9 | 681.7 | 863.6 |
| 7.0 to 8.0 | 5.7 | 80.5 | 180.7 | 377.9 | 563.4 | 587.2 |
| 8.0 to 9.0 | 8.1 | 79.7 | 177.8 | 359.6 | 526.6 | 514.7 |
| 9.0 to 10.0 | 6.4 | 65.2 | 167.1 | 288.2 | 487.2 | 411.9 |
| 10.0 to 11.0 | 4.5 | 59.7 | 139.3 | 272.1 | 393.1 | 333.5 |
| 11.0 to 12.0 | 5.7 | 70.4 | 191.0 | 311.4 | 541.6 | 410.1 |
| 12.0 to 13.0 | 5.0 | 69.8 | 154.5 | 271.4 | 435.7 | 324.5 |
| 13.0 to 14.0 | 4.4 | 43.9 | 110.4 | 184.4 | 281.8 | 206.5 |
| 14.0 to 15.0 | 6.1 | 58.1 | 142.1 | 230.5 | 394.8 | 254.4 |
| 15.0 to 16.0 | 6.9 | 59.0 | 152.0 | 274.5 | 403.6 | 258.4 |
| 16.0 to 17.0 | 12.3 | 93.8 | 236.8 | 420.9 | 617.2 | 382.0 |
| 17.0 to 18.0 | 8.7 | 81.5 | 210.3 | 361.0 | 546.9 | 323.4 |
| 18.0 to 19.0 | 5.3 | 59.0 | 146.7 | 257.4 | 387.9 | 221.3 |
| 19.0 to 20.0 | 7.8 | 90.8 | 220.3 | 416.9 | 592.4 | 335.8 |
| 20.0 to 21.0 | 7.3 | 76.1 | 180.8 | 320.4 | 463.5 | 258.7 |
| 21.0 to 22.1 | 7.8 | 73.8 | 185.7 | 318.3 | 474.6 | 253.3 |
| 22.1 to 23.1 | 10.1 | 81.1 | 214.6 | 386.1 | 531.6 | 281.5 |
| 23.1 to 24.1 | 7.6 | 66.7 | 155.9 | 321.2 | 431.4 | 219.7 |
| 24.1 to 25.1 | 7.6 | 51.7 | 141.5 | 250.1 | 373.8 | 178.2 |
| 25.1 to 26.1 | 7.9 | 49.2 | 133.9 | 230.6 | 344.0 | 162.3 |
| 26.1 to 27.1 | 7.8 | 39.9 | 107.0 | 199.6 | 285.3 | 133.2 |
| 27.1 to 28.1 | 6.0 | 34.3 | 92.6 | 178.1 | 235.5 | 111.8 |
| 28.1 to 29.1 | 6.0 | 28.1 | 77.4 | 146.8 | 209.3 | 92.5 |
| 29.1 to 30.1 | 7.5 | 37.0 | 113.0 | 197.7 | 286.6 | 125.0 |
| 30.1 to 31.1 | 12.6 | 64.6 | 175.9 | 317.4 | 474.9 | 197.9 |
| 31.1 to 32.1 | 17.1 | 82.5 | 205.6 | 380.5 | 586.9 | 236.2 |
| 32.1 to 33.1 | 13.9 | 61.3 | 160.4 | 298.3 | 448.9 | 179.4 |
| 33.1 to 34.1 | 9.0 | 36.8 | 102.3 | 187.0 | 281.6 | 109.7 |
| 34.1 to 35.1 | 5.9 | 24.5 | 72.0 | 127.4 | 190.8 | 74.3 |
| 35.1 to 36.1 | 3.0 | 13.0 | 36.6 | 66.9 | 98.3 | 37.5 |
| 36.1 to 37.1 | 4.1 | 14.7 | 44.9 | 80.3 | 118.5 | 44.2 |
| 37.1 to 38.1 | 4.3 | 15.2 | 48.2 | 80.2 | 132.0 | 45.6 |
| 38.1 to 39.1 | 0.4 | 1.7 | 5.6 | 9.1 | 16.4 | 5.3 |

These are the peaks of the mean spectrum at 20 K. A peak is a bin, 0.50 meV wide, that stands over three combined standard errors above the dip between it and any higher one. The search starts after the first bin that lies wholly above 0.1 THz, and at most the ten highest are listed.

| Energy (meV) | THz | S (fm² per meV and atom) | Standard error of S over ten batches of directions |
| --- | --- | --- | --- |
| 2.8 | 0.67 | 0.4261 | ±0.0505 |
| 6.3 | 1.51 | 0.4138 | ±0.0265 |
| 8.3 | 2.00 | 0.3524 | ±0.0105 |
| 11.8 | 2.85 | 0.2826 | ±0.0089 |
| 14.3 | 3.45 | 0.2326 | ±0.0070 |
| 16.3 | 3.94 | 0.3827 | ±0.0082 |
| 17.8 | 4.30 | 0.3146 | ±0.0069 |
| 19.8 | 4.79 | 0.3398 | ±0.0069 |
| 22.8 | 5.51 | 0.3141 | ±0.0044 |
| 31.3 | 7.57 | 0.3327 | ±0.0046 |

### Ordering F3-898

The phonons are the learned potential's, from a supercell of 324 atoms. In each of 40 shells of Q, 0.25 1/Å thick, 100 vectors were drawn at random. The table gives S(Q, E) in thousandths of fm² per meV and atom, averaged over ranges of Q in 1/Å. Empty rows are skipped. Below the optical modes the scattering comes from few of the vectors, and is the least sure. Warming fills the low modes, but its thermal factor also weakens every one-phonon line, so the warm spectrum can lie under the cold one at high energies.

| Energy (meV) | 20 K, Q 0 to 2 | 20 K, Q 2 to 4 | 20 K, Q 4 to 6 | 20 K, Q 6 to 8 | 20 K, Q 8 to 10 | 300 K, Q 2 to 10 |
| --- | --- | --- | --- | --- | --- | --- |
| 0.0 to 1.0 | 1.0 | 6.3 | 69.6 | 248.9 | 215.5 | 799.5 |
| 1.0 to 2.0 | 2.0 | 58.1 | 112.3 | 404.9 | 428.3 | 1332.8 |
| 2.0 to 3.0 | 2.2 | 87.3 | 263.9 | 302.1 | 502.9 | 1273.5 |
| 3.0 to 4.0 | 3.1 | 79.4 | 156.8 | 189.7 | 468.8 | 783.3 |
| 4.0 to 5.0 | 4.4 | 92.8 | 152.3 | 325.3 | 502.0 | 794.4 |
| 5.0 to 6.0 | 6.8 | 102.0 | 228.9 | 356.1 | 479.8 | 757.7 |
| 6.0 to 7.0 | 8.7 | 96.6 | 268.8 | 469.9 | 676.8 | 837.7 |
| 7.0 to 8.0 | 6.8 | 87.9 | 198.6 | 382.1 | 591.1 | 613.0 |
| 8.0 to 9.0 | 6.7 | 63.2 | 147.0 | 302.0 | 396.9 | 414.3 |
| 9.0 to 10.0 | 6.7 | 77.0 | 196.6 | 349.4 | 576.8 | 482.9 |
| 10.0 to 11.0 | 4.3 | 55.4 | 136.7 | 251.0 | 365.6 | 317.9 |
| 11.0 to 12.0 | 5.7 | 70.6 | 170.5 | 299.9 | 508.2 | 378.6 |
| 12.0 to 13.1 | 5.5 | 77.7 | 180.6 | 303.1 | 472.3 | 361.0 |
| 13.1 to 14.1 | 3.9 | 38.9 | 95.0 | 170.3 | 283.4 | 192.2 |
| 14.1 to 15.1 | 5.8 | 53.2 | 133.0 | 219.7 | 367.3 | 237.1 |
| 15.1 to 16.1 | 6.9 | 59.8 | 150.5 | 272.4 | 399.5 | 258.3 |
| 16.1 to 17.1 | 10.3 | 82.0 | 215.7 | 374.1 | 556.6 | 341.9 |
| 17.1 to 18.1 | 10.0 | 93.7 | 235.0 | 407.1 | 606.4 | 362.0 |
| 18.1 to 19.1 | 7.9 | 83.3 | 208.1 | 365.5 | 546.6 | 313.7 |
| 19.1 to 20.1 | 8.2 | 84.1 | 203.3 | 377.4 | 554.0 | 307.4 |
| 20.1 to 21.1 | 6.7 | 72.1 | 172.2 | 317.6 | 443.8 | 247.7 |
| 21.1 to 22.1 | 8.2 | 72.8 | 188.7 | 315.8 | 484.7 | 252.7 |
| 22.1 to 23.1 | 9.1 | 76.6 | 194.0 | 364.0 | 504.8 | 261.4 |
| 23.1 to 24.1 | 7.6 | 60.2 | 153.4 | 288.7 | 387.1 | 199.9 |
| 24.1 to 25.1 | 8.4 | 57.7 | 151.1 | 278.0 | 405.1 | 194.3 |
| 25.1 to 26.1 | 7.5 | 45.6 | 119.8 | 221.5 | 322.5 | 150.6 |
| 26.1 to 27.1 | 7.3 | 37.9 | 105.8 | 196.0 | 275.7 | 127.9 |
| 27.1 to 28.1 | 7.2 | 35.5 | 96.5 | 178.4 | 248.2 | 114.3 |
| 28.1 to 29.1 | 6.6 | 33.3 | 97.0 | 169.0 | 243.4 | 108.6 |
| 29.1 to 30.1 | 7.9 | 36.9 | 105.3 | 190.7 | 280.9 | 119.5 |
| 30.1 to 31.1 | 11.2 | 58.7 | 155.1 | 277.8 | 425.1 | 173.2 |
| 31.1 to 32.1 | 15.8 | 77.0 | 196.4 | 375.1 | 557.9 | 226.8 |
| 32.1 to 33.1 | 14.9 | 67.1 | 172.0 | 324.0 | 488.4 | 193.8 |
| 33.1 to 34.1 | 8.0 | 31.9 | 92.1 | 161.9 | 252.3 | 96.9 |
| 34.1 to 35.1 | 6.2 | 25.3 | 73.5 | 135.8 | 190.1 | 75.9 |
| 35.1 to 36.1 | 3.2 | 14.4 | 41.4 | 67.5 | 111.9 | 41.1 |
| 36.1 to 37.2 | 5.0 | 19.2 | 57.5 | 97.1 | 155.5 | 56.2 |
| 37.2 to 38.2 | 2.7 | 10.2 | 31.6 | 55.3 | 85.5 | 30.8 |
| 38.2 to 39.2 | 0.4 | 1.9 | 6.1 | 9.3 | 15.6 | 5.6 |

These are the peaks of the mean spectrum at 20 K. A peak is a bin, 0.50 meV wide, that stands over three combined standard errors above the dip between it and any higher one. The search starts after the first bin that lies wholly above 0.1 THz, and at most the ten highest are listed.

| Energy (meV) | THz | S (fm² per meV and atom) | Standard error of S over ten batches of directions |
| --- | --- | --- | --- |
| 6.3 | 1.52 | 0.3984 | ±0.0186 |
| 9.8 | 2.37 | 0.3176 | ±0.0099 |
| 11.8 | 2.85 | 0.3134 | ±0.0081 |
| 14.8 | 3.58 | 0.2240 | ±0.0079 |
| 17.8 | 4.31 | 0.3562 | ±0.0055 |
| 19.3 | 4.67 | 0.3231 | ±0.0046 |
| 22.8 | 5.52 | 0.3010 | ±0.0066 |
| 31.9 | 7.71 | 0.3078 | ±0.0032 |
| 36.4 | 8.80 | 0.0931 | ±0.0035 |

### Ordering F3-1073

The phonons are the learned potential's, from a supercell of 324 atoms. In each of 40 shells of Q, 0.25 1/Å thick, 100 vectors were drawn at random. The table gives S(Q, E) in thousandths of fm² per meV and atom, averaged over ranges of Q in 1/Å. Empty rows are skipped. Below the optical modes the scattering comes from few of the vectors, and is the least sure. Warming fills the low modes, but its thermal factor also weakens every one-phonon line, so the warm spectrum can lie under the cold one at high energies.

| Energy (meV) | 20 K, Q 0 to 2 | 20 K, Q 2 to 4 | 20 K, Q 4 to 6 | 20 K, Q 6 to 8 | 20 K, Q 8 to 10 | 300 K, Q 2 to 10 |
| --- | --- | --- | --- | --- | --- | --- |
| 0.0 to 1.0 | 0.4 | 9.4 | 377.9 | 184.4 | 117.8 | 1279.6 |
| 1.0 to 2.0 | 1.9 | 57.4 | 129.8 | 236.9 | 223.8 | 879.3 |
| 2.0 to 3.0 | 2.1 | 67.0 | 115.2 | 224.6 | 258.3 | 754.6 |
| 3.0 to 4.0 | 3.4 | 54.1 | 105.2 | 158.1 | 584.7 | 703.0 |
| 4.0 to 5.0 | 4.5 | 60.1 | 197.7 | 236.0 | 404.7 | 669.4 |
| 5.0 to 6.1 | 7.7 | 98.5 | 228.0 | 359.1 | 558.8 | 781.6 |
| 6.1 to 7.1 | 8.3 | 97.4 | 256.4 | 455.6 | 644.0 | 803.5 |
| 7.1 to 8.1 | 6.4 | 90.9 | 184.7 | 356.7 | 576.2 | 578.7 |
| 8.1 to 9.1 | 7.4 | 77.4 | 162.6 | 314.3 | 495.3 | 467.5 |
| 9.1 to 10.1 | 6.9 | 74.6 | 173.7 | 313.0 | 477.9 | 426.2 |
| 10.1 to 11.1 | 4.5 | 71.2 | 148.6 | 287.3 | 439.6 | 362.0 |
| 11.1 to 12.1 | 4.6 | 68.3 | 152.2 | 257.0 | 354.0 | 311.3 |
| 12.1 to 13.1 | 5.8 | 87.4 | 196.6 | 337.0 | 485.3 | 383.8 |
| 13.1 to 14.1 | 4.4 | 42.7 | 97.6 | 174.1 | 284.9 | 194.2 |
| 14.1 to 15.1 | 5.6 | 53.0 | 121.0 | 229.9 | 336.6 | 226.0 |
| 15.1 to 16.1 | 7.8 | 64.5 | 168.3 | 289.0 | 433.8 | 275.6 |
| 16.1 to 17.1 | 9.4 | 88.7 | 220.9 | 375.5 | 570.2 | 350.0 |
| 17.1 to 18.2 | 9.1 | 90.6 | 231.8 | 400.5 | 585.6 | 352.7 |
| 18.2 to 19.2 | 8.1 | 81.6 | 213.0 | 376.2 | 533.0 | 314.3 |
| 19.2 to 20.2 | 9.1 | 85.9 | 221.4 | 371.5 | 563.7 | 313.6 |
| 20.2 to 21.2 | 8.4 | 74.5 | 190.3 | 334.2 | 502.7 | 268.5 |
| 21.2 to 22.2 | 7.2 | 65.7 | 169.2 | 294.6 | 443.2 | 229.3 |
| 22.2 to 23.2 | 7.4 | 64.9 | 171.7 | 292.9 | 436.9 | 221.5 |
| 23.2 to 24.2 | 6.8 | 56.5 | 153.0 | 269.2 | 401.7 | 193.7 |
| 24.2 to 25.2 | 6.5 | 47.9 | 124.3 | 227.0 | 353.8 | 161.1 |
| 25.2 to 26.2 | 6.1 | 41.2 | 104.0 | 202.4 | 295.1 | 135.5 |
| 26.2 to 27.2 | 8.3 | 44.7 | 124.0 | 228.0 | 348.7 | 154.3 |
| 27.2 to 28.2 | 6.4 | 31.4 | 84.8 | 154.7 | 219.3 | 100.1 |
| 28.2 to 29.3 | 7.3 | 34.5 | 95.8 | 172.4 | 267.0 | 113.1 |
| 29.3 to 30.3 | 8.2 | 37.2 | 106.5 | 189.5 | 287.9 | 120.4 |
| 30.3 to 31.3 | 13.8 | 68.2 | 176.1 | 333.0 | 487.0 | 201.7 |
| 31.3 to 32.3 | 18.3 | 86.5 | 215.5 | 408.6 | 625.0 | 248.7 |
| 32.3 to 33.3 | 13.5 | 62.1 | 157.5 | 306.5 | 445.7 | 178.0 |
| 33.3 to 34.3 | 7.3 | 30.0 | 87.7 | 174.9 | 239.9 | 95.2 |
| 34.3 to 35.3 | 6.5 | 25.4 | 81.8 | 148.3 | 201.2 | 80.7 |
| 35.3 to 36.3 | 5.0 | 18.9 | 61.0 | 109.4 | 157.9 | 59.9 |
| 36.3 to 37.3 | 2.6 | 10.6 | 32.7 | 63.3 | 76.2 | 31.6 |
| 37.3 to 38.3 | 1.2 | 4.4 | 13.9 | 25.9 | 35.0 | 13.3 |
| 38.3 to 39.3 | 0.8 | 3.2 | 11.5 | 19.3 | 24.9 | 10.0 |

These are the peaks of the mean spectrum at 20 K. A peak is a bin, 0.50 meV wide, that stands over three combined standard errors above the dip between it and any higher one. The search starts after the first bin that lies wholly above 0.1 THz, and at most the ten highest are listed.

| Energy (meV) | THz | S (fm² per meV and atom) | Standard error of S over ten batches of directions |
| --- | --- | --- | --- |
| 6.3 | 1.52 | 0.3704 | ±0.0181 |
| 10.8 | 2.62 | 0.2753 | ±0.0099 |
| 12.4 | 2.99 | 0.2822 | ±0.0074 |
| 14.4 | 3.48 | 0.1980 | ±0.0052 |
| 17.9 | 4.33 | 0.3534 | ±0.0070 |
| 19.4 | 4.70 | 0.3372 | ±0.0079 |
| 22.4 | 5.43 | 0.2786 | ±0.0052 |
| 26.5 | 6.40 | 0.2089 | ±0.0024 |
| 31.5 | 7.62 | 0.3540 | ±0.0075 |
| 38.6 | 9.33 | 0.0294 | ±0.0017 |

### Limits

As a test, six supercells were drawn from the harmonic phonons' own distribution of displacements, with zero-point motion. This is the rms force that the harmonic constants miss in them, as a share of the whole, at the first of 100, 300 and 600 K where it passes 40%. A large share need not shift an element's mean frequency much.

| T (K) | All atoms of ordering F3-279 | Cl | Zn | Mn | Cu | Ni |
| --- | --- | --- | --- | --- | --- | --- |
| 300 | 35% | 33% | 45% | 34% | 32% | 33% |
| 600 | 45% | 43% | 58% | 44% | 42% | 37% |

| T (K) | All atoms of ordering S1180 | Cl | Mn | Ni | Cu | Zn |
| --- | --- | --- | --- | --- | --- | --- |
| 300 | 33% | 32% | 36% | 30% | 28% | 42% |
| 600 | 47% | 45% | 43% | 43% | 49% | 58% |

| T (K) | All atoms of ordering F3-898 | Cl | Mn | Cu | Zn | Ni |
| --- | --- | --- | --- | --- | --- | --- |
| 600 | 46% | 45% | 43% | 51% | 53% | 39% |

| T (K) | All atoms of ordering F3-1073 | Cl | Zn | Ni | Mn | Cu |
| --- | --- | --- | --- | --- | --- | --- |
| 300 | 32% | 31% | 41% | 31% | 32% | 32% |
| 600 | 45% | 44% | 52% | 46% | 42% | 41% |

The bars cover the sampling alone. Incoherent scattering, absorption, scattering by several phonons and the modes' widths are left out, as is which Q and E an instrument can reach. In ordering F3-279 45% of the rms force at 600 K isn't harmonic, so its values at that temperature and above are rough. For Zn in ordering F3-279 45% of the rms force isn't harmonic at 300 K, so that element's motion is rough from there. In ordering S1180 47% of the rms force at 600 K isn't harmonic, so its values at that temperature and above are rough. For Zn in ordering S1180 42% of the rms force isn't harmonic at 300 K, so that element's motion is rough from there. In ordering F3-898 46% of the rms force at 600 K isn't harmonic, so its values at that temperature and above are rough. In ordering F3-1073 45% of the rms force at 600 K isn't harmonic, so its values at that temperature and above are rough. For Zn in ordering F3-1073 41% of the rms force isn't harmonic at 300 K, so that element's motion is rough from there. No separate long-range electric term is added to the phonons, so the splitting of longitudinal from transverse optical modes is missing at Γ and rough near it. The potential has no spins, and magnetic scattering is left out.

## Powder patterns and thermal motion of polymorph F3

DFT here is VASP in r²SCAN+rVV10.

The phonons here are calculated in the learned interatomic potential that was used for the structure search.

A powder pattern is how a laboratory would recognise the phase. The lines' places follow from the cell by Bragg's law, λ = 2d sin θ, and their strengths from the structure factor F = Σ f·exp(−2π² g·U·g)·exp(2πi g·r), summed over the atoms. Here g is the reciprocal vector of length 1/d, r an atom's place, U its tensor of mean square displacements, and f its scattering strength. For X-rays f starts at the atomic number and falls with sin θ/λ, and for neutrons it's a fixed length, which doesn't grow with the atomic number. Both come from standard tables for neutral, natural atoms. The wavelength is set to λ = 1.5406 Å (copper Kα₁) throughout.

Polymorph F3 is an ensemble of orderings. Patterns were simulated for ordering F3-279 (P1, 54 atoms), ordering S1180 (P1, 54 atoms), ordering F3-898 (P1, 54 atoms) and ordering F3-1073 (P1, 54 atoms), which stand for 54%, 20%, 20% and 6% of its weight at 300 K, each for itself and for any uncalculated orderings that are assigned to it. The drawn pattern is their sum with those weights. Each is a periodic ordering, so disorder within a crystal isn't included.

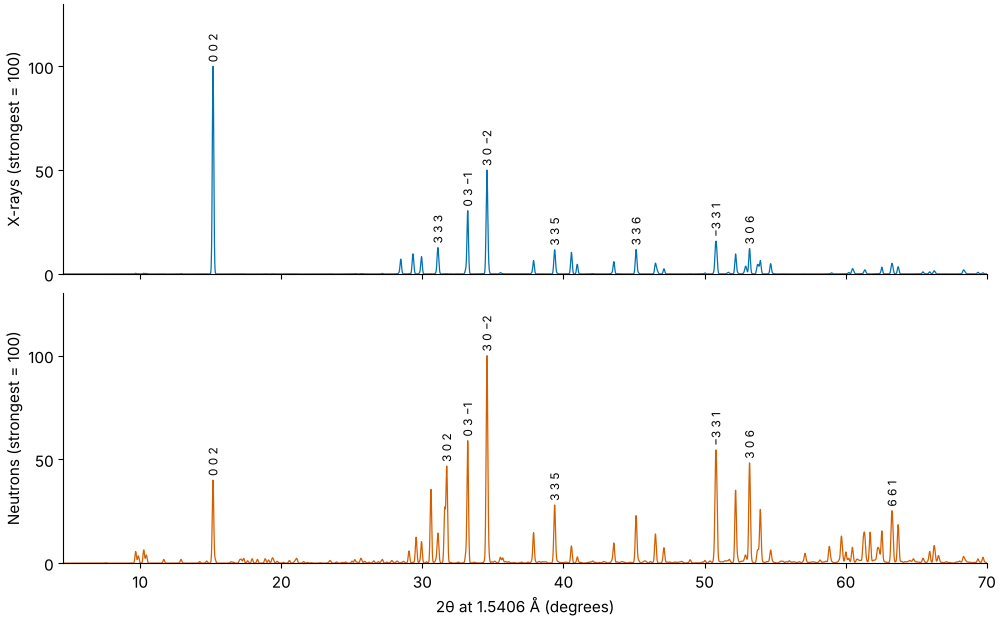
The calculated powder pattern of ordering F3-279, ordering S1180, ordering F3-898 and ordering F3-1073, added by their weights as separate crystallites, for X-rays (top) and neutrons (bottom). Lines are given a full width of 0.12°, and some strong peaks are labelled, in the conventional cell of ordering F3-279, by the reflection that adds the most at their top.

### Ordering F3-279

DFT's static cell, in P1, has a = 10.463, b = 10.700 and c = 12.667 Å, with α = 66.6°, β = 74.1° and γ = 60.8°. The thermal strain comes from the learned potential's phonons in twelve strained cells. To first order it is the elastic compliance times Σ E·γ/V, where E is a mode's energy with its zero-point part, γ its Grüneisen tensor and V the volume. At 300 K that gives 0.43%, 0.69% and 0.85% along a, b and c. The cell then has a = 10.508, b = 10.774 and c = 12.775 Å, with α = 66.8°, β = 74.1° and γ = 60.9°, which is 2.2% larger in volume. The fractional coordinates are left as DFT's.

#### Thermal motion

An atom of mass m has U = Σ E·e·e*/(m·ω²), averaged over the mesh's wave vectors and summed over the branches, where E is a mode's energy with its zero-point part and e the atom's part of its eigenvector. These come from the learned potential's harmonic phonons, on a mesh of 8×8×6. A finite mesh misses a little of the longest waves' motion. At 300 K the distinct sites have the following, in Å², with B = 8π²U for the mean.

| Element and Wyckoff letter | x | y | z | Least U | Middle | Greatest | Mean U | B |
| --- | --- | --- | --- | --- | --- | --- | --- | --- |
| Cl a | 0.9235 | 0.4136 | 0.6285 | 0.0118 | 0.0147 | 0.0196 | 0.0153 | 1.21 |
| Cl a | 0.0724 | 0.2910 | 0.3695 | 0.0132 | 0.0147 | 0.0192 | 0.0157 | 1.24 |
| Cl a | 0.2185 | 0.4963 | 0.1369 | 0.0126 | 0.0142 | 0.0189 | 0.0152 | 1.20 |
| Cl a | 0.7947 | 0.1873 | 0.8573 | 0.0122 | 0.0140 | 0.0187 | 0.0150 | 1.18 |
| Cl a | 0.9313 | 0.7418 | 0.6295 | 0.0122 | 0.0151 | 0.0188 | 0.0154 | 1.21 |
| Cl a | 0.0793 | 0.6250 | 0.3589 | 0.0124 | 0.0136 | 0.0184 | 0.0148 | 1.17 |
| Cl a | 0.1971 | 0.8450 | 0.1222 | 0.0127 | 0.0146 | 0.0179 | 0.0151 | 1.19 |
| Cl a | 0.7961 | 0.5092 | 0.8600 | 0.0116 | 0.0139 | 0.0189 | 0.0148 | 1.17 |
| Cl a | 0.9304 | 0.0770 | 0.6277 | 0.0121 | 0.0149 | 0.0198 | 0.0156 | 1.23 |
| Cl a | 0.0657 | 0.9495 | 0.3672 | 0.0123 | 0.0146 | 0.0183 | 0.0151 | 1.19 |
| Cl a | 0.2148 | 0.1707 | 0.1293 | 0.0132 | 0.0143 | 0.0192 | 0.0155 | 1.23 |
| Cl a | 0.8017 | 0.8441 | 0.8610 | 0.0126 | 0.0147 | 0.0186 | 0.0153 | 1.21 |
| Cl a | 0.5988 | 0.3929 | 0.6296 | 0.0125 | 0.0140 | 0.0186 | 0.0150 | 1.19 |
| Cl a | 0.7284 | 0.2941 | 0.3681 | 0.0125 | 0.0133 | 0.0183 | 0.0147 | 1.16 |
| Cl a | 0.8714 | 0.5017 | 0.1310 | 0.0128 | 0.0133 | 0.0184 | 0.0148 | 1.17 |
| Cl a | 0.4696 | 0.1648 | 0.8700 | 0.0134 | 0.0143 | 0.0192 | 0.0156 | 1.23 |
| Cl a | 0.5918 | 0.7186 | 0.6340 | 0.0125 | 0.0131 | 0.0175 | 0.0144 | 1.14 |
| Cl a | 0.7361 | 0.6148 | 0.3652 | 0.0122 | 0.0144 | 0.0181 | 0.0149 | 1.18 |
| Cl a | 0.8802 | 0.8284 | 0.1324 | 0.0115 | 0.0140 | 0.0188 | 0.0148 | 1.17 |
| Cl a | 0.4668 | 0.5094 | 0.8659 | 0.0121 | 0.0130 | 0.0179 | 0.0143 | 1.13 |
| Cl a | 0.5994 | 0.0547 | 0.6285 | 0.0132 | 0.0144 | 0.0186 | 0.0154 | 1.22 |
| Cl a | 0.7477 | 0.9405 | 0.3673 | 0.0122 | 0.0139 | 0.0184 | 0.0149 | 1.17 |
| Cl a | 0.8707 | 0.1578 | 0.1340 | 0.0129 | 0.0138 | 0.0186 | 0.0151 | 1.19 |
| Cl a | 0.4645 | 0.8279 | 0.8672 | 0.0121 | 0.0137 | 0.0187 | 0.0148 | 1.17 |
| Cl a | 0.2510 | 0.3846 | 0.6330 | 0.0132 | 0.0145 | 0.0194 | 0.0157 | 1.24 |
| Cl a | 0.4118 | 0.2647 | 0.3761 | 0.0127 | 0.0150 | 0.0195 | 0.0157 | 1.24 |
| Cl a | 0.5380 | 0.4953 | 0.1379 | 0.0119 | 0.0149 | 0.0185 | 0.0151 | 1.20 |
| Cl a | 0.1180 | 0.1514 | 0.8699 | 0.0127 | 0.0153 | 0.0193 | 0.0158 | 1.25 |
| Cl a | 0.2566 | 0.7212 | 0.6357 | 0.0121 | 0.0138 | 0.0189 | 0.0149 | 1.18 |
| Cl a | 0.4042 | 0.6092 | 0.3619 | 0.0125 | 0.0134 | 0.0189 | 0.0149 | 1.18 |
| Cl a | 0.5543 | 0.8169 | 0.1304 | 0.0128 | 0.0132 | 0.0184 | 0.0148 | 1.17 |
| Cl a | 0.1190 | 0.4822 | 0.8716 | 0.0125 | 0.0156 | 0.0194 | 0.0158 | 1.25 |
| Cl a | 0.2575 | 0.0367 | 0.6381 | 0.0124 | 0.0136 | 0.0189 | 0.0150 | 1.18 |
| Cl a | 0.4080 | 0.9442 | 0.3692 | 0.0133 | 0.0147 | 0.0192 | 0.0158 | 1.24 |
| Cl a | 0.5459 | 0.1574 | 0.1337 | 0.0128 | 0.0147 | 0.0193 | 0.0156 | 1.23 |
| Cl a | 0.1314 | 0.8128 | 0.8679 | 0.0119 | 0.0147 | 0.0190 | 0.0152 | 1.20 |
| Zn a | 0.6392 | 0.2145 | 0.2580 | 0.0117 | 0.0142 | 0.0325 | 0.0195 | 1.54 |
| Zn a | 0.6983 | 0.7833 | 0.7434 | 0.0118 | 0.0138 | 0.0302 | 0.0186 | 1.47 |
| Mn a | 0.3059 | 0.8919 | 0.2418 | 0.0111 | 0.0123 | 0.0286 | 0.0173 | 1.37 |
| Zn a | 0.9736 | 0.5590 | 0.2483 | 0.0121 | 0.0134 | 0.0312 | 0.0189 | 1.49 |
| Mn a | 0.9723 | 0.2251 | 0.2502 | 0.0109 | 0.0121 | 0.0296 | 0.0175 | 1.38 |
| Zn a | 0.6430 | 0.8870 | 0.2496 | 0.0122 | 0.0133 | 0.0305 | 0.0187 | 1.47 |
| Cu a | 0.3087 | 0.5580 | 0.2473 | 0.0101 | 0.0129 | 0.0243 | 0.0158 | 1.24 |
| Ni a | 0.6958 | 0.4530 | 0.7446 | 0.0095 | 0.0109 | 0.0191 | 0.0132 | 1.04 |
| Cu a | 0.0260 | 0.1129 | 0.7484 | 0.0101 | 0.0137 | 0.0250 | 0.0163 | 1.28 |
| Cu a | 0.0291 | 0.7797 | 0.7491 | 0.0099 | 0.0135 | 0.0239 | 0.0157 | 1.24 |
| Mn a | 0.3584 | 0.4428 | 0.7543 | 0.0110 | 0.0124 | 0.0288 | 0.0174 | 1.37 |
| Ni a | 0.3606 | 0.7731 | 0.7529 | 0.0096 | 0.0109 | 0.0191 | 0.0132 | 1.04 |
| Zn a | 0.6986 | 0.1190 | 0.7414 | 0.0115 | 0.0142 | 0.0310 | 0.0189 | 1.49 |
| Mn a | 0.3585 | 0.1056 | 0.7544 | 0.0110 | 0.0124 | 0.0299 | 0.0178 | 1.40 |
| Ni a | 0.9753 | 0.8911 | 0.2458 | 0.0097 | 0.0109 | 0.0189 | 0.0132 | 1.04 |
| Cu a | 0.0242 | 0.4463 | 0.7486 | 0.0100 | 0.0132 | 0.0239 | 0.0157 | 1.24 |
| Ni a | 0.6403 | 0.5553 | 0.2490 | 0.0096 | 0.0108 | 0.0189 | 0.0131 | 1.04 |
| Zn a | 0.3120 | 0.2174 | 0.2571 | 0.0119 | 0.0143 | 0.0325 | 0.0196 | 1.55 |

| T (K) | Mean U of Cl | Mean U of Zn | Mean U of Mn | Mean U of Cu | Mean U of Ni |
| --- | --- | --- | --- | --- | --- |
| 0 | 0.0031 | 0.0028 | 0.0028 | 0.0025 | 0.0023 |
| 100 | 0.0059 | 0.0069 | 0.0064 | 0.0058 | 0.0049 |
| 200 | 0.0104 | 0.0128 | 0.0119 | 0.0107 | 0.0090 |
| 300 | 0.0152 | 0.0190 | 0.0175 | 0.0159 | 0.0132 |
| 400 | 0.0200 | 0.0252 | 0.0232 | 0.0210 | 0.0174 |
| 600 | 0.0298 | 0.0377 | 0.0346 | 0.0314 | 0.0260 |
| 900 | 0.0445 | 0.0565 | 0.0518 | 0.0470 | 0.0389 |

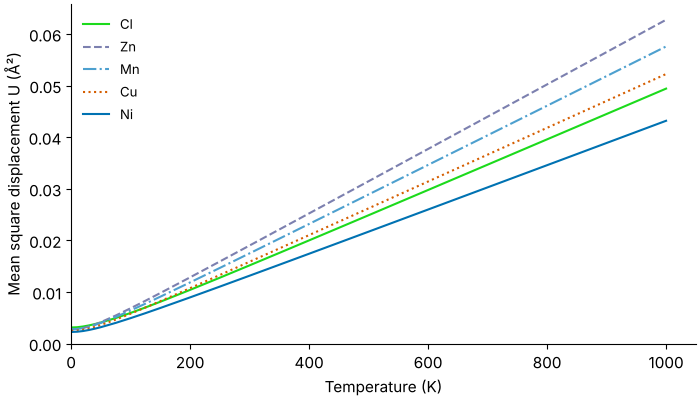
The harmonic mean square displacement along one direction in ordering F3-279, averaged over directions and over each element's atoms. What remains at 0 K is zero-point motion.

#### The strongest X-ray line, worked through

For 0 0 2, d = 5.8394 Å, so 2θ = 15.16° and sin θ/λ = 0.0856 per Å. Each element's sum is over its atoms in the calculated cell of 54, and holds their phases and thermal factors.

| Element | f (electrons) | Sum, real part | Imaginary part |
| --- | --- | --- | --- |
| Cl | 15.66 | −3.446 | 0.050 |
| Zn | 28.42 | −5.876 | 0.027 |
| Mn | 23.14 | −3.925 | −0.010 |
| Cu | 27.54 | −3.947 | 0.082 |
| Ni | 26.32 | −3.952 | 0.097 |

Adding f times each sum gives |F| = 524.5 electrons. The line's strength is |F|² times the number of equivalent reflections, 2, times the Lorentz and polarisation factor (1 + cos²2θ)/(sin²θ·cos θ) = 112.0. Neutrons have the same form without the factor 1 + cos²2θ.

#### Lines

From 2θ = 3.1° to 70°, 153 distinct reflections reach 1% of the strongest for X-rays or for neutrons. These are the 150 strongest. Reflections that overlap are listed apart.

| h k l | d (Å) | 2θ (°) | Equivalents | X-ray F (electrons) | X-ray strength (strongest = 100) | Neutron F (fm) | Neutron strength (strongest = 100) |
| --- | --- | --- | --- | --- | --- | --- | --- |
| 1 0 0 | 9.1347 | 9.67 | 2 | 18.1 | 0.3 | 28.8 | 8.2 |
| 0 1 0 | 8.9470 | 9.88 | 2 | 9.8 | 0.1 | 28.2 | 7.6 |
| 1 1 1 | 8.6156 | 10.26 | 2 | 22.4 | 0.4 | 39.8 | 14.0 |
| 0 1 1 | 8.4910 | 10.41 | 2 | 10.6 | 0.1 | 11.4 | 1.1 |
| 1 1 0 | 8.4518 | 10.46 | 2 | 7.4 | 0.0 | 15.4 | 2.0 |
| 1 0 1 | 7.5786 | 11.67 | 2 | 9.3 | 0.1 | 19.7 | 2.7 |
| 1 0 −1 | 6.8646 | 12.89 | 2 | 25.0 | 0.3 | 23.5 | 3.1 |
| 1 1 −1 | 5.8531 | 15.12 | 2 | 23.6 | 0.2 | 39.8 | 6.5 |
| 0 0 2 | 5.8394 | 15.16 | 2 | 524.5 | 100.0 | 122.9 | 61.7 |
| 0 1 2 | 5.7820 | 15.31 | 2 | 18.5 | 0.1 | 29.8 | 3.6 |
| 2 1 1 | 5.1958 | 17.05 | 2 | 13.6 | 0.1 | 29.4 | 2.8 |
| 1 0 2 | 5.1639 | 17.16 | 2 | 22.3 | 0.1 | 29.1 | 2.7 |
| −1 1 1 | 5.1140 | 17.33 | 2 | 16.0 | 0.1 | 36.0 | 4.1 |
| 2 1 0 | 5.0332 | 17.61 | 2 | 2.3 | 0.0 | 18.7 | 1.1 |
| 1 2 0 | 4.9387 | 17.95 | 2 | 14.4 | 0.1 | 35.1 | 3.6 |
| 1 2 2 | 4.8393 | 18.32 | 2 | 14.0 | 0.0 | 32.4 | 3.0 |
| 1 0 −2 | 4.7077 | 18.83 | 2 | 14.9 | 0.1 | 26.4 | 1.9 |
| 0 2 1 | 4.6936 | 18.89 | 2 | 13.1 | 0.0 | 31.3 | 2.6 |
| 1 −1 1 | 4.6457 | 19.09 | 2 | 10.8 | 0.0 | 32.0 | 2.7 |
| 2 2 1 | 4.5830 | 19.35 | 2 | 19.1 | 0.1 | 44.3 | 5.0 |
| 2 0 0 | 4.5674 | 19.42 | 2 | 17.5 | 0.1 | 34.2 | 2.9 |
| 2 1 2 | 4.5050 | 19.69 | 2 | 2.8 | 0.0 | 21.7 | 1.2 |
| 0 1 −2 | 4.3142 | 20.57 | 2 | 7.4 | 0.0 | 27.7 | 1.7 |
| 1 1 3 | 4.2105 | 21.08 | 2 | 17.0 | 0.1 | 35.9 | 2.8 |
| 2 1 −1 | 4.2044 | 21.11 | 2 | 7.4 | 0.0 | 25.8 | 1.4 |
| 0 2 −1 | 3.8012 | 23.38 | 2 | 11.3 | 0.0 | 24.4 | 1.0 |
| 2 0 2 | 3.7893 | 23.46 | 2 | 19.9 | 0.1 | 33.7 | 2.0 |
| 2 2 3 | 3.6557 | 24.33 | 2 | 15.2 | 0.0 | 26.3 | 1.1 |
| 2 2 −1 | 3.5568 | 25.02 | 2 | 16.1 | 0.0 | 40.8 | 2.6 |
| 0 2 3 | 3.5304 | 25.21 | 2 | 9.2 | 0.0 | 33.1 | 1.7 |
| −1 2 1 | 3.5303 | 25.21 | 2 | 12.0 | 0.0 | 29.1 | 1.3 |
| 2 −1 0 | 3.5053 | 25.39 | 2 | 9.4 | 0.0 | 28.7 | 1.2 |
| 1 3 2 | 3.4757 | 25.61 | 2 | 17.6 | 0.0 | 28.4 | 1.2 |
| 2 3 1 | 3.4677 | 25.67 | 2 | 19.1 | 0.0 | 36.1 | 1.9 |
| −1 1 3 | 3.3559 | 26.54 | 2 | 4.8 | 0.0 | 28.3 | 1.1 |
| 1 3 0 | 3.2794 | 27.17 | 2 | 51.8 | 0.3 | 48.5 | 3.1 |
| 2 3 0 | 3.2025 | 27.84 | 2 | 39.5 | 0.2 | 38.3 | 1.8 |
| 1 −2 1 | 3.1585 | 28.23 | 2 | 21.0 | 0.0 | 33.3 | 1.4 |
| 0 3 1 | 3.1326 | 28.47 | 2 | 273.6 | 7.3 | 18.6 | 0.4 |
| 1 1 −3 | 3.1074 | 28.71 | 2 | 13.0 | 0.0 | 31.8 | 1.2 |
| 0 3 2 | 3.0710 | 29.05 | 2 | 29.6 | 0.1 | 91.5 | 9.7 |
| 3 0 0 | 3.0449 | 29.31 | 2 | 245.2 | 5.6 | 9.8 | 0.1 |
| 3 3 2 | 3.0406 | 29.35 | 2 | 242.0 | 5.4 | 9.2 | 0.1 |
| 3 0 1 | 3.0223 | 29.53 | 2 | 12.4 | 0.0 | 95.9 | 10.3 |
| 3 3 1 | 3.0186 | 29.57 | 2 | 13.2 | 0.0 | 100.3 | 11.2 |
| 0 3 0 | 2.9823 | 29.94 | 2 | 324.7 | 9.3 | 130.9 | 18.7 |
| 2 −1 2 | 2.9489 | 30.28 | 2 | 19.0 | 0.0 | 37.7 | 1.5 |
| 0 0 4 | 2.9197 | 30.59 | 2 | 38.1 | 0.1 | 236.0 | 58.5 |
| 1 3 −1 | 2.8858 | 30.96 | 2 | 75.7 | 0.5 | 42.7 | 1.9 |
| 3 0 −1 | 2.8759 | 31.07 | 2 | 287.5 | 6.7 | 110.4 | 12.4 |
| 3 3 3 | 2.8719 | 31.12 | 2 | 302.7 | 7.4 | 115.1 | 13.5 |
| 0 3 3 | 2.8303 | 31.59 | 2 | 22.7 | 0.0 | 204.0 | 41.2 |
| 3 0 2 | 2.8199 | 31.71 | 2 | 21.0 | 0.0 | 205.7 | 41.5 |
| 3 3 0 | 2.8173 | 31.74 | 2 | 14.2 | 0.0 | 195.5 | 37.4 |
| 2 3 −1 | 2.8115 | 31.80 | 2 | 30.5 | 0.1 | 49.2 | 2.4 |
| 0 3 −1 | 2.6956 | 33.21 | 2 | 672.6 | 31.9 | 333.2 | 100.0 |
| 3 0 −2 | 2.5940 | 34.55 | 2 | 675.7 | 29.5 | 338.7 | 96.0 |
| 3 3 4 | 2.5907 | 34.59 | 2 | 660.3 | 28.1 | 330.2 | 91.0 |
| −1 3 2 | 2.5544 | 35.10 | 2 | 40.8 | 0.1 | 38.2 | 1.2 |
| 3 0 3 | 2.5262 | 35.51 | 2 | 66.9 | 0.3 | 51.8 | 2.1 |
| 3 3 −1 | 2.5246 | 35.53 | 2 | 72.8 | 0.3 | 54.6 | 2.4 |
| 0 3 4 | 2.5134 | 35.69 | 2 | 61.2 | 0.2 | 64.6 | 3.3 |
| 1 3 −2 | 2.4857 | 36.11 | 2 | 42.9 | 0.1 | 39.9 | 1.2 |
| 0 3 −2 | 2.3737 | 37.87 | 2 | 374.2 | 7.4 | 196.1 | 27.2 |
| 4 1 −1 | 2.3361 | 38.51 | 2 | 25.5 | 0.0 | 43.5 | 1.3 |
| 3 0 −3 | 2.2882 | 39.34 | 2 | 358.8 | 6.3 | 192.9 | 24.6 |
| 3 3 5 | 2.2857 | 39.39 | 2 | 379.4 | 7.0 | 203.2 | 27.2 |
| 4 3 4 | 2.2714 | 39.65 | 2 | 30.2 | 0.0 | 40.9 | 1.1 |
| 3 0 4 | 2.2233 | 40.54 | 2 | 352.9 | 5.7 | 107.2 | 7.2 |
| 3 3 −2 | 2.2224 | 40.56 | 2 | 345.1 | 5.4 | 105.3 | 6.9 |
| 0 3 5 | 2.2010 | 40.97 | 2 | 320.7 | 4.6 | 82.8 | 4.2 |
| 4 0 −1 | 2.1995 | 41.00 | 2 | 43.7 | 0.1 | 43.7 | 1.2 |
| 4 4 4 | 2.1539 | 41.91 | 2 | 36.3 | 0.1 | 46.7 | 1.3 |
| 1 −3 2 | 2.1463 | 42.07 | 2 | 75.5 | 0.2 | 47.2 | 1.3 |
| 0 3 −3 | 2.0761 | 43.56 | 2 | 405.0 | 6.4 | 172.6 | 16.4 |
| 3 0 −4 | 2.0079 | 45.12 | 2 | 438.3 | 6.9 | 202.4 | 21.2 |
| 3 3 6 | 2.0061 | 45.16 | 2 | 431.4 | 6.6 | 199.2 | 20.5 |
| 3 0 5 | 1.9515 | 46.50 | 2 | 270.9 | 2.5 | 145.1 | 10.4 |
| 3 3 −3 | 1.9510 | 46.51 | 2 | 282.5 | 2.7 | 149.5 | 11.0 |
| 0 0 6 | 1.9465 | 46.62 | 2 | 220.0 | 1.6 | 8.7 | 0.0 |
| 4 1 −3 | 1.9279 | 47.10 | 2 | 37.8 | 0.0 | 57.0 | 1.6 |
| 0 3 6 | 1.9273 | 47.12 | 2 | 278.5 | 2.5 | 146.2 | 10.3 |
| 5 2 −1 | 1.9119 | 47.52 | 2 | 21.8 | 0.0 | 47.3 | 1.1 |
| 4 3 6 | 1.8586 | 48.97 | 2 | 36.2 | 0.0 | 48.9 | 1.1 |
| 2 3 −4 | 1.8212 | 50.04 | 2 | 81.9 | 0.2 | 60.9 | 1.6 |
| −3 3 1 | 1.7967 | 50.77 | 2 | 646.5 | 11.4 | 389.6 | 64.4 |
| 3 6 3 | 1.7941 | 50.85 | 2 | 631.0 | 10.9 | 375.4 | 59.7 |
| 2 6 3 | 1.7697 | 51.61 | 2 | 67.6 | 0.1 | 60.8 | 1.5 |
| 4 3 −3 | 1.7653 | 51.74 | 2 | 88.6 | 0.2 | 63.1 | 1.6 |
| 2 6 2 | 1.7617 | 51.86 | 2 | 76.7 | 0.2 | 51.1 | 1.1 |
| 6 3 2 | 1.7514 | 52.18 | 2 | 637.9 | 10.5 | 388.9 | 61.4 |
| 4 6 4 | 1.7305 | 52.86 | 2 | 82.2 | 0.2 | 77.8 | 2.4 |
| 3 −3 1 | 1.7302 | 52.87 | 2 | 317.9 | 2.5 | 85.9 | 2.9 |
| 3 6 1 | 1.7280 | 52.94 | 2 | 317.9 | 2.5 | 86.9 | 3.0 |
| 3 0 6 | 1.7213 | 53.17 | 2 | 535.1 | 7.1 | 339.1 | 45.2 |
| 3 3 −4 | 1.7211 | 53.18 | 2 | 514.8 | 6.5 | 324.1 | 41.3 |
| −3 3 3 | 1.7047 | 53.73 | 2 | 372.5 | 3.3 | 139.6 | 7.5 |
| 3 6 5 | 1.7023 | 53.81 | 2 | 369.2 | 3.3 | 136.3 | 7.2 |
| 0 3 7 | 1.6984 | 53.94 | 2 | 525.7 | 6.6 | 334.1 | 42.9 |
| 6 3 0 | 1.6777 | 54.66 | 2 | 340.6 | 2.7 | 112.1 | 4.7 |
| 6 3 4 | 1.6774 | 54.67 | 2 | 343.4 | 2.7 | 113.8 | 4.9 |
| 5 6 4 | 1.6411 | 55.99 | 2 | 59.6 | 0.1 | 76.9 | 2.1 |
| 0 3 −5 | 1.6116 | 57.11 | 2 | 21.9 | 0.0 | 150.4 | 7.9 |
| 2 6 6 | 1.5838 | 58.21 | 2 | 50.2 | 0.1 | 61.1 | 1.3 |
| 5 3 −3 | 1.5752 | 58.55 | 2 | 32.1 | 0.0 | 64.1 | 1.4 |
| 3 0 −6 | 1.5692 | 58.80 | 2 | 31.7 | 0.0 | 146.9 | 7.2 |
| 3 3 8 | 1.5682 | 58.84 | 2 | 32.9 | 0.0 | 143.3 | 6.9 |
| 0 6 2 | 1.5663 | 58.92 | 2 | 22.4 | 0.0 | 85.6 | 2.5 |
| 3 −3 3 | 1.5486 | 59.66 | 2 | 5.1 | 0.0 | 208.1 | 14.2 |
| 3 6 −1 | 1.5472 | 59.72 | 2 | 19.7 | 0.0 | 191.7 | 12.0 |
| 0 6 1 | 1.5406 | 60.00 | 2 | 31.6 | 0.0 | 161.9 | 8.5 |
| 0 6 4 | 1.5355 | 60.22 | 2 | 189.4 | 0.7 | 91.2 | 2.7 |
| 3 0 7 | 1.5301 | 60.45 | 2 | 211.3 | 0.8 | 127.9 | 5.3 |
| 3 3 −5 | 1.5300 | 60.46 | 2 | 220.1 | 0.9 | 131.8 | 5.6 |
| 6 0 0 | 1.5225 | 60.79 | 2 | 32.2 | 0.0 | 88.7 | 2.5 |
| 6 6 4 | 1.5203 | 60.89 | 2 | 40.2 | 0.0 | 74.7 | 1.8 |
| 5 6 0 | 1.5162 | 61.07 | 2 | 112.2 | 0.2 | 90.8 | 2.6 |
| −3 3 5 | 1.5125 | 61.23 | 2 | 14.2 | 0.0 | 203.3 | 13.0 |
| 6 0 2 | 1.5112 | 61.29 | 2 | 232.0 | 1.0 | 125.1 | 4.9 |
| 3 6 7 | 1.5107 | 61.31 | 2 | 24.4 | 0.0 | 193.2 | 11.8 |
| 0 3 8 | 1.5097 | 61.36 | 2 | 236.5 | 1.0 | 149.8 | 7.1 |
| 6 6 2 | 1.5093 | 61.38 | 2 | 203.1 | 0.7 | 107.7 | 3.7 |
| 6 3 −2 | 1.5021 | 61.70 | 2 | 13.6 | 0.0 | 201.0 | 12.6 |
| 6 3 6 | 1.5017 | 61.72 | 2 | 9.8 | 0.0 | 206.9 | 13.4 |
| 6 0 −1 | 1.4904 | 62.24 | 2 | 9.6 | 0.0 | 179.0 | 9.9 |
| 6 6 5 | 1.4882 | 62.34 | 2 | 23.2 | 0.0 | 173.1 | 9.2 |
| 7 3 3 | 1.4874 | 62.38 | 2 | 62.8 | 0.1 | 65.2 | 1.3 |
| 0 6 5 | 1.4835 | 62.56 | 2 | 452.0 | 3.5 | 289.5 | 25.6 |
| 6 0 3 | 1.4694 | 63.23 | 2 | 452.3 | 3.4 | 301.1 | 27.3 |
| 6 6 1 | 1.4678 | 63.31 | 2 | 450.1 | 3.4 | 292.6 | 25.7 |
| 0 0 8 | 1.4598 | 63.69 | 2 | 485.9 | 3.9 | 334.8 | 33.4 |
| 2 6 −2 | 1.4429 | 64.53 | 2 | 43.3 | 0.0 | 79.2 | 1.8 |
| 0 3 −6 | 1.4381 | 64.78 | 2 | 7.2 | 0.0 | 97.2 | 2.7 |
| 6 0 −2 | 1.4380 | 64.78 | 2 | 54.4 | 0.0 | 59.9 | 1.0 |
| 0 6 −1 | 1.4245 | 65.47 | 2 | 271.7 | 1.1 | 115.4 | 3.8 |
| −1 6 1 | 1.4169 | 65.86 | 2 | 42.6 | 0.0 | 61.3 | 1.1 |
| 0 6 6 | 1.4152 | 65.96 | 2 | 252.9 | 1.0 | 171.6 | 8.4 |
| 6 0 4 | 1.4100 | 66.23 | 2 | 280.0 | 1.2 | 191.6 | 10.4 |
| 1 6 −2 | 1.4094 | 66.26 | 2 | 91.0 | 0.1 | 76.8 | 1.7 |
| 6 6 0 | 1.4086 | 66.30 | 2 | 242.8 | 0.9 | 164.8 | 7.6 |
| 3 0 −7 | 1.4042 | 66.54 | 2 | 2.6 | 0.0 | 98.1 | 2.7 |
| 3 3 9 | 1.4035 | 66.58 | 2 | 3.6 | 0.0 | 105.8 | 3.1 |
| 7 6 2 | 1.3761 | 68.08 | 2 | 72.2 | 0.1 | 77.7 | 1.6 |
| 3 0 8 | 1.3718 | 68.32 | 2 | 226.3 | 0.7 | 87.9 | 2.1 |
| 3 3 −6 | 1.3718 | 68.32 | 2 | 218.7 | 0.7 | 84.4 | 1.9 |
| 6 0 −3 | 1.3714 | 68.35 | 2 | 227.8 | 0.7 | 75.2 | 1.5 |
| 6 6 7 | 1.3695 | 68.45 | 2 | 237.4 | 0.8 | 77.0 | 1.6 |
| −1 6 5 | 1.3624 | 68.86 | 2 | 58.2 | 0.0 | 62.8 | 1.1 |
| 0 3 9 | 1.3539 | 69.35 | 2 | 242.4 | 0.8 | 107.9 | 3.1 |
| 0 6 −2 | 1.3478 | 69.71 | 2 | 195.2 | 0.5 | 126.3 | 4.2 |

### Ordering S1180

DFT's static cell, in P1, has a = 10.458, b = 10.695 and c = 12.663 Å, with α = 97.4°, β = 106.0° and γ = 119.1°. The thermal strain comes from the learned potential's phonons in twelve strained cells. To first order it is the elastic compliance times Σ E·γ/V, where E is a mode's energy with its zero-point part, γ its Grüneisen tensor and V the volume. At 300 K that gives 0.43%, 0.67% and 0.89% along a, b and c. The cell then has a = 10.503, b = 10.767 and c = 12.776 Å, with α = 97.4°, β = 106.0° and γ = 119.1°, which is 2.2% larger in volume. The fractional coordinates are left as DFT's.

#### Thermal motion

An atom of mass m has U = Σ E·e·e*/(m·ω²), averaged over the mesh's wave vectors and summed over the branches, where E is a mode's energy with its zero-point part and e the atom's part of its eigenvector. These come from the learned potential's harmonic phonons, on a mesh of 8×8×6. A finite mesh misses a little of the longest waves' motion. At 300 K the distinct sites have the following, in Å², with B = 8π²U for the mean.

| Element and Wyckoff letter | x | y | z | Least U | Middle | Greatest | Mean U | B |
| --- | --- | --- | --- | --- | --- | --- | --- | --- |
| Cl a | 0.6652 | 0.5819 | 0.6268 | 0.0134 | 0.0150 | 0.0185 | 0.0156 | 1.24 |
| Cl a | 0.6466 | 0.7140 | 0.3650 | 0.0116 | 0.0140 | 0.0173 | 0.0143 | 1.13 |
| Cl a | 0.2910 | 0.5024 | 0.1331 | 0.0117 | 0.0137 | 0.0174 | 0.0143 | 1.13 |
| Cl a | 0.0206 | 0.8294 | 0.8640 | 0.0122 | 0.0144 | 0.0191 | 0.0152 | 1.20 |
| Cl a | 0.3328 | 0.2793 | 0.6331 | 0.0124 | 0.0151 | 0.0189 | 0.0155 | 1.22 |
| Cl a | 0.3079 | 0.3823 | 0.3660 | 0.0122 | 0.0133 | 0.0178 | 0.0145 | 1.14 |
| Cl a | 0.9696 | 0.1786 | 0.1318 | 0.0125 | 0.0130 | 0.0179 | 0.0145 | 1.14 |
| Cl a | 0.7027 | 0.4936 | 0.8719 | 0.0133 | 0.0144 | 0.0183 | 0.0153 | 1.21 |
| Cl a | 0.9909 | 0.9239 | 0.6257 | 0.0125 | 0.0156 | 0.0194 | 0.0158 | 1.25 |
| Cl a | 0.9775 | 0.0379 | 0.3672 | 0.0126 | 0.0135 | 0.0178 | 0.0146 | 1.15 |
| Cl a | 0.6282 | 0.8316 | 0.1324 | 0.0121 | 0.0131 | 0.0179 | 0.0144 | 1.13 |
| Cl a | 0.3566 | 0.1708 | 0.8652 | 0.0129 | 0.0141 | 0.0194 | 0.0155 | 1.22 |
| Cl a | 0.0244 | 0.6086 | 0.6345 | 0.0129 | 0.0141 | 0.0192 | 0.0154 | 1.22 |
| Cl a | 0.9703 | 0.7119 | 0.3675 | 0.0123 | 0.0132 | 0.0182 | 0.0146 | 1.15 |
| Cl a | 0.6308 | 0.5104 | 0.1340 | 0.0124 | 0.0129 | 0.0177 | 0.0143 | 1.13 |
| Cl a | 0.3967 | 0.8617 | 0.8743 | 0.0125 | 0.0146 | 0.0177 | 0.0149 | 1.18 |
| Cl a | 0.7007 | 0.2793 | 0.6345 | 0.0126 | 0.0139 | 0.0191 | 0.0152 | 1.20 |
| Cl a | 0.6405 | 0.3740 | 0.3653 | 0.0123 | 0.0132 | 0.0177 | 0.0144 | 1.14 |
| Cl a | 0.2973 | 0.1701 | 0.1335 | 0.0122 | 0.0134 | 0.0181 | 0.0146 | 1.15 |
| Cl a | 0.0571 | 0.5221 | 0.8714 | 0.0127 | 0.0156 | 0.0196 | 0.0160 | 1.26 |
| Cl a | 0.3574 | 0.9494 | 0.6271 | 0.0132 | 0.0138 | 0.0183 | 0.0151 | 1.19 |
| Cl a | 0.3181 | 0.0550 | 0.3672 | 0.0119 | 0.0135 | 0.0186 | 0.0147 | 1.16 |
| Cl a | 0.9536 | 0.8377 | 0.1315 | 0.0121 | 0.0138 | 0.0183 | 0.0147 | 1.16 |
| Cl a | 0.7154 | 0.1573 | 0.8604 | 0.0124 | 0.0137 | 0.0186 | 0.0149 | 1.18 |
| Cl a | 0.3478 | 0.6239 | 0.6393 | 0.0124 | 0.0137 | 0.0182 | 0.0148 | 1.17 |
| Cl a | 0.3100 | 0.7049 | 0.3660 | 0.0124 | 0.0131 | 0.0180 | 0.0145 | 1.15 |
| Cl a | 0.9607 | 0.4969 | 0.1312 | 0.0122 | 0.0134 | 0.0184 | 0.0147 | 1.16 |
| Cl a | 0.7083 | 0.8330 | 0.8607 | 0.0115 | 0.0137 | 0.0185 | 0.0146 | 1.15 |
| Cl a | 0.0084 | 0.2636 | 0.6320 | 0.0121 | 0.0156 | 0.0208 | 0.0162 | 1.28 |
| Cl a | 0.9846 | 0.3867 | 0.3674 | 0.0122 | 0.0138 | 0.0182 | 0.0147 | 1.16 |
| Cl a | 0.6224 | 0.1741 | 0.1315 | 0.0120 | 0.0133 | 0.0181 | 0.0145 | 1.14 |
| Cl a | 0.3759 | 0.5210 | 0.8698 | 0.0127 | 0.0146 | 0.0191 | 0.0154 | 1.22 |
| Cl a | 0.6736 | 0.9218 | 0.6271 | 0.0117 | 0.0147 | 0.0187 | 0.0150 | 1.19 |
| Cl a | 0.6365 | 0.0459 | 0.3674 | 0.0126 | 0.0137 | 0.0181 | 0.0148 | 1.17 |
| Cl a | 0.3033 | 0.8477 | 0.1317 | 0.0124 | 0.0134 | 0.0183 | 0.0147 | 1.16 |
| Cl a | 0.0449 | 0.1818 | 0.8644 | 0.0121 | 0.0155 | 0.0201 | 0.0159 | 1.26 |
| Mn a | 0.1924 | 0.8885 | 0.7482 | 0.0109 | 0.0129 | 0.0284 | 0.0174 | 1.38 |
| Mn a | 0.1356 | 0.7756 | 0.2487 | 0.0110 | 0.0116 | 0.0296 | 0.0174 | 1.37 |
| Mn a | 0.5265 | 0.2218 | 0.7478 | 0.0113 | 0.0123 | 0.0290 | 0.0175 | 1.38 |
| Mn a | 0.8024 | 0.1088 | 0.2497 | 0.0110 | 0.0115 | 0.0289 | 0.0172 | 1.35 |
| Ni a | 0.8014 | 0.7741 | 0.2498 | 0.0096 | 0.0102 | 0.0183 | 0.0127 | 1.00 |
| Ni a | 0.4701 | 0.1109 | 0.2494 | 0.0097 | 0.0102 | 0.0187 | 0.0129 | 1.01 |
| Ni a | 0.1370 | 0.4419 | 0.2490 | 0.0096 | 0.0102 | 0.0183 | 0.0127 | 1.00 |
| Ni a | 0.5304 | 0.8904 | 0.7473 | 0.0097 | 0.0111 | 0.0186 | 0.0131 | 1.04 |
| Cu a | 0.8488 | 0.8769 | 0.7413 | 0.0099 | 0.0133 | 0.0239 | 0.0157 | 1.24 |
| Cu a | 0.1859 | 0.2219 | 0.7476 | 0.0100 | 0.0139 | 0.0256 | 0.0165 | 1.30 |
| Cu a | 0.2042 | 0.5716 | 0.7578 | 0.0099 | 0.0137 | 0.0238 | 0.0158 | 1.25 |
| Cu a | 0.8656 | 0.2205 | 0.7476 | 0.0100 | 0.0140 | 0.0262 | 0.0167 | 1.32 |
| Zn a | 0.4691 | 0.4428 | 0.2502 | 0.0119 | 0.0128 | 0.0301 | 0.0183 | 1.44 |
| Zn a | 0.1370 | 0.1099 | 0.2499 | 0.0119 | 0.0127 | 0.0296 | 0.0180 | 1.42 |
| Zn a | 0.5264 | 0.5568 | 0.7519 | 0.0116 | 0.0148 | 0.0311 | 0.0191 | 1.51 |
| Zn a | 0.8025 | 0.4426 | 0.2499 | 0.0119 | 0.0125 | 0.0286 | 0.0177 | 1.40 |
| Zn a | 0.8612 | 0.5551 | 0.7529 | 0.0116 | 0.0146 | 0.0303 | 0.0189 | 1.49 |
| Zn a | 0.4689 | 0.7743 | 0.2488 | 0.0117 | 0.0128 | 0.0298 | 0.0181 | 1.43 |

| T (K) | Mean U of Cl | Mean U of Mn | Mean U of Ni | Mean U of Cu | Mean U of Zn |
| --- | --- | --- | --- | --- | --- |
| 0 | 0.0031 | 0.0028 | 0.0022 | 0.0025 | 0.0028 |
| 100 | 0.0059 | 0.0064 | 0.0048 | 0.0059 | 0.0066 |
| 200 | 0.0103 | 0.0118 | 0.0088 | 0.0110 | 0.0124 |
| 300 | 0.0149 | 0.0174 | 0.0129 | 0.0162 | 0.0183 |
| 400 | 0.0197 | 0.0230 | 0.0170 | 0.0215 | 0.0243 |
| 600 | 0.0293 | 0.0344 | 0.0254 | 0.0321 | 0.0364 |
| 900 | 0.0438 | 0.0515 | 0.0380 | 0.0480 | 0.0545 |

#### The strongest X-ray line, worked through

For 0 0 2, d = 5.8352 Å, so 2θ = 15.17° and sin θ/λ = 0.0857 per Å. Each element's sum is over its atoms in the calculated cell of 54, and holds their phases and thermal factors.

| Element | f (electrons) | Sum, real part | Imaginary part |
| --- | --- | --- | --- |
| Cl | 15.66 | −3.348 | 0.035 |
| Mn | 23.14 | −3.933 | 0.069 |
| Ni | 26.32 | −3.957 | 0.057 |
| Cu | 27.54 | −3.935 | 0.070 |
| Zn | 28.42 | −5.897 | −0.045 |

Adding f times each sum gives |F| = 523.5 electrons. The line's strength is |F|² times the number of equivalent reflections, 2, times the Lorentz and polarisation factor (1 + cos²2θ)/(sin²θ·cos θ) = 111.8. Neutrons have the same form without the factor 1 + cos²2θ.

#### Lines

From 2θ = 3.1° to 70°, 159 distinct reflections reach 1% of the strongest for X-rays or for neutrons. These are the 150 strongest. Reflections that overlap are listed apart.

| h k l | d (Å) | 2θ (°) | Equivalents | X-ray F (electrons) | X-ray strength (strongest = 100) | Neutron F (fm) | Neutron strength (strongest = 100) |
| --- | --- | --- | --- | --- | --- | --- | --- |
| 1 −1 0 | 9.1147 | 9.70 | 2 | 19.2 | 0.3 | 32.2 | 9.7 |
| 0 1 0 | 8.9424 | 9.88 | 2 | 15.0 | 0.2 | 15.3 | 2.1 |
| 1 0 −1 | 8.6268 | 10.25 | 2 | 15.9 | 0.2 | 20.3 | 3.5 |
| −1 1 1 | 7.5670 | 11.69 | 2 | 14.0 | 0.1 | 30.8 | 6.2 |
| 1 −1 1 | 6.8528 | 12.91 | 2 | 18.0 | 0.2 | 31.8 | 5.4 |
| 1 0 1 | 5.8505 | 15.13 | 2 | 11.1 | 0.0 | 17.9 | 1.3 |
| 0 0 2 | 5.8352 | 15.17 | 2 | 523.5 | 100.0 | 122.0 | 57.6 |
| 1 1 −1 | 5.3901 | 16.43 | 2 | 7.9 | 0.0 | 20.5 | 1.4 |
| 1 −2 0 | 5.3376 | 16.60 | 2 | 11.7 | 0.0 | 23.0 | 1.7 |
| −2 1 1 | 5.1935 | 17.06 | 2 | 10.2 | 0.0 | 32.7 | 3.3 |
| −1 1 2 | 5.1587 | 17.17 | 2 | 14.9 | 0.1 | 29.6 | 2.7 |
| 1 −2 1 | 5.1042 | 17.36 | 2 | 23.3 | 0.1 | 48.1 | 6.9 |
| 2 −1 0 | 5.0292 | 17.62 | 2 | 19.7 | 0.1 | 40.3 | 4.7 |
| 1 1 0 | 4.9422 | 17.93 | 2 | 21.0 | 0.1 | 47.6 | 6.3 |
| 1 1 −2 | 4.8460 | 18.29 | 2 | 20.8 | 0.1 | 47.6 | 6.1 |
| 1 −1 2 | 4.7017 | 18.86 | 2 | 16.3 | 0.1 | 29.1 | 2.1 |
| −1 2 1 | 4.6373 | 19.12 | 2 | 17.7 | 0.1 | 44.4 | 4.8 |
| 2 −2 0 | 4.5574 | 19.46 | 2 | 17.4 | 0.1 | 38.0 | 3.4 |
| −2 1 2 | 4.5039 | 19.70 | 2 | 16.3 | 0.1 | 36.8 | 3.1 |
| −2 2 1 | 4.3997 | 20.17 | 2 | 11.3 | 0.0 | 23.6 | 1.2 |
| 2 −1 1 | 4.2002 | 21.14 | 2 | 9.2 | 0.0 | 31.9 | 2.1 |
| −2 2 2 | 3.7835 | 23.49 | 2 | 22.2 | 0.1 | 40.1 | 2.6 |
| −1 1 3 | 3.7172 | 23.92 | 2 | 8.1 | 0.0 | 27.6 | 1.2 |
| −2 1 3 | 3.6225 | 24.55 | 2 | 6.9 | 0.0 | 30.9 | 1.4 |
| 1 2 −1 | 3.5264 | 25.23 | 2 | 30.5 | 0.1 | 31.4 | 1.4 |
| 1 2 −2 | 3.4794 | 25.58 | 2 | 17.0 | 0.0 | 33.7 | 1.6 |
| 2 1 −1 | 3.4724 | 25.63 | 2 | 15.0 | 0.0 | 40.0 | 2.2 |
| 1 −3 0 | 3.4674 | 25.67 | 2 | 37.2 | 0.2 | 29.3 | 1.2 |
| 1 −2 3 | 3.3520 | 26.57 | 2 | 9.6 | 0.0 | 34.9 | 1.6 |
| 1 2 0 | 3.2807 | 27.16 | 2 | 48.7 | 0.3 | 53.9 | 3.6 |
| 2 1 0 | 3.2051 | 27.81 | 2 | 19.2 | 0.0 | 33.7 | 1.4 |
| 1 1 2 | 3.1938 | 27.91 | 2 | 5.2 | 0.0 | 31.8 | 1.2 |
| 0 3 −1 | 3.1316 | 28.48 | 2 | 283.6 | 7.9 | 26.8 | 0.8 |
| 1 1 −4 | 3.1164 | 28.62 | 2 | 11.9 | 0.0 | 35.9 | 1.5 |
| 0 3 −2 | 3.0705 | 29.06 | 2 | 42.3 | 0.2 | 89.1 | 8.7 |
| 3 0 −2 | 3.0445 | 29.31 | 2 | 239.3 | 5.3 | 15.0 | 0.2 |
| 3 −3 0 | 3.0382 | 29.37 | 2 | 241.3 | 5.4 | 15.0 | 0.2 |
| 3 0 −1 | 3.0216 | 29.54 | 2 | 17.1 | 0.0 | 100.9 | 10.8 |
| −3 3 1 | 3.0161 | 29.59 | 2 | 17.2 | 0.0 | 99.0 | 10.4 |
| 0 3 0 | 2.9808 | 29.95 | 2 | 305.3 | 8.3 | 123.8 | 15.9 |
| 0 0 4 | 2.9176 | 30.62 | 2 | 38.0 | 0.1 | 237.3 | 55.9 |
| 1 2 1 | 2.8857 | 30.96 | 2 | 43.9 | 0.2 | 41.9 | 1.7 |
| 3 0 −3 | 2.8756 | 31.08 | 2 | 306.7 | 7.7 | 118.2 | 13.5 |
| 3 −3 1 | 2.8698 | 31.14 | 2 | 299.8 | 7.3 | 115.7 | 12.9 |
| 0 3 −3 | 2.8300 | 31.59 | 2 | 21.0 | 0.0 | 206.1 | 39.8 |
| 3 0 0 | 2.8188 | 31.72 | 2 | 18.3 | 0.0 | 198.5 | 36.6 |
| −3 3 2 | 2.8148 | 31.76 | 2 | 18.4 | 0.0 | 199.8 | 37.0 |
| 2 1 1 | 2.8123 | 31.79 | 2 | 20.7 | 0.0 | 45.5 | 1.9 |
| 0 3 1 | 2.6937 | 33.23 | 2 | 689.7 | 33.7 | 342.5 | 100.0 |
| 3 0 −4 | 2.5936 | 34.56 | 2 | 661.0 | 28.4 | 330.6 | 86.7 |
| 3 −3 2 | 2.5890 | 34.62 | 2 | 665.8 | 28.7 | 333.6 | 88.0 |
| 3 0 1 | 2.5249 | 35.53 | 2 | 80.7 | 0.4 | 54.0 | 2.2 |
| −3 3 3 | 2.5223 | 35.56 | 2 | 78.7 | 0.4 | 53.5 | 2.2 |
| 0 3 −4 | 2.5131 | 35.70 | 2 | 67.0 | 0.3 | 65.8 | 3.2 |
| 1 2 2 | 2.4849 | 36.12 | 2 | 33.3 | 0.1 | 43.4 | 1.4 |
| 0 3 2 | 2.3718 | 37.90 | 2 | 346.4 | 6.4 | 180.2 | 21.7 |
| 3 0 −5 | 2.2877 | 39.35 | 2 | 379.0 | 7.0 | 202.0 | 25.5 |
| 3 −3 3 | 2.2843 | 39.41 | 2 | 370.0 | 6.7 | 197.3 | 24.3 |
| −4 1 4 | 2.2728 | 39.62 | 2 | 45.1 | 0.1 | 54.8 | 1.9 |
| 2 2 1 | 2.2426 | 40.18 | 2 | 23.4 | 0.0 | 48.5 | 1.4 |
| 3 0 2 | 2.2219 | 40.57 | 2 | 345.4 | 5.4 | 105.2 | 6.6 |
| −3 3 4 | 2.2204 | 40.60 | 2 | 348.5 | 5.5 | 106.5 | 6.7 |
| 0 3 −5 | 2.2007 | 40.98 | 2 | 325.8 | 4.7 | 85.0 | 4.2 |
| 4 −4 1 | 2.1948 | 41.09 | 2 | 37.0 | 0.1 | 49.8 | 1.4 |
| 2 2 −5 | 2.1890 | 41.21 | 2 | 22.9 | 0.0 | 49.5 | 1.4 |
| 2 −4 4 | 2.1063 | 42.90 | 2 | 18.5 | 0.0 | 47.7 | 1.2 |
| 0 3 3 | 2.0744 | 43.60 | 2 | 418.2 | 6.8 | 179.8 | 16.9 |
| 3 0 −6 | 2.0074 | 45.13 | 2 | 433.0 | 6.7 | 199.6 | 19.6 |
| 3 −3 4 | 2.0049 | 45.19 | 2 | 435.7 | 6.8 | 201.0 | 19.8 |
| 1 −5 0 | 1.9828 | 45.72 | 2 | 31.2 | 0.0 | 51.4 | 1.3 |
| 4 −5 1 | 1.9751 | 45.91 | 2 | 28.4 | 0.0 | 53.9 | 1.4 |
| 4 −1 2 | 1.9650 | 46.16 | 2 | 47.9 | 0.1 | 56.0 | 1.5 |
| 5 −4 0 | 1.9588 | 46.31 | 2 | 17.7 | 0.0 | 49.7 | 1.2 |
| 4 1 −4 | 1.9559 | 46.39 | 2 | 23.0 | 0.0 | 50.6 | 1.2 |
| 3 0 3 | 1.9502 | 46.53 | 2 | 298.8 | 3.0 | 161.1 | 12.1 |
| −3 3 5 | 1.9493 | 46.55 | 2 | 291.9 | 2.9 | 157.4 | 11.5 |
| 0 0 6 | 1.9451 | 46.66 | 2 | 225.4 | 1.7 | 6.4 | 0.0 |
| 0 3 −6 | 1.9269 | 47.13 | 2 | 269.8 | 2.4 | 144.2 | 9.5 |
| 1 4 0 | 1.9178 | 47.36 | 2 | 30.7 | 0.0 | 50.2 | 1.1 |
| 4 −4 3 | 1.8843 | 48.26 | 2 | 45.5 | 0.1 | 57.2 | 1.4 |
| −4 1 6 | 1.8593 | 48.95 | 2 | 50.3 | 0.1 | 63.1 | 1.7 |
| −2 4 4 | 1.8558 | 49.05 | 2 | 35.9 | 0.0 | 61.1 | 1.6 |
| 3 3 −3 | 1.7967 | 50.77 | 2 | 634.5 | 11.1 | 378.2 | 57.5 |
| 3 −6 1 | 1.7930 | 50.89 | 2 | 633.5 | 11.0 | 378.3 | 57.4 |
| 2 2 3 | 1.7873 | 51.06 | 2 | 33.0 | 0.0 | 55.7 | 1.2 |
| 3 3 −2 | 1.7827 | 51.20 | 2 | 65.6 | 0.1 | 59.4 | 1.4 |
| 3 −6 0 | 1.7792 | 51.31 | 2 | 63.3 | 0.1 | 58.7 | 1.4 |
| 4 −5 3 | 1.7720 | 51.53 | 2 | 32.6 | 0.0 | 58.8 | 1.4 |
| 5 −4 2 | 1.7647 | 51.76 | 2 | 23.0 | 0.0 | 55.4 | 1.2 |
| 4 2 −3 | 1.7543 | 52.09 | 2 | 59.7 | 0.1 | 66.0 | 1.7 |
| −6 3 2 | 1.7504 | 52.22 | 2 | 637.5 | 10.5 | 388.2 | 57.9 |
| 4 2 −4 | 1.7334 | 52.77 | 2 | 64.7 | 0.1 | 70.9 | 1.9 |
| 3 3 −1 | 1.7297 | 52.89 | 2 | 317.0 | 2.5 | 84.7 | 2.7 |
| −3 6 1 | 1.7266 | 52.99 | 2 | 315.1 | 2.5 | 83.5 | 2.6 |
| 3 0 4 | 1.7200 | 53.21 | 2 | 516.6 | 6.6 | 324.3 | 39.2 |
| −3 3 6 | 1.7196 | 53.23 | 2 | 520.6 | 6.7 | 326.9 | 39.8 |
| 3 3 −5 | 1.7048 | 53.72 | 2 | 370.6 | 3.3 | 137.5 | 6.9 |
| 3 −6 3 | 1.7014 | 53.84 | 2 | 370.0 | 3.3 | 137.7 | 6.9 |
| 0 3 −7 | 1.6979 | 53.96 | 2 | 532.5 | 6.8 | 336.6 | 41.3 |
| 4 2 −5 | 1.6774 | 54.67 | 2 | 61.3 | 0.1 | 68.9 | 1.7 |
| −6 3 4 | 1.6768 | 54.69 | 2 | 341.9 | 2.7 | 112.0 | 4.5 |
| 6 −3 0 | 1.6764 | 54.71 | 2 | 341.0 | 2.7 | 111.2 | 4.4 |
| 0 3 5 | 1.6101 | 57.16 | 2 | 28.0 | 0.0 | 153.5 | 7.8 |
| 4 −1 4 | 1.5846 | 58.17 | 2 | 57.3 | 0.1 | 68.7 | 1.5 |
| 3 0 −8 | 1.5686 | 58.82 | 2 | 35.1 | 0.0 | 143.2 | 6.5 |
| 3 −3 6 | 1.5672 | 58.88 | 2 | 34.9 | 0.0 | 144.5 | 6.6 |
| 0 6 −2 | 1.5658 | 58.94 | 2 | 36.6 | 0.0 | 92.6 | 2.7 |
| 3 3 1 | 1.5478 | 59.69 | 2 | 14.9 | 0.0 | 199.4 | 12.4 |
| −3 6 3 | 1.5458 | 59.78 | 2 | 14.6 | 0.0 | 199.2 | 12.3 |
| 0 6 −1 | 1.5399 | 60.03 | 2 | 34.5 | 0.0 | 155.6 | 7.5 |
| 0 6 −4 | 1.5352 | 60.23 | 2 | 218.0 | 0.9 | 118.5 | 4.3 |
| 3 0 5 | 1.5290 | 60.50 | 2 | 237.5 | 1.0 | 146.3 | 6.5 |
| −3 3 7 | 1.5287 | 60.51 | 2 | 231.9 | 1.0 | 142.8 | 6.2 |
| 6 0 −4 | 1.5222 | 60.80 | 2 | 42.4 | 0.0 | 77.6 | 1.8 |
| 6 −6 0 | 1.5191 | 60.94 | 2 | 43.6 | 0.0 | 79.8 | 1.9 |
| 3 3 −7 | 1.5125 | 61.23 | 2 | 23.8 | 0.0 | 194.2 | 11.3 |
| 6 0 −2 | 1.5108 | 61.31 | 2 | 199.3 | 0.7 | 107.0 | 3.4 |
| 3 −6 5 | 1.5100 | 61.34 | 2 | 22.8 | 0.0 | 194.7 | 11.3 |
| 0 3 −8 | 1.5092 | 61.38 | 2 | 229.7 | 0.9 | 145.5 | 6.3 |
| −6 6 2 | 1.5080 | 61.43 | 2 | 209.9 | 0.8 | 113.5 | 3.8 |
| −6 3 6 | 1.5013 | 61.74 | 2 | 12.9 | 0.0 | 204.6 | 12.4 |
| 1 5 1 | 1.5008 | 61.76 | 2 | 48.0 | 0.0 | 64.0 | 1.2 |
| 6 −3 2 | 1.5007 | 61.77 | 2 | 12.2 | 0.0 | 205.1 | 12.4 |
| −7 4 2 | 1.4951 | 62.02 | 2 | 59.3 | 0.1 | 71.4 | 1.5 |
| 2 5 −4 | 1.4941 | 62.07 | 2 | 39.0 | 0.0 | 69.4 | 1.4 |
| 0 6 0 | 1.4904 | 62.24 | 2 | 94.8 | 0.2 | 69.1 | 1.4 |
| 6 0 −5 | 1.4902 | 62.25 | 2 | 19.3 | 0.0 | 178.5 | 9.3 |
| 6 −6 1 | 1.4871 | 62.39 | 2 | 17.6 | 0.0 | 176.5 | 9.1 |
| −7 4 3 | 1.4862 | 62.44 | 2 | 52.6 | 0.0 | 66.9 | 1.3 |
| 2 −7 3 | 1.4836 | 62.56 | 2 | 34.3 | 0.0 | 67.3 | 1.3 |
| 0 6 −5 | 1.4833 | 62.57 | 2 | 430.0 | 3.2 | 274.0 | 21.8 |
| 6 0 −1 | 1.4690 | 63.25 | 2 | 467.1 | 3.7 | 307.3 | 26.9 |
| −6 6 3 | 1.4666 | 63.37 | 2 | 459.4 | 3.5 | 302.8 | 26.1 |
| 0 0 8 | 1.4588 | 63.75 | 2 | 494.3 | 4.0 | 339.7 | 32.6 |
| −7 2 2 | 1.4499 | 64.19 | 2 | 39.4 | 0.0 | 70.1 | 1.4 |
| −7 5 3 | 1.4403 | 64.66 | 2 | 39.7 | 0.0 | 68.9 | 1.3 |
| 0 3 6 | 1.4368 | 64.84 | 2 | 13.0 | 0.0 | 97.5 | 2.6 |
| 0 6 1 | 1.4237 | 65.51 | 2 | 259.8 | 1.0 | 111.9 | 3.4 |
| 0 6 −6 | 1.4150 | 65.96 | 2 | 278.4 | 1.2 | 188.2 | 9.5 |
| 6 0 0 | 1.4094 | 66.26 | 2 | 234.3 | 0.8 | 157.9 | 6.7 |
| −6 6 4 | 1.4074 | 66.37 | 2 | 245.1 | 0.9 | 165.4 | 7.3 |
| 3 0 −9 | 1.4036 | 66.57 | 2 | 5.5 | 0.0 | 108.2 | 3.1 |
| 3 −3 7 | 1.4026 | 66.62 | 2 | 5.8 | 0.0 | 106.5 | 3.0 |
| −7 1 2 | 1.3770 | 68.03 | 2 | 74.2 | 0.1 | 90.7 | 2.1 |
| 6 0 −7 | 1.3712 | 68.36 | 2 | 239.0 | 0.8 | 79.0 | 1.6 |
| 3 0 6 | 1.3708 | 68.38 | 2 | 216.5 | 0.7 | 79.3 | 1.6 |
| −3 3 8 | 1.3707 | 68.39 | 2 | 217.7 | 0.7 | 79.5 | 1.6 |
| 6 −6 3 | 1.3686 | 68.50 | 2 | 235.2 | 0.8 | 78.5 | 1.6 |
| 0 3 −9 | 1.3534 | 69.38 | 2 | 245.9 | 0.8 | 107.0 | 2.9 |
| 0 6 2 | 1.3469 | 69.77 | 2 | 227.1 | 0.7 | 149.8 | 5.6 |

### Ordering F3-898

DFT's static cell, in P1, has a = 10.460, b = 10.705 and c = 12.659 Å, with α = 97.4°, β = 106.0° and γ = 119.2°. The thermal strain comes from the learned potential's phonons in twelve strained cells. To first order it is the elastic compliance times Σ E·γ/V, where E is a mode's energy with its zero-point part, γ its Grüneisen tensor and V the volume. At 300 K that gives 0.42%, 0.67% and 0.91% along a, b and c. The cell then has a = 10.504, b = 10.776 and c = 12.774 Å, with α = 97.4°, β = 106.0° and γ = 119.1°, which is 2.2% larger in volume. The fractional coordinates are left as DFT's.

#### Thermal motion

An atom of mass m has U = Σ E·e·e*/(m·ω²), averaged over the mesh's wave vectors and summed over the branches, where E is a mode's energy with its zero-point part and e the atom's part of its eigenvector. These come from the learned potential's harmonic phonons, on a mesh of 8×8×6. A finite mesh misses a little of the longest waves' motion. At 300 K the distinct sites have the following, in Å², with B = 8π²U for the mean.

| Element and Wyckoff letter | x | y | z | Least U | Middle | Greatest | Mean U | B |
| --- | --- | --- | --- | --- | --- | --- | --- | --- |
| Cl a | 0.6892 | 0.6239 | 0.6325 | 0.0123 | 0.0138 | 0.0180 | 0.0147 | 1.16 |
| Cl a | 0.6447 | 0.7304 | 0.3690 | 0.0124 | 0.0151 | 0.0200 | 0.0158 | 1.25 |
| Cl a | 0.2843 | 0.4756 | 0.1275 | 0.0128 | 0.0154 | 0.0196 | 0.0159 | 1.26 |
| Cl a | 0.0304 | 0.8246 | 0.8665 | 0.0121 | 0.0133 | 0.0177 | 0.0144 | 1.14 |
| Cl a | 0.3520 | 0.2916 | 0.6259 | 0.0132 | 0.0141 | 0.0186 | 0.0153 | 1.21 |
| Cl a | 0.3197 | 0.3850 | 0.3637 | 0.0132 | 0.0139 | 0.0192 | 0.0154 | 1.22 |
| Cl a | 0.9441 | 0.1661 | 0.1335 | 0.0122 | 0.0141 | 0.0190 | 0.0151 | 1.19 |
| Cl a | 0.7026 | 0.4994 | 0.8675 | 0.0133 | 0.0139 | 0.0186 | 0.0153 | 1.20 |
| Cl a | 0.0129 | 0.9375 | 0.6332 | 0.0124 | 0.0135 | 0.0185 | 0.0148 | 1.17 |
| Cl a | 0.9698 | 0.0548 | 0.3656 | 0.0127 | 0.0146 | 0.0190 | 0.0154 | 1.22 |
| Cl a | 0.6088 | 0.8174 | 0.1300 | 0.0125 | 0.0153 | 0.0197 | 0.0158 | 1.25 |
| Cl a | 0.3687 | 0.1650 | 0.8697 | 0.0131 | 0.0141 | 0.0191 | 0.0155 | 1.22 |
| Cl a | 0.0280 | 0.6141 | 0.6381 | 0.0123 | 0.0134 | 0.0191 | 0.0149 | 1.18 |
| Cl a | 0.9728 | 0.7175 | 0.3701 | 0.0132 | 0.0145 | 0.0189 | 0.0156 | 1.23 |
| Cl a | 0.6192 | 0.4962 | 0.1355 | 0.0127 | 0.0141 | 0.0195 | 0.0154 | 1.22 |
| Cl a | 0.3837 | 0.8466 | 0.8725 | 0.0123 | 0.0138 | 0.0183 | 0.0148 | 1.17 |
| Cl a | 0.6926 | 0.2862 | 0.6306 | 0.0121 | 0.0137 | 0.0182 | 0.0147 | 1.16 |
| Cl a | 0.6316 | 0.3783 | 0.3602 | 0.0125 | 0.0134 | 0.0188 | 0.0149 | 1.17 |
| Cl a | 0.2894 | 0.1458 | 0.1232 | 0.0128 | 0.0143 | 0.0181 | 0.0150 | 1.19 |
| Cl a | 0.0352 | 0.4852 | 0.8614 | 0.0130 | 0.0138 | 0.0182 | 0.0150 | 1.19 |
| Cl a | 0.3513 | 0.9452 | 0.6316 | 0.0129 | 0.0133 | 0.0184 | 0.0149 | 1.17 |
| Cl a | 0.3222 | 0.0511 | 0.3695 | 0.0128 | 0.0141 | 0.0184 | 0.0151 | 1.19 |
| Cl a | 0.9470 | 0.8296 | 0.1293 | 0.0131 | 0.0141 | 0.0189 | 0.0154 | 1.22 |
| Cl a | 0.7070 | 0.1579 | 0.8643 | 0.0118 | 0.0129 | 0.0175 | 0.0141 | 1.11 |
| Cl a | 0.3524 | 0.6267 | 0.6379 | 0.0127 | 0.0131 | 0.0185 | 0.0148 | 1.17 |
| Cl a | 0.3272 | 0.7182 | 0.3634 | 0.0122 | 0.0143 | 0.0199 | 0.0155 | 1.22 |
| Cl a | 0.9590 | 0.5028 | 0.1277 | 0.0136 | 0.0142 | 0.0189 | 0.0156 | 1.23 |
| Cl a | 0.7016 | 0.8300 | 0.8641 | 0.0115 | 0.0123 | 0.0178 | 0.0139 | 1.10 |
| Cl a | 0.9996 | 0.2672 | 0.6245 | 0.0120 | 0.0150 | 0.0180 | 0.0150 | 1.18 |
| Cl a | 0.9972 | 0.4085 | 0.3730 | 0.0136 | 0.0153 | 0.0188 | 0.0159 | 1.26 |
| Cl a | 0.6350 | 0.1723 | 0.1376 | 0.0115 | 0.0139 | 0.0184 | 0.0146 | 1.16 |
| Cl a | 0.3611 | 0.5012 | 0.8620 | 0.0128 | 0.0138 | 0.0187 | 0.0151 | 1.19 |
| Cl a | 0.6850 | 0.9500 | 0.6364 | 0.0118 | 0.0128 | 0.0166 | 0.0137 | 1.08 |
| Cl a | 0.6624 | 0.0751 | 0.3680 | 0.0116 | 0.0149 | 0.0181 | 0.0148 | 1.17 |
| Cl a | 0.3130 | 0.8422 | 0.1366 | 0.0122 | 0.0138 | 0.0189 | 0.0150 | 1.18 |
| Cl a | 0.0222 | 0.1494 | 0.8643 | 0.0119 | 0.0126 | 0.0177 | 0.0141 | 1.11 |
| Mn a | 0.1380 | 0.7772 | 0.2497 | 0.0111 | 0.0121 | 0.0296 | 0.0176 | 1.39 |
| Mn a | 0.5261 | 0.2211 | 0.7462 | 0.0110 | 0.0116 | 0.0284 | 0.0170 | 1.34 |
| Cu a | 0.8020 | 0.1140 | 0.2516 | 0.0099 | 0.0132 | 0.0244 | 0.0158 | 1.25 |
| Cu a | 0.4626 | 0.4342 | 0.2444 | 0.0099 | 0.0133 | 0.0242 | 0.0158 | 1.25 |
| Zn a | 0.7971 | 0.7771 | 0.2530 | 0.0114 | 0.0147 | 0.0336 | 0.0199 | 1.57 |
| Ni a | 0.4738 | 0.1110 | 0.2495 | 0.0096 | 0.0112 | 0.0191 | 0.0133 | 1.05 |
| Zn a | 0.1353 | 0.4422 | 0.2468 | 0.0116 | 0.0145 | 0.0310 | 0.0190 | 1.50 |
| Zn a | 0.8609 | 0.5554 | 0.7497 | 0.0119 | 0.0132 | 0.0302 | 0.0184 | 1.45 |
| Ni a | 0.8579 | 0.8868 | 0.7496 | 0.0096 | 0.0102 | 0.0186 | 0.0128 | 1.01 |
| Mn a | 0.1837 | 0.2177 | 0.7430 | 0.0110 | 0.0119 | 0.0289 | 0.0173 | 1.37 |
| Cu a | 0.1931 | 0.5559 | 0.7492 | 0.0099 | 0.0127 | 0.0244 | 0.0157 | 1.24 |
| Ni a | 0.8583 | 0.2173 | 0.7466 | 0.0097 | 0.0106 | 0.0185 | 0.0129 | 1.02 |
| Zn a | 0.2006 | 0.8925 | 0.7575 | 0.0118 | 0.0133 | 0.0309 | 0.0187 | 1.47 |
| Ni a | 0.5289 | 0.8921 | 0.7519 | 0.0096 | 0.0103 | 0.0185 | 0.0128 | 1.01 |
| Mn a | 0.1357 | 0.1069 | 0.2450 | 0.0112 | 0.0123 | 0.0284 | 0.0173 | 1.37 |
| Zn a | 0.5279 | 0.5600 | 0.7479 | 0.0119 | 0.0128 | 0.0299 | 0.0182 | 1.44 |
| Zn a | 0.8075 | 0.4458 | 0.2528 | 0.0120 | 0.0138 | 0.0311 | 0.0190 | 1.50 |
| Cu a | 0.4742 | 0.7770 | 0.2495 | 0.0099 | 0.0136 | 0.0250 | 0.0162 | 1.28 |

| T (K) | Mean U of Cl | Mean U of Mn | Mean U of Cu | Mean U of Zn | Mean U of Ni |
| --- | --- | --- | --- | --- | --- |
| 0 | 0.0031 | 0.0028 | 0.0025 | 0.0028 | 0.0023 |
| 100 | 0.0059 | 0.0064 | 0.0058 | 0.0068 | 0.0049 |
| 200 | 0.0103 | 0.0117 | 0.0107 | 0.0127 | 0.0088 |
| 300 | 0.0150 | 0.0173 | 0.0159 | 0.0189 | 0.0130 |
| 400 | 0.0198 | 0.0229 | 0.0210 | 0.0250 | 0.0172 |
| 600 | 0.0295 | 0.0342 | 0.0314 | 0.0374 | 0.0256 |
| 900 | 0.0441 | 0.0513 | 0.0470 | 0.0560 | 0.0383 |

#### The strongest X-ray line, worked through

For 0 0 2, d = 5.8357 Å, so 2θ = 15.17° and sin θ/λ = 0.0857 per Å. Each element's sum is over its atoms in the calculated cell of 54, and holds their phases and thermal factors.

| Element | f (electrons) | Sum, real part | Imaginary part |
| --- | --- | --- | --- |
| Cl | 15.66 | −3.432 | 0.029 |
| Mn | 23.14 | −3.927 | 0.199 |
| Cu | 27.54 | −3.944 | 0.067 |
| Zn | 28.42 | −5.888 | −0.096 |
| Ni | 26.32 | −3.956 | 0.029 |

Adding f times each sum gives |F| = 524.7 electrons. The line's strength is |F|² times the number of equivalent reflections, 2, times the Lorentz and polarisation factor (1 + cos²2θ)/(sin²θ·cos θ) = 111.8. Neutrons have the same form without the factor 1 + cos²2θ.

#### Lines

From 2θ = 3.1° to 70°, 139 distinct reflections reach 1% of the strongest for X-rays or for neutrons. Reflections that overlap are listed apart.

| h k l | d (Å) | 2θ (°) | Equivalents | X-ray F (electrons) | X-ray strength (strongest = 100) | Neutron F (fm) | Neutron strength (strongest = 100) |
| --- | --- | --- | --- | --- | --- | --- | --- |
| 1 −1 0 | 9.1207 | 9.69 | 2 | 17.0 | 0.3 | 34.4 | 11.0 |
| 0 1 0 | 8.9477 | 9.88 | 2 | 9.3 | 0.1 | 14.1 | 1.8 |
| 1 0 −1 | 8.6243 | 10.25 | 2 | 18.1 | 0.3 | 33.0 | 9.0 |
| 0 1 −1 | 8.4921 | 10.41 | 2 | 20.3 | 0.3 | 33.1 | 8.8 |
| 1 0 0 | 8.4554 | 10.45 | 2 | 18.7 | 0.3 | 35.8 | 10.2 |
| 0 1 1 | 6.2262 | 14.21 | 2 | 16.1 | 0.1 | 30.6 | 4.1 |
| 1 0 −2 | 6.0210 | 14.70 | 2 | 17.3 | 0.1 | 33.4 | 4.5 |
| 1 0 1 | 5.8509 | 15.13 | 2 | 9.9 | 0.0 | 30.6 | 3.6 |
| 0 0 2 | 5.8357 | 15.17 | 2 | 524.7 | 100.0 | 122.8 | 57.7 |
| 0 1 −2 | 5.7807 | 15.32 | 2 | 22.4 | 0.2 | 17.9 | 1.2 |
| 1 1 −1 | 5.3895 | 16.43 | 2 | 21.1 | 0.1 | 24.6 | 2.0 |
| 1 −2 0 | 5.3425 | 16.58 | 2 | 14.5 | 0.1 | 22.0 | 1.5 |
| −1 1 2 | 5.1607 | 17.17 | 2 | 9.7 | 0.0 | 32.7 | 3.2 |
| 1 −1 2 | 4.7024 | 18.86 | 2 | 16.9 | 0.1 | 30.7 | 2.3 |
| 2 −2 0 | 4.5603 | 19.45 | 2 | 9.5 | 0.0 | 29.0 | 2.0 |
| 0 2 0 | 4.4739 | 19.83 | 2 | 13.8 | 0.0 | 27.3 | 1.7 |
| −2 2 1 | 4.4028 | 20.15 | 2 | 6.2 | 0.0 | 23.4 | 1.2 |
| 2 0 −2 | 4.3122 | 20.58 | 2 | 7.7 | 0.0 | 39.4 | 3.3 |
| 0 2 −2 | 4.2460 | 20.90 | 2 | 21.2 | 0.1 | 34.0 | 2.4 |
| 2 0 0 | 4.2277 | 21.00 | 2 | 26.1 | 0.1 | 50.3 | 5.1 |
| 1 0 −3 | 4.2106 | 21.08 | 2 | 16.2 | 0.0 | 29.0 | 1.7 |
| 1 0 2 | 4.1128 | 21.59 | 2 | 14.0 | 0.0 | 33.5 | 2.2 |
| 0 1 −3 | 4.0601 | 21.87 | 2 | 18.5 | 0.1 | 31.0 | 1.8 |
| −2 2 2 | 3.7858 | 23.48 | 2 | 14.9 | 0.0 | 29.4 | 1.4 |
| 1 2 −1 | 3.5270 | 25.23 | 2 | 21.6 | 0.1 | 31.0 | 1.4 |
| 1 −3 0 | 3.4704 | 25.65 | 2 | 32.9 | 0.1 | 46.7 | 3.0 |
| 2 −3 1 | 3.3935 | 26.24 | 2 | 10.1 | 0.0 | 30.2 | 1.2 |
| −2 3 1 | 3.3133 | 26.89 | 2 | 22.0 | 0.1 | 48.7 | 3.0 |
| 1 −3 2 | 3.2902 | 27.08 | 2 | 5.2 | 0.0 | 36.0 | 1.6 |
| 1 2 0 | 3.2816 | 27.15 | 2 | 45.3 | 0.2 | 35.9 | 1.6 |
| 2 1 0 | 3.2050 | 27.81 | 2 | 20.0 | 0.0 | 38.8 | 1.8 |
| −1 3 1 | 3.1562 | 28.25 | 2 | 41.1 | 0.2 | 31.1 | 1.1 |
| 0 3 −1 | 3.1333 | 28.46 | 2 | 278.8 | 7.6 | 17.2 | 0.3 |
| 0 3 −2 | 3.0716 | 29.05 | 2 | 30.9 | 0.1 | 87.2 | 8.3 |
| 3 0 −2 | 3.0436 | 29.32 | 2 | 241.4 | 5.4 | 13.5 | 0.2 |
| 3 −3 0 | 3.0402 | 29.35 | 2 | 241.5 | 5.4 | 11.3 | 0.1 |
| 3 0 −1 | 3.0210 | 29.55 | 2 | 14.1 | 0.0 | 100.1 | 10.5 |
| −3 3 1 | 3.0182 | 29.57 | 2 | 11.5 | 0.0 | 100.4 | 10.6 |
| 0 3 0 | 2.9826 | 29.93 | 2 | 306.7 | 8.3 | 121.3 | 15.1 |
| 2 0 2 | 2.9255 | 30.53 | 2 | 6.4 | 0.0 | 31.9 | 1.0 |
| 0 0 4 | 2.9179 | 30.61 | 2 | 37.2 | 0.1 | 236.2 | 54.8 |
| 1 2 1 | 2.8866 | 30.95 | 2 | 31.0 | 0.1 | 34.8 | 1.2 |
| 3 0 −3 | 2.8748 | 31.08 | 2 | 304.2 | 7.5 | 117.7 | 13.2 |
| 3 −3 1 | 2.8714 | 31.12 | 2 | 296.1 | 7.1 | 112.6 | 12.1 |
| 0 3 −3 | 2.8307 | 31.58 | 2 | 25.0 | 0.0 | 208.4 | 40.3 |
| 3 0 0 | 2.8185 | 31.72 | 2 | 18.2 | 0.0 | 199.8 | 36.7 |
| −3 3 2 | 2.8167 | 31.74 | 2 | 18.5 | 0.0 | 200.6 | 36.9 |
| 2 1 1 | 2.8125 | 31.79 | 2 | 25.4 | 0.1 | 34.4 | 1.1 |
| −1 3 2 | 2.7481 | 32.56 | 2 | 41.0 | 0.1 | 50.5 | 2.2 |
| 0 3 1 | 2.6954 | 33.21 | 2 | 691.2 | 33.7 | 344.2 | 100.0 |
| 3 0 −4 | 2.5929 | 34.56 | 2 | 664.7 | 28.6 | 333.1 | 87.0 |
| 3 −3 2 | 2.5901 | 34.60 | 2 | 667.9 | 28.8 | 335.4 | 88.0 |
| −2 3 3 | 2.5476 | 35.20 | 2 | 10.1 | 0.0 | 36.8 | 1.0 |
| 3 0 1 | 2.5248 | 35.53 | 2 | 77.3 | 0.4 | 52.2 | 2.0 |
| −3 3 3 | 2.5239 | 35.54 | 2 | 75.2 | 0.3 | 51.1 | 1.9 |
| 0 3 −4 | 2.5134 | 35.69 | 2 | 60.4 | 0.2 | 62.1 | 2.9 |
| 0 3 2 | 2.3731 | 37.88 | 2 | 350.4 | 6.5 | 181.7 | 21.9 |
| 3 0 −5 | 2.2872 | 39.36 | 2 | 374.0 | 6.8 | 199.4 | 24.6 |
| 3 −3 3 | 2.2850 | 39.40 | 2 | 365.7 | 6.5 | 194.0 | 23.2 |
| 4 0 −3 | 2.2630 | 39.80 | 2 | 30.0 | 0.0 | 47.6 | 1.4 |
| 3 0 2 | 2.2220 | 40.57 | 2 | 342.8 | 5.3 | 102.0 | 6.1 |
| −3 3 4 | 2.2216 | 40.58 | 2 | 346.2 | 5.4 | 104.1 | 6.3 |
| 1 3 1 | 2.2201 | 40.60 | 2 | 16.9 | 0.0 | 44.6 | 1.2 |
| 0 3 −5 | 2.2008 | 40.98 | 2 | 323.0 | 4.6 | 82.9 | 4.0 |
| 4 −3 2 | 2.1350 | 42.30 | 2 | 31.6 | 0.0 | 54.1 | 1.6 |
| 0 3 3 | 2.0754 | 43.57 | 2 | 419.9 | 6.8 | 181.6 | 17.0 |
| 4 −4 2 | 2.0539 | 44.05 | 2 | 37.5 | 0.1 | 45.7 | 1.1 |
| 3 0 −6 | 2.0070 | 45.14 | 2 | 435.0 | 6.8 | 201.3 | 19.7 |
| 3 −3 4 | 2.0053 | 45.18 | 2 | 438.9 | 6.9 | 204.5 | 20.3 |
| 4 0 −5 | 2.0014 | 45.27 | 2 | 52.4 | 0.1 | 64.9 | 2.0 |
| 2 −3 5 | 1.9822 | 45.74 | 2 | 32.5 | 0.0 | 51.5 | 1.3 |
| 3 0 3 | 1.9503 | 46.53 | 2 | 298.2 | 3.0 | 162.3 | 12.1 |
| −3 3 5 | 1.9502 | 46.53 | 2 | 293.0 | 2.9 | 158.7 | 11.6 |
| 0 0 6 | 1.9452 | 46.66 | 2 | 222.6 | 1.6 | 8.6 | 0.0 |
| 0 3 −6 | 1.9269 | 47.13 | 2 | 274.0 | 2.4 | 146.3 | 9.7 |
| 5 −3 1 | 1.9100 | 47.57 | 2 | 26.6 | 0.0 | 48.9 | 1.1 |
| −4 1 6 | 1.8591 | 48.95 | 2 | 37.1 | 0.0 | 50.6 | 1.1 |
| 5 0 −4 | 1.7976 | 50.75 | 2 | 23.4 | 0.0 | 59.9 | 1.4 |
| 3 3 −3 | 1.7965 | 50.78 | 2 | 642.4 | 11.3 | 385.3 | 59.1 |
| 3 −6 1 | 1.7945 | 50.84 | 2 | 641.8 | 11.2 | 385.5 | 59.0 |
| 4 2 −3 | 1.7539 | 52.11 | 2 | 47.9 | 0.1 | 57.8 | 1.3 |
| −6 3 2 | 1.7507 | 52.21 | 2 | 638.9 | 10.5 | 390.0 | 57.8 |
| 4 −6 0 | 1.7501 | 52.23 | 2 | 52.2 | 0.1 | 54.3 | 1.1 |
| 3 3 −1 | 1.7298 | 52.89 | 2 | 320.1 | 2.6 | 87.3 | 2.8 |
| −3 6 1 | 1.7283 | 52.94 | 2 | 318.3 | 2.5 | 86.0 | 2.7 |
| −3 3 6 | 1.7202 | 53.20 | 2 | 520.0 | 6.7 | 326.6 | 39.3 |
| 3 0 4 | 1.7202 | 53.20 | 2 | 515.0 | 6.5 | 322.6 | 38.4 |
| 5 −2 2 | 1.7165 | 53.33 | 2 | 20.4 | 0.0 | 55.5 | 1.1 |
| 3 3 −5 | 1.7045 | 53.73 | 2 | 370.9 | 3.3 | 137.6 | 6.9 |
| 3 −6 3 | 1.7026 | 53.80 | 2 | 371.2 | 3.3 | 138.7 | 7.0 |
| −4 3 6 | 1.7021 | 53.82 | 2 | 45.8 | 0.1 | 59.8 | 1.3 |
| 0 3 −7 | 1.6979 | 53.96 | 2 | 528.3 | 6.7 | 334.1 | 40.2 |
| 4 −6 2 | 1.6967 | 54.00 | 2 | 63.2 | 0.1 | 68.5 | 1.7 |
| −6 3 4 | 1.6770 | 54.69 | 2 | 340.8 | 2.7 | 111.2 | 4.4 |
| 4 2 −5 | 1.6769 | 54.69 | 2 | 50.5 | 0.1 | 64.4 | 1.5 |
| 6 −3 0 | 1.6766 | 54.70 | 2 | 343.5 | 2.7 | 114.2 | 4.6 |
| 5 1 −3 | 1.6566 | 55.42 | 2 | 29.5 | 0.0 | 58.8 | 1.2 |
| 0 3 5 | 1.6108 | 57.14 | 2 | 25.8 | 0.0 | 152.4 | 7.6 |
| 4 −1 4 | 1.5847 | 58.17 | 2 | 57.9 | 0.1 | 58.5 | 1.1 |
| 3 0 −8 | 1.5684 | 58.83 | 2 | 35.3 | 0.0 | 142.6 | 6.4 |
| 3 −3 6 | 1.5675 | 58.87 | 2 | 36.8 | 0.0 | 141.4 | 6.3 |
| 0 6 −2 | 1.5666 | 58.90 | 2 | 25.4 | 0.0 | 96.5 | 2.9 |
| 3 3 1 | 1.5480 | 59.68 | 2 | 11.9 | 0.0 | 203.0 | 12.7 |
| −3 6 3 | 1.5471 | 59.72 | 2 | 9.9 | 0.0 | 204.5 | 12.9 |
| 0 6 −1 | 1.5408 | 59.99 | 2 | 26.5 | 0.0 | 162.3 | 8.0 |
| 0 6 −4 | 1.5358 | 60.21 | 2 | 206.5 | 0.8 | 102.9 | 3.2 |
| −3 3 7 | 1.5293 | 60.49 | 2 | 232.4 | 1.0 | 143.7 | 6.2 |
| 3 0 5 | 1.5292 | 60.50 | 2 | 238.5 | 1.0 | 149.3 | 6.7 |
| 6 0 −4 | 1.5218 | 60.82 | 2 | 36.7 | 0.0 | 76.1 | 1.7 |
| 6 −6 0 | 1.5201 | 60.89 | 2 | 36.9 | 0.0 | 76.0 | 1.7 |
| 3 3 −7 | 1.5122 | 61.25 | 2 | 17.9 | 0.0 | 200.1 | 11.9 |
| 3 −6 5 | 1.5107 | 61.31 | 2 | 17.7 | 0.0 | 199.8 | 11.8 |
| 6 0 −2 | 1.5105 | 61.32 | 2 | 201.6 | 0.7 | 105.3 | 3.3 |
| 0 3 −8 | 1.5091 | 61.38 | 2 | 236.7 | 1.0 | 151.7 | 6.8 |
| −6 6 2 | 1.5091 | 61.39 | 2 | 210.8 | 0.8 | 112.5 | 3.7 |
| −6 3 6 | 1.5015 | 61.73 | 2 | 10.8 | 0.0 | 206.0 | 12.4 |
| 6 −3 2 | 1.5009 | 61.76 | 2 | 12.4 | 0.0 | 204.3 | 12.2 |
| −7 4 2 | 1.4955 | 62.01 | 2 | 53.3 | 0.0 | 65.3 | 1.2 |
| −7 3 2 | 1.4924 | 62.15 | 2 | 42.2 | 0.0 | 59.2 | 1.0 |
| 6 0 −5 | 1.4898 | 62.27 | 2 | 15.3 | 0.0 | 180.9 | 9.4 |
| 6 −6 1 | 1.4880 | 62.35 | 2 | 13.1 | 0.0 | 180.7 | 9.4 |
| 0 6 −5 | 1.4837 | 62.55 | 2 | 441.7 | 3.3 | 284.1 | 23.1 |
| 6 0 −1 | 1.4687 | 63.27 | 2 | 468.0 | 3.7 | 310.2 | 27.1 |
| −6 6 3 | 1.4676 | 63.32 | 2 | 462.1 | 3.6 | 305.7 | 26.3 |
| 0 0 8 | 1.4589 | 63.74 | 2 | 490.0 | 3.9 | 336.5 | 31.6 |
| 0 3 6 | 1.4373 | 64.81 | 2 | 6.8 | 0.0 | 96.9 | 2.6 |
| 0 6 1 | 1.4245 | 65.47 | 2 | 262.7 | 1.1 | 109.2 | 3.2 |
| 0 6 −6 | 1.4153 | 65.95 | 2 | 274.3 | 1.1 | 186.3 | 9.2 |
| 6 0 0 | 1.4092 | 66.27 | 2 | 236.5 | 0.8 | 158.0 | 6.6 |
| −6 6 4 | 1.4084 | 66.32 | 2 | 249.1 | 0.9 | 169.0 | 7.5 |
| 3 0 −9 | 1.4035 | 66.57 | 2 | 6.1 | 0.0 | 107.6 | 3.0 |
| 3 −3 7 | 1.4028 | 66.61 | 2 | 6.2 | 0.0 | 106.3 | 3.0 |
| −7 6 2 | 1.3888 | 67.37 | 2 | 45.3 | 0.0 | 62.8 | 1.0 |
| −3 3 8 | 1.3711 | 68.36 | 2 | 219.5 | 0.7 | 82.5 | 1.7 |
| 3 0 6 | 1.3709 | 68.37 | 2 | 217.8 | 0.7 | 82.2 | 1.7 |
| 6 0 −7 | 1.3708 | 68.38 | 2 | 238.1 | 0.8 | 79.4 | 1.6 |
| 6 −6 3 | 1.3693 | 68.47 | 2 | 231.1 | 0.8 | 73.9 | 1.4 |
| 0 3 −9 | 1.3534 | 69.39 | 2 | 241.2 | 0.8 | 103.4 | 2.7 |
| 0 6 2 | 1.3477 | 69.72 | 2 | 228.6 | 0.7 | 153.1 | 5.8 |

### Ordering F3-1073

DFT's static cell, in P1, has a = 10.437, b = 10.720 and c = 12.634 Å, with α = 66.7°, β = 74.2° and γ = 60.9°. The thermal strain comes from the learned potential's phonons in twelve strained cells. To first order it is the elastic compliance times Σ E·γ/V, where E is a mode's energy with its zero-point part, γ its Grüneisen tensor and V the volume. At 300 K that gives 0.42%, 0.69% and 0.86% along a, b and c. The cell then has a = 10.481, b = 10.794 and c = 12.744 Å, with α = 66.9°, β = 74.3° and γ = 61.1°, which is 2.3% larger in volume. The fractional coordinates are left as DFT's.

#### Thermal motion

An atom of mass m has U = Σ E·e·e*/(m·ω²), averaged over the mesh's wave vectors and summed over the branches, where E is a mode's energy with its zero-point part and e the atom's part of its eigenvector. These come from the learned potential's harmonic phonons, on a mesh of 8×8×6. A finite mesh misses a little of the longest waves' motion. At 300 K the distinct sites have the following, in Å², with B = 8π²U for the mean.

| Element and Wyckoff letter | x | y | z | Least U | Middle | Greatest | Mean U | B |
| --- | --- | --- | --- | --- | --- | --- | --- | --- |
| Cl a | 0.9255 | 0.3799 | 0.6357 | 0.0120 | 0.0144 | 0.0196 | 0.0153 | 1.21 |
| Cl a | 0.0757 | 0.2737 | 0.3673 | 0.0126 | 0.0136 | 0.0187 | 0.0150 | 1.18 |
| Cl a | 0.2164 | 0.4831 | 0.1302 | 0.0131 | 0.0141 | 0.0182 | 0.0151 | 1.19 |
| Cl a | 0.7930 | 0.1519 | 0.8706 | 0.0124 | 0.0155 | 0.0196 | 0.0158 | 1.25 |
| Cl a | 0.9353 | 0.7075 | 0.6301 | 0.0132 | 0.0145 | 0.0186 | 0.0155 | 1.22 |
| Cl a | 0.0742 | 0.5997 | 0.3786 | 0.0143 | 0.0150 | 0.0192 | 0.0162 | 1.28 |
| Cl a | 0.2011 | 0.8364 | 0.1346 | 0.0119 | 0.0142 | 0.0185 | 0.0149 | 1.17 |
| Cl a | 0.7882 | 0.4994 | 0.8611 | 0.0121 | 0.0149 | 0.0187 | 0.0152 | 1.20 |
| Cl a | 0.9219 | 0.0510 | 0.6369 | 0.0131 | 0.0141 | 0.0189 | 0.0154 | 1.21 |
| Cl a | 0.0721 | 0.9430 | 0.3620 | 0.0122 | 0.0139 | 0.0185 | 0.0149 | 1.17 |
| Cl a | 0.2086 | 0.1604 | 0.1353 | 0.0115 | 0.0132 | 0.0175 | 0.0141 | 1.11 |
| Cl a | 0.7922 | 0.8142 | 0.8766 | 0.0132 | 0.0146 | 0.0187 | 0.0155 | 1.22 |
| Cl a | 0.6061 | 0.4028 | 0.6254 | 0.0125 | 0.0151 | 0.0196 | 0.0157 | 1.24 |
| Cl a | 0.7410 | 0.2707 | 0.3732 | 0.0136 | 0.0158 | 0.0189 | 0.0161 | 1.27 |
| Cl a | 0.8655 | 0.4994 | 0.1345 | 0.0122 | 0.0148 | 0.0191 | 0.0154 | 1.21 |
| Cl a | 0.4687 | 0.1677 | 0.8628 | 0.0120 | 0.0137 | 0.0180 | 0.0146 | 1.15 |
| Cl a | 0.5873 | 0.7458 | 0.6249 | 0.0121 | 0.0145 | 0.0184 | 0.0150 | 1.19 |
| Cl a | 0.7251 | 0.6232 | 0.3635 | 0.0120 | 0.0151 | 0.0191 | 0.0154 | 1.22 |
| Cl a | 0.8825 | 0.8317 | 0.1325 | 0.0126 | 0.0145 | 0.0186 | 0.0152 | 1.20 |
| Cl a | 0.4688 | 0.5196 | 0.8587 | 0.0125 | 0.0140 | 0.0187 | 0.0150 | 1.19 |
| Cl a | 0.5996 | 0.0581 | 0.6372 | 0.0118 | 0.0144 | 0.0181 | 0.0148 | 1.17 |
| Cl a | 0.7486 | 0.9438 | 0.3605 | 0.0126 | 0.0144 | 0.0190 | 0.0153 | 1.21 |
| Cl a | 0.8700 | 0.1787 | 0.1242 | 0.0132 | 0.0143 | 0.0188 | 0.0154 | 1.22 |
| Cl a | 0.4520 | 0.8501 | 0.8633 | 0.0112 | 0.0134 | 0.0175 | 0.0140 | 1.11 |
| Cl a | 0.2688 | 0.3727 | 0.6304 | 0.0130 | 0.0136 | 0.0180 | 0.0148 | 1.17 |
| Cl a | 0.4091 | 0.2728 | 0.3670 | 0.0122 | 0.0139 | 0.0185 | 0.0149 | 1.17 |
| Cl a | 0.5469 | 0.5037 | 0.1346 | 0.0123 | 0.0144 | 0.0199 | 0.0155 | 1.23 |
| Cl a | 0.1308 | 0.1715 | 0.8668 | 0.0124 | 0.0132 | 0.0185 | 0.0147 | 1.16 |
| Cl a | 0.2669 | 0.7265 | 0.6294 | 0.0123 | 0.0141 | 0.0185 | 0.0150 | 1.18 |
| Cl a | 0.4085 | 0.6309 | 0.3621 | 0.0119 | 0.0138 | 0.0186 | 0.0148 | 1.17 |
| Cl a | 0.5303 | 0.8505 | 0.1254 | 0.0130 | 0.0140 | 0.0180 | 0.0150 | 1.18 |
| Cl a | 0.1300 | 0.4938 | 0.8710 | 0.0134 | 0.0142 | 0.0192 | 0.0156 | 1.23 |
| Cl a | 0.2623 | 0.0518 | 0.6365 | 0.0119 | 0.0133 | 0.0174 | 0.0142 | 1.12 |
| Cl a | 0.3977 | 0.9590 | 0.3623 | 0.0117 | 0.0133 | 0.0172 | 0.0141 | 1.11 |
| Cl a | 0.5386 | 0.1696 | 0.1314 | 0.0121 | 0.0135 | 0.0186 | 0.0147 | 1.16 |
| Cl a | 0.1363 | 0.8345 | 0.8699 | 0.0120 | 0.0141 | 0.0186 | 0.0149 | 1.18 |
| Zn a | 0.6460 | 0.2216 | 0.2498 | 0.0114 | 0.0145 | 0.0328 | 0.0195 | 1.54 |
| Zn a | 0.6941 | 0.7793 | 0.7477 | 0.0114 | 0.0149 | 0.0323 | 0.0195 | 1.54 |
| Ni a | 0.3055 | 0.8963 | 0.2459 | 0.0096 | 0.0108 | 0.0187 | 0.0130 | 1.03 |
| Mn a | 0.9741 | 0.5521 | 0.2530 | 0.0110 | 0.0126 | 0.0293 | 0.0176 | 1.39 |
| Zn a | 0.9684 | 0.2187 | 0.2516 | 0.0113 | 0.0144 | 0.0311 | 0.0189 | 1.49 |
| Zn a | 0.6343 | 0.8993 | 0.2410 | 0.0118 | 0.0140 | 0.0311 | 0.0190 | 1.50 |
| Mn a | 0.3067 | 0.5530 | 0.2543 | 0.0110 | 0.0126 | 0.0294 | 0.0176 | 1.39 |
| Cu a | 0.6951 | 0.4536 | 0.7423 | 0.0100 | 0.0134 | 0.0250 | 0.0161 | 1.27 |
| Zn a | 0.0266 | 0.1062 | 0.7577 | 0.0116 | 0.0140 | 0.0313 | 0.0190 | 1.50 |
| Mn a | 0.0277 | 0.7723 | 0.7558 | 0.0108 | 0.0123 | 0.0281 | 0.0171 | 1.35 |
| Mn a | 0.3687 | 0.4470 | 0.7435 | 0.0109 | 0.0126 | 0.0287 | 0.0174 | 1.37 |
| Ni a | 0.3632 | 0.7866 | 0.7459 | 0.0095 | 0.0109 | 0.0186 | 0.0130 | 1.03 |
| Cu a | 0.6975 | 0.1062 | 0.7533 | 0.0099 | 0.0133 | 0.0241 | 0.0158 | 1.25 |
| Ni a | 0.3632 | 0.1113 | 0.7495 | 0.0096 | 0.0107 | 0.0185 | 0.0130 | 1.02 |
| Cu a | 0.9743 | 0.8920 | 0.2462 | 0.0098 | 0.0129 | 0.0238 | 0.0155 | 1.22 |
| Zn a | 0.0306 | 0.4405 | 0.7487 | 0.0118 | 0.0136 | 0.0312 | 0.0189 | 1.49 |
| Cu a | 0.6371 | 0.5625 | 0.2484 | 0.0100 | 0.0129 | 0.0250 | 0.0160 | 1.26 |
| Ni a | 0.3073 | 0.2202 | 0.2494 | 0.0094 | 0.0107 | 0.0185 | 0.0129 | 1.02 |

| T (K) | Mean U of Cl | Mean U of Zn | Mean U of Ni | Mean U of Mn | Mean U of Cu |
| --- | --- | --- | --- | --- | --- |
| 0 | 0.0031 | 0.0028 | 0.0022 | 0.0028 | 0.0025 |
| 100 | 0.0059 | 0.0069 | 0.0049 | 0.0064 | 0.0058 |
| 200 | 0.0104 | 0.0129 | 0.0088 | 0.0118 | 0.0107 |
| 300 | 0.0151 | 0.0191 | 0.0130 | 0.0174 | 0.0158 |
| 400 | 0.0199 | 0.0254 | 0.0172 | 0.0231 | 0.0210 |
| 600 | 0.0296 | 0.0380 | 0.0256 | 0.0345 | 0.0314 |
| 900 | 0.0443 | 0.0569 | 0.0383 | 0.0516 | 0.0470 |

#### The strongest X-ray line, worked through

For 0 0 2, d = 5.8331 Å, so 2θ = 15.18° and sin θ/λ = 0.0857 per Å. Each element's sum is over its atoms in the calculated cell of 54, and holds their phases and thermal factors.

| Element | f (electrons) | Sum, real part | Imaginary part |
| --- | --- | --- | --- |
| Cl | 15.66 | −3.371 | 0.058 |
| Zn | 28.42 | −5.882 | 0.043 |
| Ni | 26.31 | −3.955 | 0.116 |
| Mn | 23.14 | −3.926 | −0.082 |
| Cu | 27.54 | −3.940 | 0.122 |

Adding f times each sum gives |F| = 523.4 electrons. The line's strength is |F|² times the number of equivalent reflections, 2, times the Lorentz and polarisation factor (1 + cos²2θ)/(sin²θ·cos θ) = 111.7. Neutrons have the same form without the factor 1 + cos²2θ.

#### Lines

From 2θ = 3.1° to 70°, 135 distinct reflections reach 1% of the strongest for X-rays or for neutrons. Reflections that overlap are listed apart.

| h k l | d (Å) | 2θ (°) | Equivalents | X-ray F (electrons) | X-ray strength (strongest = 100) | Neutron F (fm) | Neutron strength (strongest = 100) |
| --- | --- | --- | --- | --- | --- | --- | --- |
| 1 0 0 | 9.1252 | 9.68 | 2 | 15.5 | 0.2 | 22.4 | 4.6 |
| 0 1 0 | 8.9839 | 9.84 | 2 | 24.3 | 0.5 | 41.3 | 15.4 |
| 1 1 1 | 8.5937 | 10.29 | 2 | 10.9 | 0.1 | 13.5 | 1.5 |
| 0 1 1 | 8.5009 | 10.40 | 2 | 8.6 | 0.1 | 11.8 | 1.1 |
| 1 1 0 | 8.4534 | 10.46 | 2 | 23.2 | 0.4 | 41.0 | 13.4 |
| 1 1 2 | 5.9995 | 14.75 | 2 | 20.3 | 0.2 | 37.6 | 5.7 |
| 0 0 2 | 5.8331 | 15.18 | 2 | 523.4 | 100.0 | 122.2 | 57.0 |
| 0 1 2 | 5.7754 | 15.33 | 2 | 22.0 | 0.2 | 39.7 | 5.9 |
| 2 1 1 | 5.1804 | 17.10 | 2 | 20.9 | 0.1 | 25.4 | 2.0 |
| 1 0 2 | 5.1573 | 17.18 | 2 | 10.8 | 0.0 | 22.8 | 1.6 |
| −1 1 1 | 5.1196 | 17.31 | 2 | 9.3 | 0.0 | 31.9 | 3.0 |
| 2 1 0 | 5.0241 | 17.64 | 2 | 15.0 | 0.1 | 30.9 | 2.7 |
| 1 2 0 | 4.9532 | 17.89 | 2 | 13.7 | 0.0 | 35.5 | 3.5 |
| 1 2 2 | 4.8366 | 18.33 | 2 | 7.1 | 0.0 | 31.5 | 2.6 |
| 0 2 1 | 4.7084 | 18.83 | 2 | 16.8 | 0.1 | 36.9 | 3.4 |
| 1 0 −2 | 4.7035 | 18.85 | 2 | 21.7 | 0.1 | 21.1 | 1.1 |
| 1 −1 1 | 4.6549 | 19.05 | 2 | 10.1 | 0.0 | 31.9 | 2.5 |
| 2 2 1 | 4.5776 | 19.38 | 2 | 13.5 | 0.0 | 28.1 | 1.9 |
| 2 0 0 | 4.5626 | 19.44 | 2 | 12.1 | 0.0 | 22.9 | 1.2 |
| 2 1 2 | 4.4900 | 19.76 | 2 | 7.7 | 0.0 | 26.2 | 1.6 |
| 0 1 −2 | 4.3202 | 20.54 | 2 | 20.6 | 0.1 | 38.4 | 3.1 |
| 2 2 2 | 4.2968 | 20.65 | 2 | 6.5 | 0.0 | 26.4 | 1.5 |
| 2 2 0 | 4.2267 | 21.00 | 2 | 18.3 | 0.1 | 33.7 | 2.3 |
| 1 1 −2 | 4.1174 | 21.57 | 2 | 18.5 | 0.1 | 39.0 | 2.9 |
| 0 2 −1 | 3.8150 | 23.30 | 2 | 7.6 | 0.0 | 27.3 | 1.2 |
| −1 2 1 | 3.5393 | 25.14 | 2 | 14.3 | 0.0 | 34.0 | 1.6 |
| 0 2 3 | 3.5292 | 25.21 | 2 | 14.3 | 0.0 | 37.6 | 2.0 |
| 2 −1 0 | 3.5085 | 25.37 | 2 | 12.8 | 0.0 | 33.8 | 1.6 |
| 3 1 2 | 3.2369 | 27.53 | 2 | 8.7 | 0.0 | 30.9 | 1.1 |
| 2 3 0 | 3.2089 | 27.78 | 2 | 37.4 | 0.1 | 38.5 | 1.8 |
| 1 2 −2 | 3.2017 | 27.84 | 2 | 24.7 | 0.1 | 42.8 | 2.2 |
| 1 −2 1 | 3.1682 | 28.14 | 2 | 34.7 | 0.1 | 32.8 | 1.2 |
| 1 1 4 | 3.1567 | 28.25 | 2 | 16.5 | 0.0 | 33.4 | 1.3 |
| 0 3 1 | 3.1441 | 28.36 | 2 | 277.6 | 7.7 | 14.6 | 0.2 |
| 0 3 2 | 3.0787 | 28.98 | 2 | 23.8 | 0.1 | 87.4 | 8.3 |
| −2 1 2 | 3.0652 | 29.11 | 2 | 24.7 | 0.1 | 33.1 | 1.2 |
| 3 0 0 | 3.0417 | 29.34 | 2 | 240.8 | 5.4 | 8.8 | 0.1 |
| 3 3 2 | 3.0354 | 29.40 | 2 | 241.8 | 5.4 | 10.0 | 0.1 |
| 3 0 1 | 3.0188 | 29.57 | 2 | 13.0 | 0.0 | 100.7 | 10.6 |
| 3 3 1 | 3.0166 | 29.59 | 2 | 11.5 | 0.0 | 99.2 | 10.3 |
| 0 3 0 | 2.9946 | 29.81 | 2 | 306.2 | 8.4 | 121.1 | 15.1 |
| 1 −1 3 | 2.9758 | 30.00 | 2 | 17.2 | 0.0 | 35.0 | 1.2 |
| 2 −1 2 | 2.9511 | 30.26 | 2 | 18.7 | 0.0 | 35.8 | 1.3 |
| 0 0 4 | 2.9166 | 30.63 | 2 | 37.4 | 0.1 | 235.8 | 54.5 |
| −1 2 3 | 2.9012 | 30.80 | 2 | 17.2 | 0.0 | 35.8 | 1.2 |
| 1 3 −1 | 2.8958 | 30.85 | 2 | 77.3 | 0.5 | 43.5 | 1.8 |
| 3 0 −1 | 2.8732 | 31.10 | 2 | 302.7 | 7.5 | 115.6 | 12.7 |
| 3 3 3 | 2.8646 | 31.20 | 2 | 293.5 | 7.0 | 111.7 | 11.8 |
| 0 3 3 | 2.8336 | 31.55 | 2 | 25.3 | 0.1 | 207.9 | 40.1 |
| 3 3 0 | 2.8178 | 31.73 | 2 | 16.6 | 0.0 | 199.4 | 36.5 |
| 3 0 2 | 2.8164 | 31.75 | 2 | 22.0 | 0.0 | 201.9 | 37.4 |
| 0 3 −1 | 2.7061 | 33.08 | 2 | 689.6 | 34.0 | 343.3 | 100.0 |
| 3 1 −2 | 2.6551 | 33.73 | 2 | 28.1 | 0.1 | 36.0 | 1.1 |
| 3 0 −2 | 2.5917 | 34.58 | 2 | 667.9 | 29.0 | 336.1 | 88.3 |
| 3 3 4 | 2.5829 | 34.70 | 2 | 671.2 | 29.0 | 336.8 | 88.1 |
| 3 3 −1 | 2.5262 | 35.51 | 2 | 74.1 | 0.3 | 49.7 | 1.8 |
| 3 0 3 | 2.5229 | 35.55 | 2 | 75.3 | 0.3 | 52.0 | 2.0 |
| 0 3 4 | 2.5136 | 35.69 | 2 | 59.8 | 0.2 | 60.0 | 2.7 |
| 0 3 −2 | 2.3816 | 37.74 | 2 | 345.6 | 6.4 | 178.1 | 21.1 |
| 3 4 4 | 2.3452 | 38.35 | 2 | 24.1 | 0.0 | 39.7 | 1.0 |
| 0 4 1 | 2.3441 | 38.37 | 2 | 37.6 | 0.1 | 43.7 | 1.2 |
| 3 0 −3 | 2.2862 | 39.38 | 2 | 368.5 | 6.6 | 195.6 | 23.6 |
| 3 3 5 | 2.2785 | 39.52 | 2 | 361.5 | 6.3 | 192.7 | 22.8 |
| 1 4 −1 | 2.2279 | 40.46 | 2 | 46.5 | 0.1 | 49.4 | 1.4 |
| 3 3 −2 | 2.2242 | 40.53 | 2 | 344.7 | 5.4 | 104.3 | 6.4 |
| 3 0 4 | 2.2204 | 40.60 | 2 | 340.7 | 5.3 | 102.1 | 6.1 |
| 0 3 5 | 2.1995 | 41.00 | 2 | 322.1 | 4.6 | 81.9 | 3.8 |
| 4 4 4 | 2.1484 | 42.02 | 2 | 41.2 | 0.1 | 51.0 | 1.4 |
| 0 4 −1 | 2.0888 | 43.28 | 2 | 61.1 | 0.1 | 61.4 | 2.0 |
| 0 3 −3 | 2.0818 | 43.43 | 2 | 417.1 | 6.8 | 180.2 | 16.8 |
| 3 0 −4 | 2.0062 | 45.16 | 2 | 435.1 | 6.8 | 201.9 | 19.7 |
| 3 3 6 | 1.9998 | 45.31 | 2 | 441.4 | 6.9 | 205.2 | 20.3 |
| 3 3 −3 | 1.9526 | 46.47 | 2 | 293.6 | 2.9 | 160.0 | 11.8 |
| 3 0 5 | 1.9490 | 46.56 | 2 | 301.9 | 3.1 | 164.3 | 12.4 |
| 0 0 6 | 1.9444 | 46.68 | 2 | 222.6 | 1.7 | 7.1 | 0.0 |
| −3 1 4 | 1.9300 | 47.05 | 2 | 39.9 | 0.1 | 47.3 | 1.0 |
| 0 3 6 | 1.9251 | 47.17 | 2 | 280.3 | 2.6 | 149.4 | 10.0 |
| 2 5 −1 | 1.8431 | 49.41 | 2 | 29.6 | 0.0 | 51.5 | 1.1 |
| 5 4 5 | 1.8003 | 50.66 | 2 | 40.0 | 0.0 | 51.9 | 1.1 |
| −3 3 1 | 1.8001 | 50.67 | 2 | 645.3 | 11.5 | 388.8 | 60.2 |
| 3 6 3 | 1.7971 | 50.76 | 2 | 638.3 | 11.2 | 382.1 | 58.0 |
| −2 4 1 | 1.7759 | 51.41 | 2 | 56.9 | 0.1 | 61.2 | 1.5 |
| 5 1 −2 | 1.7656 | 51.73 | 2 | 37.7 | 0.0 | 51.3 | 1.0 |
| 4 6 3 | 1.7525 | 52.15 | 2 | 70.4 | 0.1 | 52.0 | 1.0 |
| 6 3 2 | 1.7468 | 52.33 | 2 | 641.6 | 10.6 | 393.3 | 58.4 |
| 3 −3 1 | 1.7340 | 52.75 | 2 | 316.5 | 2.5 | 85.7 | 2.7 |
| 3 6 1 | 1.7327 | 52.79 | 2 | 314.1 | 2.5 | 83.6 | 2.6 |
| 3 3 −4 | 1.7223 | 53.13 | 2 | 510.1 | 6.5 | 319.5 | 37.6 |
| 3 0 6 | 1.7191 | 53.24 | 2 | 512.4 | 6.5 | 322.8 | 38.3 |
| −3 3 3 | 1.7065 | 53.67 | 2 | 370.6 | 3.3 | 138.0 | 6.9 |
| 3 6 5 | 1.7025 | 53.80 | 2 | 372.5 | 3.3 | 139.2 | 7.0 |
| 0 3 7 | 1.6960 | 54.02 | 2 | 524.3 | 6.6 | 331.7 | 39.5 |
| 6 3 0 | 1.6747 | 54.77 | 2 | 338.7 | 2.7 | 110.2 | 4.3 |
| 6 3 4 | 1.6720 | 54.86 | 2 | 344.3 | 2.7 | 115.0 | 4.6 |
| 0 3 −5 | 1.6144 | 57.00 | 2 | 24.8 | 0.0 | 151.2 | 7.5 |
| 0 6 2 | 1.5721 | 58.68 | 2 | 22.7 | 0.0 | 94.0 | 2.8 |
| 3 0 −6 | 1.5678 | 58.85 | 2 | 33.9 | 0.0 | 142.9 | 6.4 |
| 3 3 8 | 1.5637 | 59.02 | 2 | 36.2 | 0.0 | 143.6 | 6.4 |
| 3 6 −1 | 1.5518 | 59.52 | 2 | 12.1 | 0.0 | 199.3 | 12.2 |
| 3 −3 3 | 1.5516 | 59.53 | 2 | 6.0 | 0.0 | 207.3 | 13.2 |
| 0 6 1 | 1.5467 | 59.74 | 2 | 24.2 | 0.0 | 161.4 | 8.0 |
| −3 4 1 | 1.5419 | 59.95 | 2 | 45.8 | 0.0 | 59.7 | 1.1 |
| 3 7 3 | 1.5397 | 60.04 | 2 | 48.2 | 0.0 | 65.8 | 1.3 |
| 0 6 4 | 1.5394 | 60.05 | 2 | 200.9 | 0.8 | 93.6 | 2.7 |
| 3 3 −5 | 1.5310 | 60.42 | 2 | 233.6 | 1.0 | 145.2 | 6.4 |
| 4 7 3 | 1.5297 | 60.47 | 2 | 55.9 | 0.1 | 72.3 | 1.6 |
| 3 0 7 | 1.5282 | 60.54 | 2 | 241.8 | 1.1 | 150.6 | 6.8 |
| 6 0 0 | 1.5209 | 60.86 | 2 | 27.6 | 0.0 | 78.2 | 1.8 |
| 6 6 4 | 1.5177 | 61.00 | 2 | 36.5 | 0.0 | 76.0 | 1.7 |
| −3 3 5 | 1.5128 | 61.22 | 2 | 14.3 | 0.0 | 203.5 | 12.2 |
| 6 0 2 | 1.5094 | 61.37 | 2 | 201.7 | 0.7 | 107.7 | 3.4 |
| 3 6 7 | 1.5090 | 61.39 | 2 | 19.7 | 0.0 | 199.1 | 11.7 |
| 6 6 2 | 1.5083 | 61.42 | 2 | 210.6 | 0.8 | 111.2 | 3.6 |
| 0 3 8 | 1.5073 | 61.47 | 2 | 242.1 | 1.0 | 155.2 | 7.1 |
| 6 3 −2 | 1.5005 | 61.78 | 2 | 9.3 | 0.0 | 205.9 | 12.4 |
| 6 3 6 | 1.4967 | 61.95 | 2 | 7.8 | 0.0 | 209.5 | 12.7 |
| 6 0 −1 | 1.4889 | 62.31 | 2 | 9.7 | 0.0 | 186.2 | 10.0 |
| 0 6 5 | 1.4862 | 62.44 | 2 | 444.0 | 3.4 | 285.0 | 23.3 |
| 6 6 5 | 1.4850 | 62.49 | 2 | 14.4 | 0.0 | 179.9 | 9.3 |
| 6 0 3 | 1.4677 | 63.32 | 2 | 473.3 | 3.8 | 315.9 | 28.1 |
| 6 6 1 | 1.4675 | 63.32 | 2 | 458.5 | 3.5 | 304.0 | 26.0 |
| 0 0 8 | 1.4583 | 63.77 | 2 | 485.7 | 3.9 | 334.3 | 31.1 |
| 0 3 −6 | 1.4401 | 64.68 | 2 | 2.7 | 0.0 | 94.1 | 2.4 |
| 0 6 −1 | 1.4303 | 65.17 | 2 | 260.7 | 1.1 | 109.6 | 3.2 |
| 0 6 6 | 1.4168 | 65.87 | 2 | 269.2 | 1.1 | 182.7 | 8.9 |
| 6 6 0 | 1.4089 | 66.29 | 2 | 242.5 | 0.9 | 161.2 | 6.8 |
| 6 0 4 | 1.4082 | 66.32 | 2 | 237.7 | 0.9 | 161.2 | 6.8 |
| 3 0 −7 | 1.4030 | 66.60 | 2 | 6.1 | 0.0 | 104.8 | 2.9 |
| 3 3 9 | 1.3996 | 66.78 | 2 | 7.7 | 0.0 | 104.9 | 2.9 |
| 3 3 −6 | 1.3725 | 68.28 | 2 | 211.4 | 0.6 | 76.9 | 1.5 |
| 6 0 −3 | 1.3701 | 68.42 | 2 | 236.7 | 0.8 | 78.2 | 1.5 |
| 3 0 8 | 1.3701 | 68.42 | 2 | 212.7 | 0.6 | 78.5 | 1.6 |
| 6 6 7 | 1.3657 | 68.67 | 2 | 230.5 | 0.7 | 73.0 | 1.3 |
| 0 6 −2 | 1.3530 | 69.40 | 2 | 225.6 | 0.7 | 151.0 | 5.6 |
| 0 3 9 | 1.3516 | 69.49 | 2 | 236.9 | 0.8 | 100.5 | 2.5 |

### Limits

As a test, six supercells were drawn from the harmonic phonons' own distribution of displacements, with zero-point motion. This is the rms force that the harmonic constants miss in them, as a share of the whole, at the first of 100, 300 and 600 K where it passes 40%. A large share need not shift an element's mean frequency much.

| T (K) | All atoms of ordering F3-279 | Cl | Zn | Mn | Cu | Ni |
| --- | --- | --- | --- | --- | --- | --- |
| 300 | 35% | 33% | 45% | 34% | 32% | 33% |
| 600 | 45% | 43% | 58% | 44% | 42% | 37% |

| T (K) | All atoms of ordering S1180 | Cl | Mn | Ni | Cu | Zn |
| --- | --- | --- | --- | --- | --- | --- |
| 300 | 33% | 32% | 36% | 30% | 28% | 42% |
| 600 | 47% | 45% | 43% | 43% | 49% | 58% |

| T (K) | All atoms of ordering F3-898 | Cl | Mn | Cu | Zn | Ni |
| --- | --- | --- | --- | --- | --- | --- |
| 600 | 46% | 45% | 43% | 51% | 53% | 39% |

| T (K) | All atoms of ordering F3-1073 | Cl | Zn | Ni | Mn | Cu |
| --- | --- | --- | --- | --- | --- | --- |
| 300 | 32% | 31% | 41% | 31% | 32% | 32% |
| 600 | 45% | 44% | 52% | 46% | 42% | 41% |

Texture, absorption, anomalous scattering and diffuse scattering are left out. Each ordering is periodic, so lines that come only from its order would be weaker, broader or absent in a disordered sample. The neutron pattern is the nuclei's alone, with no magnetic lines. In ordering F3-279 45% of the rms force at 600 K isn't harmonic, so its values at that temperature and above are rough. For Zn in ordering F3-279 45% of the rms force isn't harmonic at 300 K, so that element's motion is rough from there. In ordering S1180 47% of the rms force at 600 K isn't harmonic, so its values at that temperature and above are rough. For Zn in ordering S1180 42% of the rms force isn't harmonic at 300 K, so that element's motion is rough from there. In ordering F3-898 46% of the rms force at 600 K isn't harmonic, so its values at that temperature and above are rough. In ordering F3-1073 45% of the rms force at 600 K isn't harmonic, so its values at that temperature and above are rough. For Zn in ordering F3-1073 41% of the rms force isn't harmonic at 300 K, so that element's motion is rough from there. No separate long-range electric term is added to the phonons, so the splitting of longitudinal from transverse optical modes is missing at Γ and rough near it. Fluorescence from Mn would raise the background at this wavelength (copper Kα₁).

## Local structure and the atoms' vibrations of polymorph F3

The phonons here are calculated in the learned interatomic potential that was used for the structure search.

Total scattering and X-ray absorption fine structure see distances between atoms, blurred by vibration. Neighbours tend to move together, so the blur is less than their separate motions would give. For two atoms joined by the unit vector d, the mean square relative displacement is σ² = d·U₁·d + d·U₂·d − 2⟨(d·u₁)(d·u₂)⟩, where U is an atom's own mean square displacement and the last term is summed over all the phonons with their phases.

Polymorph F3 is an ensemble of orderings. This covers ordering F3-279 (P1, 54 atoms), ordering S1180 (P1, 54 atoms), ordering F3-898 (P1, 54 atoms) and ordering F3-1073 (P1, 54 atoms), which stand for 54%, 20%, 20% and 6% of its weight at 300 K, each for itself and for any uncalculated orderings that are assigned to it.

### Ordering F3-279

The phonons are the learned potential's, from a supercell of 324 atoms and a mesh of 8×8×6 wave vectors. Distances are those of its static structure, with no thermal expansion.

#### Near contacts

Each row is a set of contacts that symmetry makes equal, in the first shell of its two elements. Two elements are listed if their shortest distance is within 1.25 times the larger of their nearest-neighbour distances. A shell ends at the widest gap in their distances that begins within 1.35 times the shortest. σ² is in Å². The last column is the share of the two atoms' separate motion at 300 K that their moving together removes.

| Pair | Length (Å) | In the primitive cell | σ² at 20 K | σ² at 100 K | σ² at 200 K | σ² at 300 K | σ² at 450 K | σ² at 600 K | Correlation |
| --- | --- | --- | --- | --- | --- | --- | --- | --- | --- |
| Mn–Cl | 2.450 | 1 | 0.0032 | 0.0035 | 0.0048 | 0.0065 | 0.0093 | 0.0121 | 79% |
| Mn–Cl | 2.470 | 1 | 0.0033 | 0.0037 | 0.0052 | 0.0071 | 0.0101 | 0.0133 | 78% |
| Mn–Cl | 2.475 | 1 | 0.0033 | 0.0038 | 0.0053 | 0.0072 | 0.0103 | 0.0136 | 77% |
| Mn–Cl | 2.500 | 1 | 0.0035 | 0.0040 | 0.0057 | 0.0079 | 0.0113 | 0.0148 | 75% |
| Mn–Cl | 2.501 | 1 | 0.0035 | 0.0040 | 0.0058 | 0.0079 | 0.0113 | 0.0149 | 74% |
| Mn–Cl | 2.503 | 1 | 0.0036 | 0.0041 | 0.0059 | 0.0081 | 0.0117 | 0.0154 | 74% |
| Mn–Cl | 2.505 | 1 | 0.0035 | 0.0040 | 0.0057 | 0.0079 | 0.0113 | 0.0148 | 73% |
| Mn–Cl | 2.506 | 1 | 0.0036 | 0.0041 | 0.0060 | 0.0082 | 0.0118 | 0.0155 | 73% |
| Mn–Cl | 2.510 | 1 | 0.0036 | 0.0041 | 0.0059 | 0.0081 | 0.0117 | 0.0154 | 75% |
| Mn–Cl | 2.510 | 1 | 0.0036 | 0.0042 | 0.0062 | 0.0085 | 0.0123 | 0.0161 | 73% |
| Mn–Cl | 2.512 | 1 | 0.0037 | 0.0043 | 0.0062 | 0.0086 | 0.0124 | 0.0163 | 73% |
| Mn–Cl | 2.512 | 1 | 0.0036 | 0.0042 | 0.0062 | 0.0085 | 0.0122 | 0.0161 | 73% |
| Mn–Cl | 2.513 | 1 | 0.0037 | 0.0043 | 0.0062 | 0.0086 | 0.0123 | 0.0162 | 72% |
| Mn–Cl | 2.516 | 1 | 0.0036 | 0.0041 | 0.0060 | 0.0083 | 0.0119 | 0.0156 | 73% |
| Mn–Cl | 2.517 | 1 | 0.0037 | 0.0043 | 0.0063 | 0.0088 | 0.0127 | 0.0166 | 73% |
| Mn–Cl | 2.525 | 1 | 0.0038 | 0.0044 | 0.0064 | 0.0089 | 0.0128 | 0.0168 | 73% |
| Mn–Cl | 2.528 | 1 | 0.0038 | 0.0044 | 0.0066 | 0.0091 | 0.0131 | 0.0173 | 72% |
| Mn–Cl | 2.533 | 1 | 0.0038 | 0.0044 | 0.0066 | 0.0091 | 0.0131 | 0.0173 | 71% |
| Mn–Cl | 2.535 | 1 | 0.0038 | 0.0045 | 0.0067 | 0.0093 | 0.0134 | 0.0176 | 72% |
| Mn–Cl | 2.537 | 1 | 0.0039 | 0.0046 | 0.0069 | 0.0096 | 0.0139 | 0.0182 | 72% |
| Mn–Cl | 2.539 | 1 | 0.0039 | 0.0047 | 0.0070 | 0.0097 | 0.0140 | 0.0185 | 70% |
| Mn–Cl | 2.539 | 1 | 0.0038 | 0.0045 | 0.0067 | 0.0093 | 0.0135 | 0.0177 | 72% |
| Mn–Cl | 2.551 | 1 | 0.0040 | 0.0048 | 0.0072 | 0.0101 | 0.0147 | 0.0193 | 71% |
| Mn–Cl | 2.569 | 1 | 0.0041 | 0.0050 | 0.0075 | 0.0105 | 0.0153 | 0.0202 | 69% |
| Ni–Cl | 2.362 | 1 | 0.0031 | 0.0034 | 0.0046 | 0.0062 | 0.0088 | 0.0115 | 77% |
| Ni–Cl | 2.368 | 1 | 0.0031 | 0.0034 | 0.0047 | 0.0064 | 0.0090 | 0.0118 | 76% |
| Ni–Cl | 2.378 | 1 | 0.0032 | 0.0036 | 0.0049 | 0.0067 | 0.0095 | 0.0125 | 75% |
| Ni–Cl | 2.392 | 1 | 0.0033 | 0.0037 | 0.0052 | 0.0071 | 0.0102 | 0.0133 | 71% |
| Ni–Cl | 2.392 | 1 | 0.0033 | 0.0037 | 0.0052 | 0.0072 | 0.0102 | 0.0134 | 73% |
| Ni–Cl | 2.399 | 1 | 0.0034 | 0.0038 | 0.0054 | 0.0074 | 0.0106 | 0.0139 | 72% |
| Ni–Cl | 2.401 | 1 | 0.0034 | 0.0038 | 0.0054 | 0.0074 | 0.0106 | 0.0139 | 71% |
| Ni–Cl | 2.402 | 1 | 0.0034 | 0.0039 | 0.0055 | 0.0076 | 0.0109 | 0.0143 | 70% |
| Ni–Cl | 2.403 | 1 | 0.0035 | 0.0039 | 0.0056 | 0.0077 | 0.0110 | 0.0144 | 70% |
| Ni–Cl | 2.405 | 1 | 0.0034 | 0.0039 | 0.0056 | 0.0077 | 0.0110 | 0.0145 | 69% |
| Ni–Cl | 2.406 | 1 | 0.0034 | 0.0039 | 0.0055 | 0.0075 | 0.0108 | 0.0141 | 72% |
| Ni–Cl | 2.408 | 1 | 0.0035 | 0.0039 | 0.0056 | 0.0077 | 0.0110 | 0.0145 | 71% |
| Ni–Cl | 2.408 | 1 | 0.0035 | 0.0040 | 0.0057 | 0.0078 | 0.0112 | 0.0147 | 69% |
| Ni–Cl | 2.409 | 1 | 0.0035 | 0.0039 | 0.0056 | 0.0077 | 0.0111 | 0.0145 | 71% |
| Ni–Cl | 2.412 | 1 | 0.0035 | 0.0040 | 0.0057 | 0.0078 | 0.0112 | 0.0147 | 71% |
| Ni–Cl | 2.415 | 1 | 0.0035 | 0.0040 | 0.0057 | 0.0079 | 0.0113 | 0.0149 | 70% |
| Ni–Cl | 2.419 | 1 | 0.0036 | 0.0042 | 0.0060 | 0.0083 | 0.0120 | 0.0157 | 71% |
| Ni–Cl | 2.419 | 1 | 0.0036 | 0.0042 | 0.0060 | 0.0083 | 0.0120 | 0.0158 | 71% |
| Ni–Cl | 2.420 | 1 | 0.0036 | 0.0041 | 0.0059 | 0.0081 | 0.0117 | 0.0154 | 71% |
| Ni–Cl | 2.427 | 1 | 0.0037 | 0.0042 | 0.0062 | 0.0085 | 0.0123 | 0.0162 | 70% |
| Ni–Cl | 2.432 | 1 | 0.0038 | 0.0044 | 0.0064 | 0.0089 | 0.0129 | 0.0170 | 69% |
| Ni–Cl | 2.439 | 1 | 0.0039 | 0.0045 | 0.0066 | 0.0092 | 0.0133 | 0.0175 | 69% |
| Ni–Cl | 2.445 | 1 | 0.0039 | 0.0046 | 0.0070 | 0.0097 | 0.0141 | 0.0185 | 68% |
| Ni–Cl | 2.450 | 1 | 0.0039 | 0.0046 | 0.0069 | 0.0097 | 0.0140 | 0.0185 | 66% |
| Cu–Cl | 2.278 | 1 | 0.0027 | 0.0029 | 0.0038 | 0.0051 | 0.0072 | 0.0093 | 81% |
| Cu–Cl | 2.278 | 1 | 0.0027 | 0.0029 | 0.0038 | 0.0051 | 0.0072 | 0.0093 | 82% |
| Cu–Cl | 2.283 | 1 | 0.0027 | 0.0029 | 0.0039 | 0.0051 | 0.0072 | 0.0094 | 81% |
| Cu–Cl | 2.287 | 1 | 0.0027 | 0.0030 | 0.0039 | 0.0052 | 0.0073 | 0.0096 | 80% |
| Cu–Cl | 2.293 | 1 | 0.0028 | 0.0031 | 0.0041 | 0.0055 | 0.0078 | 0.0101 | 79% |
| Cu–Cl | 2.293 | 1 | 0.0028 | 0.0031 | 0.0041 | 0.0055 | 0.0078 | 0.0101 | 80% |
| Cu–Cl | 2.323 | 1 | 0.0031 | 0.0036 | 0.0051 | 0.0070 | 0.0100 | 0.0130 | 74% |
| Cu–Cl | 2.332 | 1 | 0.0032 | 0.0036 | 0.0051 | 0.0069 | 0.0099 | 0.0130 | 75% |
| Cu–Cl | 2.334 | 1 | 0.0032 | 0.0037 | 0.0053 | 0.0073 | 0.0104 | 0.0137 | 75% |
| Cu–Cl | 2.340 | 1 | 0.0032 | 0.0037 | 0.0052 | 0.0072 | 0.0103 | 0.0135 | 74% |
| Cu–Cl | 2.344 | 1 | 0.0032 | 0.0037 | 0.0053 | 0.0072 | 0.0104 | 0.0136 | 74% |
| Cu–Cl | 2.347 | 1 | 0.0033 | 0.0039 | 0.0056 | 0.0077 | 0.0110 | 0.0145 | 73% |
| Cu–Cl | 2.350 | 1 | 0.0033 | 0.0038 | 0.0054 | 0.0074 | 0.0106 | 0.0139 | 73% |
| Cu–Cl | 2.353 | 1 | 0.0033 | 0.0038 | 0.0054 | 0.0073 | 0.0105 | 0.0138 | 74% |
| Cu–Cl | 2.361 | 1 | 0.0034 | 0.0039 | 0.0057 | 0.0079 | 0.0114 | 0.0149 | 72% |
| Cu–Cl | 2.366 | 1 | 0.0034 | 0.0039 | 0.0057 | 0.0079 | 0.0113 | 0.0148 | 72% |
| Cu–Cl | 2.641 | 1 | 0.0054 | 0.0078 | 0.0131 | 0.0190 | 0.0280 | 0.0371 | 47% |
| Cu–Cl | 2.687 | 1 | 0.0058 | 0.0086 | 0.0147 | 0.0213 | 0.0315 | 0.0417 | 43% |
| Cu–Cl | 2.691 | 1 | 0.0058 | 0.0086 | 0.0148 | 0.0215 | 0.0318 | 0.0421 | 43% |
| Cu–Cl | 2.695 | 1 | 0.0060 | 0.0091 | 0.0157 | 0.0228 | 0.0337 | 0.0448 | 39% |
| Cu–Cl | 2.709 | 1 | 0.0060 | 0.0090 | 0.0155 | 0.0225 | 0.0332 | 0.0441 | 41% |
| Cu–Cl | 2.713 | 1 | 0.0061 | 0.0092 | 0.0160 | 0.0233 | 0.0345 | 0.0457 | 39% |
| Cu–Cl | 2.728 | 1 | 0.0062 | 0.0096 | 0.0168 | 0.0244 | 0.0361 | 0.0479 | 37% |
| Cu–Cl | 2.736 | 1 | 0.0063 | 0.0098 | 0.0171 | 0.0249 | 0.0369 | 0.0490 | 37% |
| Zn–Cl | 2.367 | 1 | 0.0032 | 0.0037 | 0.0054 | 0.0074 | 0.0106 | 0.0138 | 75% |
| Zn–Cl | 2.370 | 1 | 0.0033 | 0.0038 | 0.0055 | 0.0075 | 0.0108 | 0.0142 | 76% |
| Zn–Cl | 2.383 | 1 | 0.0033 | 0.0039 | 0.0056 | 0.0077 | 0.0111 | 0.0146 | 75% |
| Zn–Cl | 2.397 | 1 | 0.0035 | 0.0041 | 0.0060 | 0.0084 | 0.0121 | 0.0159 | 73% |
| Zn–Cl | 2.432 | 1 | 0.0039 | 0.0048 | 0.0074 | 0.0104 | 0.0151 | 0.0199 | 67% |
| Zn–Cl | 2.433 | 1 | 0.0038 | 0.0047 | 0.0071 | 0.0100 | 0.0145 | 0.0192 | 68% |
| Zn–Cl | 2.436 | 1 | 0.0038 | 0.0048 | 0.0074 | 0.0104 | 0.0152 | 0.0200 | 66% |
| Zn–Cl | 2.437 | 1 | 0.0039 | 0.0049 | 0.0076 | 0.0107 | 0.0156 | 0.0206 | 68% |
| Zn–Cl | 2.438 | 1 | 0.0039 | 0.0049 | 0.0076 | 0.0108 | 0.0157 | 0.0207 | 67% |
| Zn–Cl | 2.438 | 1 | 0.0038 | 0.0048 | 0.0074 | 0.0104 | 0.0151 | 0.0198 | 68% |
| Zn–Cl | 2.443 | 1 | 0.0039 | 0.0049 | 0.0076 | 0.0108 | 0.0157 | 0.0207 | 66% |
| Zn–Cl | 2.445 | 1 | 0.0039 | 0.0048 | 0.0075 | 0.0105 | 0.0153 | 0.0201 | 65% |
| Zn–Cl | 2.445 | 1 | 0.0040 | 0.0050 | 0.0079 | 0.0111 | 0.0162 | 0.0213 | 67% |
| Zn–Cl | 2.446 | 1 | 0.0039 | 0.0049 | 0.0076 | 0.0108 | 0.0157 | 0.0207 | 67% |
| Zn–Cl | 2.446 | 1 | 0.0040 | 0.0051 | 0.0079 | 0.0112 | 0.0163 | 0.0215 | 65% |
| Zn–Cl | 2.448 | 1 | 0.0040 | 0.0049 | 0.0076 | 0.0107 | 0.0155 | 0.0205 | 67% |
| Zn–Cl | 2.449 | 1 | 0.0040 | 0.0052 | 0.0081 | 0.0115 | 0.0167 | 0.0220 | 67% |
| Zn–Cl | 2.455 | 1 | 0.0040 | 0.0051 | 0.0079 | 0.0111 | 0.0162 | 0.0214 | 65% |
| Zn–Cl | 2.456 | 1 | 0.0040 | 0.0050 | 0.0078 | 0.0111 | 0.0161 | 0.0212 | 65% |
| Zn–Cl | 2.460 | 1 | 0.0041 | 0.0055 | 0.0087 | 0.0123 | 0.0180 | 0.0238 | 62% |
| Zn–Cl | 2.461 | 1 | 0.0040 | 0.0052 | 0.0081 | 0.0114 | 0.0166 | 0.0219 | 63% |
| Zn–Cl | 2.461 | 1 | 0.0040 | 0.0051 | 0.0080 | 0.0113 | 0.0164 | 0.0217 | 64% |
| Zn–Cl | 2.467 | 1 | 0.0040 | 0.0051 | 0.0080 | 0.0114 | 0.0166 | 0.0219 | 63% |
| Zn–Cl | 2.469 | 1 | 0.0042 | 0.0056 | 0.0089 | 0.0126 | 0.0184 | 0.0243 | 65% |
| Zn–Cl | 2.478 | 1 | 0.0045 | 0.0060 | 0.0097 | 0.0139 | 0.0203 | 0.0268 | 63% |
| Zn–Cl | 2.480 | 1 | 0.0044 | 0.0059 | 0.0096 | 0.0137 | 0.0201 | 0.0265 | 62% |
| Zn–Cl | 2.480 | 1 | 0.0043 | 0.0058 | 0.0094 | 0.0134 | 0.0196 | 0.0258 | 59% |
| Zn–Cl | 2.482 | 1 | 0.0044 | 0.0059 | 0.0095 | 0.0136 | 0.0199 | 0.0263 | 62% |
| Zn–Cl | 2.490 | 1 | 0.0045 | 0.0061 | 0.0098 | 0.0140 | 0.0205 | 0.0271 | 63% |
| Zn–Cl | 2.490 | 1 | 0.0044 | 0.0060 | 0.0098 | 0.0140 | 0.0204 | 0.0270 | 61% |
| Zn–Cl | 2.490 | 1 | 0.0046 | 0.0064 | 0.0105 | 0.0151 | 0.0222 | 0.0293 | 62% |
| Zn–Cl | 2.494 | 1 | 0.0047 | 0.0065 | 0.0107 | 0.0154 | 0.0226 | 0.0299 | 61% |
| Zn–Cl | 2.502 | 1 | 0.0046 | 0.0061 | 0.0099 | 0.0141 | 0.0207 | 0.0274 | 61% |
| Zn–Cl | 2.524 | 1 | 0.0050 | 0.0073 | 0.0122 | 0.0176 | 0.0259 | 0.0343 | 55% |
| Zn–Cl | 2.550 | 1 | 0.0053 | 0.0080 | 0.0137 | 0.0198 | 0.0292 | 0.0387 | 50% |
| Zn–Cl | 2.579 | 1 | 0.0057 | 0.0088 | 0.0153 | 0.0222 | 0.0328 | 0.0436 | 46% |

Where a shell is narrow, a measurement sees its thermal σ² and the static variance of its lengths added together. By kind, and split at any gap of over 0.2 Å, these are:

| Pair | Contacts in the primitive cell | Mean length (Å) | Static variance (Å²) | Thermal σ² at 20 K (Å²) | At 300 K | Range of lengths (Å) | Range of σ² at 300 K |
| --- | --- | --- | --- | --- | --- | --- | --- |
| Mn–Cl | 24 | 2.515 | 0.0006 | 0.0037 | 0.0086 | 2.450 to 2.569 | 0.0065 to 0.0105 |
| Ni–Cl | 24 | 2.409 | 0.0004 | 0.0035 | 0.0078 | 2.362 to 2.450 | 0.0062 to 0.0097 |
| Cu–Cl from 2.28 Å | 16 | 2.323 | 0.0009 | 0.0031 | 0.0066 | 2.278 to 2.366 | 0.0051 to 0.0079 |
| Cu–Cl from 2.64 Å | 8 | 2.700 | 0.0008 | 0.0059 | 0.0225 | 2.641 to 2.736 | 0.0190 to 0.0249 |
| Zn–Cl | 36 | 2.459 | 0.0018 | 0.0041 | 0.0122 | 2.367 to 2.579 | 0.0074 to 0.0222 |

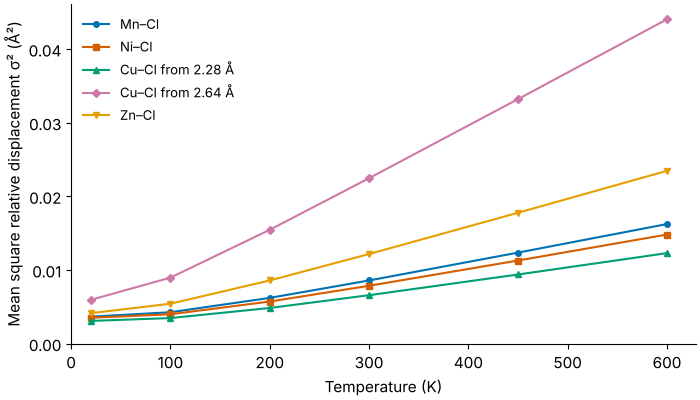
The mean σ² of each kind of near contact in ordering F3-279. A stiff bond has a small value that rises slowly.

#### Pair distribution

Every pair within 13.5 Å adds a Gaussian of variance σ² at its distance. With ρᵢⱼ(r) the pairs of two elements per Å and per atom, each counted from both of its atoms, ρ the atoms per Å³ and w an element's weight, G(r) = Σ wᵢ·wⱼ·ρᵢⱼ(r)/(⟨w⟩²·r) − 4πr·ρ. Here ρ = 1/21.009. For X-rays w is taken as the atomic number, and for neutrons it is the natural element's scattering length in pymatgen's table. That length is negative for Mn, whose pairs with the other elements give negative peaks. At 300 K, in 1/Å²:

| r (Å) | X-rays | neutrons |
| --- | --- | --- |
| 1.20 | −0.72 | −0.72 |
| 1.30 | −0.78 | −0.78 |
| 1.40 | −0.84 | −0.84 |
| 1.50 | −0.90 | −0.90 |
| 1.60 | −0.96 | −0.96 |
| 1.70 | −1.02 | −1.02 |
| 1.80 | −1.08 | −1.08 |
| 1.90 | −1.14 | −1.14 |
| 2.00 | −1.20 | −1.20 |
| 2.10 | −1.20 | −1.20 |
| 2.20 | −0.46 | −0.48 |
| 2.30 | 2.00 | 1.86 |
| 2.40 | 4.08 | 2.94 |
| 2.50 | 3.26 | 0.79 |
| 2.60 | 0.77 | −0.88 |
| 2.70 | −0.81 | −1.21 |
| 2.80 | −1.35 | −1.40 |
| 2.90 | −1.60 | −1.60 |
| 3.00 | −1.73 | −1.71 |
| 3.10 | −1.67 | −1.49 |
| 3.20 | −1.13 | −0.40 |
| 3.30 | 0.19 | 1.66 |
| 3.40 | 2.26 | 3.77 |
| 3.50 | 3.94 | 4.69 |
| 3.60 | 3.57 | 4.10 |
| 3.70 | 1.47 | 2.45 |
| 3.80 | −0.52 | 0.49 |
| 3.90 | −1.55 | −0.98 |
| 4.00 | −1.76 | −1.65 |
| 4.10 | −1.27 | −1.57 |
| 4.20 | −0.31 | −1.01 |
| 4.30 | 0.36 | −0.57 |
| 4.40 | 0.06 | −0.78 |
| 4.50 | −0.83 | −1.34 |
| 4.60 | −1.48 | −1.66 |
| 4.70 | −1.54 | −1.45 |
| 4.80 | −1.29 | −0.92 |
| 4.90 | −1.16 | −0.54 |
| 5.00 | −1.32 | −0.54 |
| 5.10 | −1.65 | −0.91 |
| 5.20 | −1.77 | −1.30 |
| 5.30 | −1.26 | −1.29 |
| 5.40 | −0.05 | −0.79 |
| 5.50 | 1.37 | 0.00 |
| 5.60 | 2.12 | 0.60 |
| 5.70 | 1.82 | 0.68 |
| 5.80 | 1.18 | 0.76 |
| 5.90 | 1.23 | 1.60 |
| 6.00 | 2.01 | 2.96 |
| 6.10 | 2.43 | 3.65 |
| 6.20 | 1.63 | 2.87 |
| 6.30 | 0.01 | 1.08 |
| 6.40 | −1.44 | −0.66 |
| 6.50 | −2.11 | −1.63 |
| 6.60 | −2.00 | −1.75 |
| 6.70 | −1.41 | −1.33 |
| 6.80 | −0.61 | −0.73 |
| 6.90 | 0.23 | −0.17 |
| 7.00 | 0.85 | 0.20 |
| 7.10 | 0.99 | 0.19 |
| 7.20 | 0.73 | −0.16 |
| 7.30 | 0.60 | −0.42 |
| 7.40 | 0.86 | −0.34 |
| 7.50 | 1.10 | −0.15 |
| 7.60 | 0.79 | −0.09 |
| 7.70 | 0.07 | −0.08 |
| 7.80 | −0.57 | −0.01 |
| 7.90 | −0.89 | −0.01 |
| 8.00 | −0.85 | −0.14 |

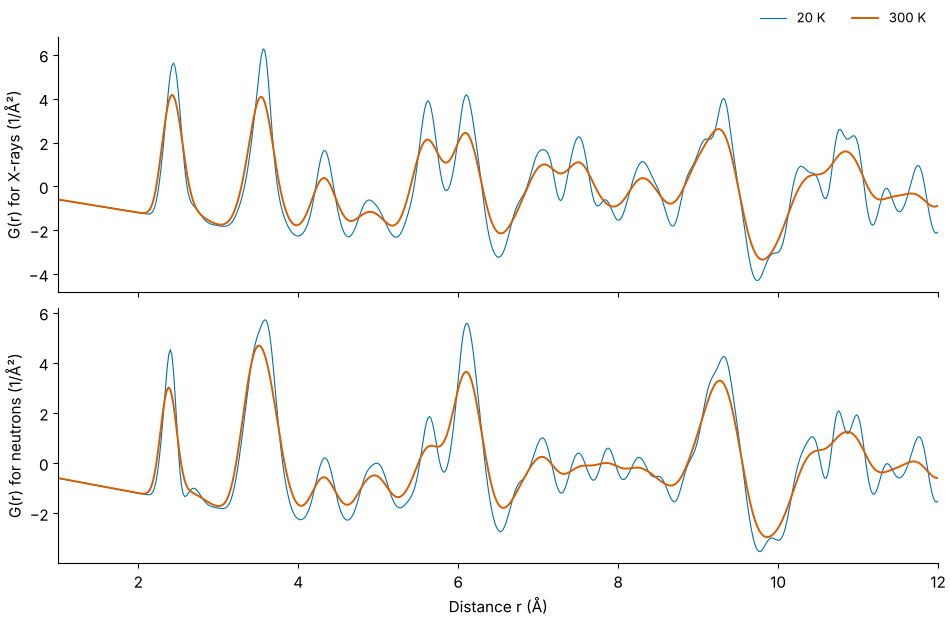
The reduced pair distribution function of ordering F3-279 at 20 and 300 K, weighted for X-rays and for neutrons. The peaks' widths come from harmonic vibration alone, with no instrument's blur.

#### Kinetic energies and isotopes

An atom's kinetic energy K is half of its share of every mode's energy, and its mean force constant is its mass times its mean square angular frequency. K exceeds the classical 3kT/2 by an amount that, when hot, goes as the force constant over the mass, so among one element's sites the stiffest draws the heavy isotopes most. Modes too soft to count elsewhere are given their classical energy here. For a nominal isotope one unit heavier than the element's mean mass m, whether or not it has one, ln β = (K/kT − 3/2)/(m + 1), to first order in the mass. For the first site below at 300 K that is (41.990/25.852 − 1.5)/(35.45 + 1) = 3.41×10⁻³. Between two phases at equilibrium the difference of their 1000 ln β is the vibrational part of the fractionation, per thousand. In the heaviest elements the nucleus's size matters more.

| Element | Atoms | Nearest neighbour (Å) | K at 20 K (meV) | K at 300 K | K at 600 K | Force constant (N/m) | 1000 ln β at 300 K | At 600 K |
| --- | --- | --- | --- | --- | --- | --- | --- | --- |
| Cl | 1 | 2.283 | 18.208 | 41.990 | 79.191 | 92 | 3.41 | 0.87 |
| Cl | 1 | 2.438 | 17.382 | 41.602 | 78.988 | 81 | 3.00 | 0.76 |
| Cl | 1 | 2.323 | 17.605 | 41.702 | 79.041 | 84 | 3.10 | 0.79 |
| Cl | 1 | 2.350 | 18.008 | 41.809 | 79.095 | 87 | 3.22 | 0.82 |
| Cl | 1 | 2.293 | 17.959 | 41.878 | 79.132 | 89 | 3.29 | 0.84 |
| Cl | 1 | 2.347 | 17.991 | 41.800 | 79.090 | 87 | 3.21 | 0.81 |
| Cl | 1 | 2.362 | 17.913 | 41.825 | 79.104 | 87 | 3.23 | 0.82 |
| Cl | 1 | 2.344 | 18.187 | 41.876 | 79.129 | 89 | 3.29 | 0.83 |
| Cl | 1 | 2.278 | 18.200 | 41.990 | 79.191 | 92 | 3.41 | 0.87 |
| Cl | 1 | 2.409 | 17.858 | 41.743 | 79.060 | 85 | 3.15 | 0.80 |
| Cl | 1 | 2.443 | 17.449 | 41.622 | 78.998 | 81 | 3.02 | 0.77 |
| Cl | 1 | 2.340 | 17.357 | 41.618 | 78.997 | 81 | 3.01 | 0.76 |
| Cl | 1 | 2.403 | 17.710 | 41.690 | 79.033 | 83 | 3.09 | 0.78 |
| Cl | 1 | 2.419 | 18.058 | 41.807 | 79.093 | 87 | 3.21 | 0.82 |
| Cl | 1 | 2.399 | 17.898 | 41.751 | 79.064 | 85 | 3.15 | 0.80 |
| Cl | 1 | 2.446 | 17.293 | 41.565 | 78.969 | 80 | 2.96 | 0.75 |
| Cl | 1 | 2.408 | 18.132 | 41.816 | 79.097 | 87 | 3.22 | 0.82 |
| Cl | 1 | 2.402 | 17.799 | 41.722 | 79.050 | 84 | 3.12 | 0.79 |
| Cl | 1 | 2.392 | 18.199 | 41.856 | 79.118 | 88 | 3.27 | 0.83 |
| Cl | 1 | 2.406 | 18.334 | 41.885 | 79.133 | 89 | 3.30 | 0.84 |
| Cl | 1 | 2.432 | 17.379 | 41.594 | 78.984 | 81 | 2.99 | 0.76 |
| Cl | 1 | 2.392 | 17.990 | 41.790 | 79.084 | 86 | 3.20 | 0.81 |
| Cl | 1 | 2.433 | 17.883 | 41.756 | 79.067 | 85 | 3.16 | 0.80 |
| Cl | 1 | 2.408 | 17.829 | 41.726 | 79.052 | 84 | 3.13 | 0.79 |
| Cl | 1 | 2.361 | 17.317 | 41.587 | 78.981 | 80 | 2.98 | 0.76 |
| Cl | 1 | 2.367 | 17.630 | 41.768 | 79.075 | 86 | 3.17 | 0.81 |
| Cl | 1 | 2.334 | 17.751 | 41.758 | 79.070 | 86 | 3.16 | 0.80 |
| Cl | 1 | 2.278 | 18.003 | 41.919 | 79.154 | 90 | 3.33 | 0.85 |
| Cl | 1 | 2.353 | 18.082 | 41.825 | 79.102 | 87 | 3.23 | 0.82 |
| Cl | 1 | 2.332 | 18.142 | 41.855 | 79.118 | 88 | 3.26 | 0.83 |
| Cl | 1 | 2.419 | 17.873 | 41.746 | 79.062 | 85 | 3.15 | 0.80 |
| Cl | 1 | 2.293 | 17.586 | 41.775 | 79.080 | 86 | 3.18 | 0.81 |
| Cl | 1 | 2.366 | 18.052 | 41.816 | 79.098 | 87 | 3.22 | 0.82 |
| Cl | 1 | 2.437 | 17.349 | 41.590 | 78.982 | 81 | 2.98 | 0.76 |
| Cl | 1 | 2.446 | 17.459 | 41.628 | 79.001 | 82 | 3.02 | 0.77 |
| Cl | 1 | 2.287 | 18.131 | 41.950 | 79.170 | 91 | 3.37 | 0.86 |
| Mn | 1 | 2.450 | 14.822 | 41.108 | 78.740 | 104 | 1.61 | 0.41 |
| Mn | 1 | 2.500 | 14.804 | 41.093 | 78.732 | 103 | 1.60 | 0.41 |
| Mn | 1 | 2.475 | 14.636 | 41.031 | 78.700 | 100 | 1.56 | 0.40 |
| Mn | 1 | 2.470 | 14.648 | 41.045 | 78.707 | 101 | 1.57 | 0.40 |
| Ni | 1 | 2.368 | 16.115 | 41.363 | 78.868 | 123 | 1.67 | 0.43 |
| Ni | 1 | 2.378 | 16.027 | 41.328 | 78.850 | 121 | 1.65 | 0.42 |
| Ni | 1 | 2.362 | 16.214 | 41.418 | 78.897 | 125 | 1.71 | 0.43 |
| Ni | 1 | 2.399 | 16.101 | 41.358 | 78.865 | 122 | 1.67 | 0.42 |
| Cu | 1 | 2.323 | 14.273 | 41.011 | 78.692 | 115 | 1.34 | 0.34 |
| Cu | 1 | 2.278 | 14.431 | 41.148 | 78.764 | 123 | 1.42 | 0.36 |
| Cu | 1 | 2.287 | 14.575 | 41.157 | 78.768 | 123 | 1.43 | 0.36 |
| Cu | 1 | 2.283 | 14.563 | 41.148 | 78.764 | 122 | 1.42 | 0.36 |
| Zn | 1 | 2.370 | 11.849 | 40.324 | 78.339 | 81 | 0.90 | 0.23 |
| Zn | 1 | 2.397 | 11.741 | 40.248 | 78.299 | 77 | 0.86 | 0.22 |
| Zn | 1 | 2.445 | 11.740 | 40.244 | 78.297 | 77 | 0.85 | 0.22 |
| Zn | 1 | 2.436 | 11.906 | 40.296 | 78.324 | 80 | 0.88 | 0.22 |
| Zn | 1 | 2.383 | 11.888 | 40.307 | 78.330 | 81 | 0.89 | 0.23 |
| Zn | 1 | 2.367 | 11.950 | 40.353 | 78.354 | 83 | 0.92 | 0.23 |

### Ordering S1180

The phonons are the learned potential's, from a supercell of 324 atoms and a mesh of 8×8×6 wave vectors. Distances are those of its static structure, with no thermal expansion.

#### Near contacts

Each row is a set of contacts that symmetry makes equal, in the first shell of its two elements. Two elements are listed if their shortest distance is within 1.25 times the larger of their nearest-neighbour distances. A shell ends at the widest gap in their distances that begins within 1.35 times the shortest. σ² is in Å². The last column is the share of the two atoms' separate motion at 300 K that their moving together removes.

| Pair | Length (Å) | In the primitive cell | σ² at 20 K | σ² at 100 K | σ² at 200 K | σ² at 300 K | σ² at 450 K | σ² at 600 K | Correlation |
| --- | --- | --- | --- | --- | --- | --- | --- | --- | --- |
| Mn–Cl | 2.471 | 1 | 0.0033 | 0.0037 | 0.0052 | 0.0071 | 0.0102 | 0.0133 | 77% |
| Mn–Cl | 2.478 | 1 | 0.0033 | 0.0038 | 0.0053 | 0.0073 | 0.0104 | 0.0137 | 76% |
| Mn–Cl | 2.495 | 1 | 0.0035 | 0.0040 | 0.0057 | 0.0078 | 0.0113 | 0.0148 | 74% |
| Mn–Cl | 2.498 | 1 | 0.0035 | 0.0040 | 0.0058 | 0.0080 | 0.0115 | 0.0150 | 74% |
| Mn–Cl | 2.504 | 1 | 0.0035 | 0.0041 | 0.0058 | 0.0080 | 0.0115 | 0.0151 | 74% |
| Mn–Cl | 2.506 | 1 | 0.0036 | 0.0041 | 0.0059 | 0.0081 | 0.0117 | 0.0154 | 74% |
| Mn–Cl | 2.506 | 1 | 0.0036 | 0.0041 | 0.0059 | 0.0081 | 0.0117 | 0.0153 | 73% |
| Mn–Cl | 2.507 | 1 | 0.0036 | 0.0041 | 0.0059 | 0.0082 | 0.0118 | 0.0154 | 73% |
| Mn–Cl | 2.509 | 1 | 0.0036 | 0.0041 | 0.0060 | 0.0083 | 0.0119 | 0.0156 | 74% |
| Mn–Cl | 2.510 | 1 | 0.0036 | 0.0042 | 0.0060 | 0.0083 | 0.0120 | 0.0157 | 74% |
| Mn–Cl | 2.511 | 1 | 0.0037 | 0.0043 | 0.0063 | 0.0087 | 0.0125 | 0.0165 | 73% |
| Mn–Cl | 2.513 | 1 | 0.0036 | 0.0042 | 0.0060 | 0.0083 | 0.0120 | 0.0157 | 73% |
| Mn–Cl | 2.518 | 1 | 0.0037 | 0.0043 | 0.0063 | 0.0088 | 0.0126 | 0.0166 | 71% |
| Mn–Cl | 2.525 | 1 | 0.0037 | 0.0043 | 0.0064 | 0.0088 | 0.0127 | 0.0167 | 71% |
| Mn–Cl | 2.528 | 1 | 0.0038 | 0.0044 | 0.0064 | 0.0089 | 0.0128 | 0.0169 | 72% |
| Mn–Cl | 2.534 | 1 | 0.0038 | 0.0046 | 0.0069 | 0.0096 | 0.0138 | 0.0182 | 70% |
| Mn–Cl | 2.535 | 1 | 0.0038 | 0.0045 | 0.0067 | 0.0092 | 0.0134 | 0.0176 | 70% |
| Mn–Cl | 2.538 | 1 | 0.0038 | 0.0045 | 0.0067 | 0.0092 | 0.0134 | 0.0176 | 70% |
| Mn–Cl | 2.540 | 1 | 0.0039 | 0.0046 | 0.0069 | 0.0096 | 0.0138 | 0.0182 | 70% |
| Mn–Cl | 2.541 | 1 | 0.0039 | 0.0046 | 0.0069 | 0.0095 | 0.0138 | 0.0182 | 70% |
| Mn–Cl | 2.541 | 1 | 0.0039 | 0.0047 | 0.0069 | 0.0097 | 0.0140 | 0.0184 | 71% |
| Mn–Cl | 2.547 | 1 | 0.0040 | 0.0048 | 0.0071 | 0.0100 | 0.0145 | 0.0191 | 70% |
| Mn–Cl | 2.554 | 1 | 0.0040 | 0.0049 | 0.0073 | 0.0102 | 0.0149 | 0.0196 | 69% |
| Mn–Cl | 2.561 | 1 | 0.0041 | 0.0049 | 0.0075 | 0.0104 | 0.0151 | 0.0200 | 70% |
| Ni–Cl | 2.361 | 1 | 0.0031 | 0.0034 | 0.0046 | 0.0062 | 0.0088 | 0.0114 | 76% |
| Ni–Cl | 2.361 | 1 | 0.0030 | 0.0033 | 0.0045 | 0.0061 | 0.0086 | 0.0113 | 76% |
| Ni–Cl | 2.389 | 1 | 0.0033 | 0.0037 | 0.0052 | 0.0070 | 0.0101 | 0.0132 | 72% |
| Ni–Cl | 2.390 | 1 | 0.0033 | 0.0037 | 0.0052 | 0.0071 | 0.0101 | 0.0133 | 72% |
| Ni–Cl | 2.392 | 1 | 0.0033 | 0.0037 | 0.0052 | 0.0071 | 0.0102 | 0.0133 | 72% |
| Ni–Cl | 2.392 | 1 | 0.0033 | 0.0037 | 0.0052 | 0.0070 | 0.0101 | 0.0132 | 73% |
| Ni–Cl | 2.393 | 1 | 0.0033 | 0.0037 | 0.0053 | 0.0072 | 0.0103 | 0.0135 | 73% |
| Ni–Cl | 2.397 | 1 | 0.0034 | 0.0038 | 0.0053 | 0.0073 | 0.0105 | 0.0137 | 72% |
| Ni–Cl | 2.397 | 1 | 0.0034 | 0.0038 | 0.0053 | 0.0073 | 0.0104 | 0.0136 | 71% |
| Ni–Cl | 2.400 | 1 | 0.0034 | 0.0038 | 0.0054 | 0.0073 | 0.0105 | 0.0137 | 72% |
| Ni–Cl | 2.400 | 1 | 0.0034 | 0.0038 | 0.0054 | 0.0074 | 0.0107 | 0.0140 | 71% |
| Ni–Cl | 2.402 | 1 | 0.0034 | 0.0038 | 0.0054 | 0.0074 | 0.0105 | 0.0138 | 71% |
| Ni–Cl | 2.402 | 1 | 0.0034 | 0.0039 | 0.0055 | 0.0075 | 0.0108 | 0.0142 | 72% |
| Ni–Cl | 2.403 | 1 | 0.0034 | 0.0039 | 0.0055 | 0.0076 | 0.0108 | 0.0142 | 70% |
| Ni–Cl | 2.404 | 1 | 0.0034 | 0.0039 | 0.0055 | 0.0075 | 0.0108 | 0.0142 | 71% |
| Ni–Cl | 2.419 | 1 | 0.0036 | 0.0041 | 0.0059 | 0.0081 | 0.0117 | 0.0153 | 70% |
| Ni–Cl | 2.425 | 1 | 0.0037 | 0.0042 | 0.0061 | 0.0085 | 0.0122 | 0.0160 | 69% |
| Ni–Cl | 2.425 | 1 | 0.0037 | 0.0042 | 0.0061 | 0.0084 | 0.0121 | 0.0159 | 69% |
| Ni–Cl | 2.429 | 1 | 0.0037 | 0.0043 | 0.0062 | 0.0086 | 0.0124 | 0.0163 | 68% |
| Ni–Cl | 2.429 | 1 | 0.0037 | 0.0043 | 0.0062 | 0.0086 | 0.0124 | 0.0164 | 68% |
| Ni–Cl | 2.431 | 1 | 0.0037 | 0.0043 | 0.0063 | 0.0087 | 0.0125 | 0.0165 | 68% |
| Ni–Cl | 2.435 | 1 | 0.0038 | 0.0044 | 0.0064 | 0.0089 | 0.0128 | 0.0169 | 67% |
| Ni–Cl | 2.437 | 1 | 0.0038 | 0.0045 | 0.0066 | 0.0092 | 0.0133 | 0.0175 | 68% |
| Ni–Cl | 2.454 | 1 | 0.0040 | 0.0047 | 0.0071 | 0.0099 | 0.0144 | 0.0189 | 66% |
| Cu–Cl | 2.295 | 1 | 0.0028 | 0.0031 | 0.0041 | 0.0055 | 0.0077 | 0.0101 | 80% |
| Cu–Cl | 2.295 | 1 | 0.0028 | 0.0031 | 0.0041 | 0.0055 | 0.0078 | 0.0102 | 81% |
| Cu–Cl | 2.297 | 1 | 0.0029 | 0.0031 | 0.0042 | 0.0056 | 0.0080 | 0.0104 | 79% |
| Cu–Cl | 2.297 | 1 | 0.0028 | 0.0031 | 0.0042 | 0.0056 | 0.0079 | 0.0103 | 80% |
| Cu–Cl | 2.300 | 1 | 0.0029 | 0.0032 | 0.0042 | 0.0057 | 0.0081 | 0.0105 | 79% |
| Cu–Cl | 2.300 | 1 | 0.0029 | 0.0031 | 0.0042 | 0.0056 | 0.0080 | 0.0104 | 80% |
| Cu–Cl | 2.302 | 1 | 0.0029 | 0.0032 | 0.0044 | 0.0058 | 0.0083 | 0.0108 | 79% |
| Cu–Cl | 2.308 | 1 | 0.0030 | 0.0033 | 0.0045 | 0.0060 | 0.0086 | 0.0112 | 78% |
| Cu–Cl | 2.321 | 1 | 0.0031 | 0.0034 | 0.0048 | 0.0065 | 0.0092 | 0.0120 | 77% |
| Cu–Cl | 2.326 | 1 | 0.0031 | 0.0035 | 0.0049 | 0.0066 | 0.0095 | 0.0124 | 75% |
| Cu–Cl | 2.327 | 1 | 0.0031 | 0.0034 | 0.0048 | 0.0065 | 0.0092 | 0.0120 | 76% |
| Cu–Cl | 2.332 | 1 | 0.0031 | 0.0036 | 0.0050 | 0.0068 | 0.0097 | 0.0127 | 76% |
| Cu–Cl | 2.334 | 1 | 0.0032 | 0.0036 | 0.0050 | 0.0068 | 0.0098 | 0.0128 | 76% |
| Cu–Cl | 2.334 | 1 | 0.0031 | 0.0035 | 0.0050 | 0.0068 | 0.0097 | 0.0127 | 75% |
| Cu–Cl | 2.337 | 1 | 0.0031 | 0.0036 | 0.0050 | 0.0069 | 0.0099 | 0.0129 | 75% |
| Cu–Cl | 2.340 | 1 | 0.0032 | 0.0036 | 0.0051 | 0.0070 | 0.0101 | 0.0132 | 75% |
| Cu–Cl | 2.640 | 1 | 0.0054 | 0.0076 | 0.0128 | 0.0184 | 0.0271 | 0.0359 | 48% |
| Cu–Cl | 2.660 | 1 | 0.0056 | 0.0081 | 0.0137 | 0.0199 | 0.0293 | 0.0389 | 46% |
| Cu–Cl | 2.706 | 1 | 0.0060 | 0.0093 | 0.0160 | 0.0234 | 0.0345 | 0.0458 | 40% |
| Cu–Cl | 2.711 | 1 | 0.0062 | 0.0095 | 0.0165 | 0.0240 | 0.0356 | 0.0472 | 40% |
| Cu–Cl | 2.713 | 1 | 0.0063 | 0.0097 | 0.0169 | 0.0247 | 0.0365 | 0.0485 | 39% |
| Cu–Cl | 2.745 | 1 | 0.0065 | 0.0105 | 0.0184 | 0.0269 | 0.0399 | 0.0529 | 34% |
| Cu–Cl | 2.772 | 1 | 0.0063 | 0.0098 | 0.0172 | 0.0251 | 0.0371 | 0.0493 | 36% |
| Cu–Cl | 2.781 | 1 | 0.0065 | 0.0101 | 0.0178 | 0.0259 | 0.0384 | 0.0510 | 34% |
| Zn–Cl | 2.386 | 1 | 0.0034 | 0.0041 | 0.0060 | 0.0084 | 0.0121 | 0.0159 | 73% |
| Zn–Cl | 2.390 | 1 | 0.0034 | 0.0041 | 0.0060 | 0.0083 | 0.0120 | 0.0158 | 72% |
| Zn–Cl | 2.395 | 1 | 0.0035 | 0.0042 | 0.0063 | 0.0087 | 0.0126 | 0.0166 | 73% |
| Zn–Cl | 2.396 | 1 | 0.0035 | 0.0041 | 0.0061 | 0.0085 | 0.0123 | 0.0161 | 72% |
| Zn–Cl | 2.431 | 1 | 0.0037 | 0.0045 | 0.0069 | 0.0096 | 0.0139 | 0.0183 | 69% |
| Zn–Cl | 2.432 | 1 | 0.0037 | 0.0045 | 0.0069 | 0.0096 | 0.0140 | 0.0184 | 68% |
| Zn–Cl | 2.432 | 1 | 0.0037 | 0.0046 | 0.0069 | 0.0097 | 0.0140 | 0.0185 | 68% |
| Zn–Cl | 2.435 | 1 | 0.0038 | 0.0048 | 0.0073 | 0.0103 | 0.0149 | 0.0197 | 68% |
| Zn–Cl | 2.438 | 1 | 0.0039 | 0.0048 | 0.0075 | 0.0105 | 0.0153 | 0.0201 | 67% |
| Zn–Cl | 2.439 | 1 | 0.0038 | 0.0048 | 0.0074 | 0.0105 | 0.0152 | 0.0200 | 66% |
| Zn–Cl | 2.439 | 1 | 0.0038 | 0.0047 | 0.0072 | 0.0101 | 0.0147 | 0.0193 | 67% |
| Zn–Cl | 2.443 | 1 | 0.0039 | 0.0049 | 0.0077 | 0.0108 | 0.0157 | 0.0207 | 65% |
| Zn–Cl | 2.445 | 1 | 0.0039 | 0.0049 | 0.0076 | 0.0107 | 0.0155 | 0.0205 | 66% |
| Zn–Cl | 2.445 | 1 | 0.0039 | 0.0049 | 0.0075 | 0.0106 | 0.0154 | 0.0203 | 65% |
| Zn–Cl | 2.449 | 1 | 0.0040 | 0.0050 | 0.0078 | 0.0109 | 0.0159 | 0.0210 | 65% |
| Zn–Cl | 2.449 | 1 | 0.0039 | 0.0049 | 0.0075 | 0.0106 | 0.0155 | 0.0204 | 67% |
| Zn–Cl | 2.450 | 1 | 0.0039 | 0.0050 | 0.0078 | 0.0110 | 0.0160 | 0.0211 | 64% |
| Zn–Cl | 2.451 | 1 | 0.0039 | 0.0049 | 0.0076 | 0.0107 | 0.0156 | 0.0205 | 66% |
| Zn–Cl | 2.452 | 1 | 0.0040 | 0.0050 | 0.0077 | 0.0108 | 0.0158 | 0.0208 | 65% |
| Zn–Cl | 2.457 | 1 | 0.0040 | 0.0051 | 0.0080 | 0.0112 | 0.0164 | 0.0216 | 65% |
| Zn–Cl | 2.458 | 1 | 0.0041 | 0.0053 | 0.0083 | 0.0118 | 0.0172 | 0.0227 | 64% |
| Zn–Cl | 2.470 | 1 | 0.0041 | 0.0053 | 0.0083 | 0.0118 | 0.0172 | 0.0227 | 63% |
| Zn–Cl | 2.473 | 1 | 0.0043 | 0.0056 | 0.0090 | 0.0128 | 0.0187 | 0.0247 | 62% |
| Zn–Cl | 2.474 | 1 | 0.0041 | 0.0053 | 0.0084 | 0.0120 | 0.0175 | 0.0231 | 64% |
| Zn–Cl | 2.475 | 1 | 0.0042 | 0.0054 | 0.0086 | 0.0122 | 0.0178 | 0.0235 | 63% |
| Zn–Cl | 2.480 | 1 | 0.0042 | 0.0055 | 0.0088 | 0.0125 | 0.0182 | 0.0241 | 62% |
| Zn–Cl | 2.482 | 1 | 0.0044 | 0.0059 | 0.0094 | 0.0134 | 0.0197 | 0.0260 | 61% |
| Zn–Cl | 2.488 | 1 | 0.0044 | 0.0060 | 0.0097 | 0.0139 | 0.0204 | 0.0269 | 59% |
| Zn–Cl | 2.491 | 1 | 0.0045 | 0.0061 | 0.0099 | 0.0141 | 0.0207 | 0.0274 | 60% |
| Zn–Cl | 2.497 | 1 | 0.0046 | 0.0061 | 0.0099 | 0.0141 | 0.0207 | 0.0274 | 62% |
| Zn–Cl | 2.499 | 1 | 0.0046 | 0.0063 | 0.0103 | 0.0148 | 0.0217 | 0.0287 | 58% |
| Zn–Cl | 2.501 | 1 | 0.0046 | 0.0062 | 0.0101 | 0.0144 | 0.0212 | 0.0280 | 59% |
| Zn–Cl | 2.504 | 1 | 0.0046 | 0.0063 | 0.0103 | 0.0147 | 0.0215 | 0.0285 | 59% |
| Zn–Cl | 2.507 | 1 | 0.0046 | 0.0063 | 0.0102 | 0.0146 | 0.0214 | 0.0284 | 61% |
| Zn–Cl | 2.524 | 1 | 0.0048 | 0.0067 | 0.0111 | 0.0159 | 0.0234 | 0.0310 | 57% |
| Zn–Cl | 2.541 | 1 | 0.0052 | 0.0074 | 0.0125 | 0.0180 | 0.0265 | 0.0351 | 53% |

Where a shell is narrow, a measurement sees its thermal σ² and the static variance of its lengths added together. By kind, and split at any gap of over 0.2 Å, these are:

| Pair | Contacts in the primitive cell | Mean length (Å) | Static variance (Å²) | Thermal σ² at 20 K (Å²) | At 300 K | Range of lengths (Å) | Range of σ² at 300 K |
| --- | --- | --- | --- | --- | --- | --- | --- |
| Mn–Cl | 24 | 2.520 | 0.0005 | 0.0037 | 0.0088 | 2.471 to 2.561 | 0.0071 to 0.0104 |
| Ni–Cl | 24 | 2.407 | 0.0005 | 0.0035 | 0.0077 | 2.361 to 2.454 | 0.0061 to 0.0099 |
| Cu–Cl from 2.29 Å | 16 | 2.315 | 0.0003 | 0.0030 | 0.0062 | 2.295 to 2.340 | 0.0055 to 0.0070 |
| Cu–Cl from 2.64 Å | 8 | 2.716 | 0.0022 | 0.0061 | 0.0235 | 2.640 to 2.781 | 0.0184 to 0.0269 |
| Zn–Cl | 36 | 2.459 | 0.0013 | 0.0041 | 0.0117 | 2.386 to 2.541 | 0.0083 to 0.0180 |

#### Pair distribution

Every pair within 13.5 Å adds a Gaussian of variance σ² at its distance. With ρᵢⱼ(r) the pairs of two elements per Å and per atom, each counted from both of its atoms, ρ the atoms per Å³ and w an element's weight, G(r) = Σ wᵢ·wⱼ·ρᵢⱼ(r)/(⟨w⟩²·r) − 4πr·ρ. Here ρ = 1/20.989. For X-rays w is taken as the atomic number, and for neutrons it is the natural element's scattering length in pymatgen's table. That length is negative for Mn, whose pairs with the other elements give negative peaks. At 300 K, in 1/Å²:

| r (Å) | X-rays | neutrons |
| --- | --- | --- |
| 1.20 | −0.72 | −0.72 |
| 1.30 | −0.78 | −0.78 |
| 1.40 | −0.84 | −0.84 |
| 1.50 | −0.90 | −0.90 |
| 1.60 | −0.96 | −0.96 |
| 1.70 | −1.02 | −1.02 |
| 1.80 | −1.08 | −1.08 |
| 1.90 | −1.14 | −1.14 |
| 2.00 | −1.20 | −1.20 |
| 2.10 | −1.20 | −1.20 |
| 2.20 | −0.46 | −0.47 |
| 2.30 | 2.08 | 1.97 |
| 2.40 | 4.02 | 2.95 |
| 2.50 | 3.20 | 0.73 |
| 2.60 | 0.78 | −0.93 |
| 2.70 | −0.83 | −1.26 |
| 2.80 | −1.36 | −1.41 |
| 2.90 | −1.58 | −1.59 |
| 3.00 | −1.72 | −1.69 |
| 3.10 | −1.66 | −1.47 |
| 3.20 | −1.11 | −0.38 |
| 3.30 | 0.18 | 1.64 |
| 3.40 | 2.18 | 3.65 |
| 3.50 | 3.96 | 4.62 |
| 3.60 | 3.66 | 4.11 |
| 3.70 | 1.46 | 2.43 |
| 3.80 | −0.55 | 0.46 |
| 3.90 | −1.57 | −1.03 |
| 4.00 | −1.78 | −1.76 |
| 4.10 | −1.27 | −1.71 |
| 4.20 | −0.31 | −1.09 |
| 4.30 | 0.34 | −0.53 |
| 4.40 | 0.04 | −0.66 |
| 4.50 | −0.82 | −1.25 |
| 4.60 | −1.41 | −1.54 |
| 4.70 | −1.47 | −1.35 |
| 4.80 | −1.25 | −0.88 |
| 4.90 | −1.14 | −0.53 |
| 5.00 | −1.33 | −0.56 |
| 5.10 | −1.69 | −0.95 |
| 5.20 | −1.83 | −1.36 |
| 5.30 | −1.33 | −1.37 |
| 5.40 | −0.07 | −0.85 |
| 5.50 | 1.39 | −0.06 |
| 5.60 | 2.10 | 0.48 |
| 5.70 | 1.77 | 0.62 |
| 5.80 | 1.18 | 0.84 |
| 5.90 | 1.28 | 1.78 |
| 6.00 | 2.05 | 3.12 |
| 6.10 | 2.41 | 3.69 |
| 6.20 | 1.59 | 2.85 |
| 6.30 | 0.00 | 1.14 |
| 6.40 | −1.40 | −0.51 |
| 6.50 | −2.03 | −1.47 |
| 6.60 | −1.90 | −1.61 |
| 6.70 | −1.31 | −1.22 |
| 6.80 | −0.56 | −0.71 |
| 6.90 | 0.21 | −0.25 |
| 7.00 | 0.76 | 0.07 |
| 7.10 | 0.89 | 0.10 |
| 7.20 | 0.70 | −0.15 |
| 7.30 | 0.61 | −0.36 |
| 7.40 | 0.86 | −0.32 |
| 7.50 | 1.03 | −0.20 |
| 7.60 | 0.67 | −0.21 |
| 7.70 | −0.01 | −0.23 |
| 7.80 | −0.58 | −0.10 |
| 7.90 | −0.85 | −0.01 |
| 8.00 | −0.79 | −0.11 |

#### Kinetic energies and isotopes

An atom's kinetic energy K is half of its share of every mode's energy, and its mean force constant is its mass times its mean square angular frequency. K exceeds the classical 3kT/2 by an amount that, when hot, goes as the force constant over the mass, so among one element's sites the stiffest draws the heavy isotopes most. Modes too soft to count elsewhere are given their classical energy here. For a nominal isotope one unit heavier than the element's mean mass m, whether or not it has one, ln β = (K/kT − 3/2)/(m + 1), to first order in the mass. For the first site below at 300 K that is (41.622/25.852 − 1.5)/(35.45 + 1) = 3.02×10⁻³. Between two phases at equilibrium the difference of their 1000 ln β is the vibrational part of the fractionation, per thousand. In the heaviest elements the nucleus's size matters more.

| Element | Atoms | Nearest neighbour (Å) | K at 20 K (meV) | K at 300 K | K at 600 K | Force constant (N/m) | 1000 ln β at 300 K | At 600 K |
| --- | --- | --- | --- | --- | --- | --- | --- | --- |
| Cl | 1 | 2.386 | 17.308 | 41.622 | 79.000 | 82 | 3.02 | 0.77 |
| Cl | 1 | 2.390 | 18.182 | 41.853 | 79.117 | 88 | 3.26 | 0.83 |
| Cl | 1 | 2.392 | 18.078 | 41.814 | 79.097 | 87 | 3.22 | 0.82 |
| Cl | 1 | 2.340 | 17.809 | 41.752 | 79.066 | 85 | 3.16 | 0.80 |
| Cl | 1 | 2.326 | 17.438 | 41.650 | 79.014 | 82 | 3.05 | 0.77 |
| Cl | 1 | 2.389 | 17.943 | 41.772 | 79.076 | 86 | 3.18 | 0.81 |
| Cl | 1 | 2.429 | 17.949 | 41.767 | 79.072 | 86 | 3.17 | 0.80 |
| Cl | 1 | 2.458 | 17.265 | 41.558 | 78.966 | 80 | 2.95 | 0.75 |
| Cl | 1 | 2.297 | 17.489 | 41.743 | 79.063 | 85 | 3.15 | 0.80 |
| Cl | 1 | 2.435 | 17.739 | 41.702 | 79.039 | 84 | 3.10 | 0.79 |
| Cl | 1 | 2.392 | 18.188 | 41.848 | 79.114 | 88 | 3.26 | 0.83 |
| Cl | 1 | 2.334 | 17.668 | 41.700 | 79.039 | 84 | 3.10 | 0.79 |
| Cl | 1 | 2.332 | 17.886 | 41.781 | 79.081 | 86 | 3.19 | 0.81 |
| Cl | 1 | 2.397 | 17.933 | 41.768 | 79.073 | 86 | 3.17 | 0.80 |
| Cl | 1 | 2.429 | 17.906 | 41.748 | 79.063 | 85 | 3.15 | 0.80 |
| Cl | 1 | 2.361 | 17.704 | 41.737 | 79.059 | 85 | 3.14 | 0.80 |
| Cl | 1 | 2.321 | 17.869 | 41.782 | 79.081 | 86 | 3.19 | 0.81 |
| Cl | 1 | 2.425 | 17.898 | 41.748 | 79.063 | 85 | 3.15 | 0.80 |
| Cl | 1 | 2.393 | 17.911 | 41.765 | 79.072 | 86 | 3.17 | 0.80 |
| Cl | 1 | 2.308 | 17.412 | 41.718 | 79.050 | 84 | 3.12 | 0.79 |
| Cl | 1 | 2.419 | 17.584 | 41.649 | 79.012 | 82 | 3.05 | 0.77 |
| Cl | 1 | 2.397 | 17.922 | 41.761 | 79.069 | 85 | 3.17 | 0.80 |
| Cl | 1 | 2.403 | 17.781 | 41.726 | 79.052 | 85 | 3.13 | 0.79 |
| Cl | 1 | 2.334 | 18.033 | 41.812 | 79.096 | 87 | 3.22 | 0.82 |
| Cl | 1 | 2.337 | 18.239 | 41.885 | 79.134 | 89 | 3.30 | 0.84 |
| Cl | 1 | 2.425 | 18.001 | 41.786 | 79.082 | 86 | 3.19 | 0.81 |
| Cl | 1 | 2.400 | 17.796 | 41.715 | 79.046 | 84 | 3.12 | 0.79 |
| Cl | 1 | 2.327 | 18.517 | 41.985 | 79.186 | 92 | 3.40 | 0.86 |
| Cl | 1 | 2.297 | 17.940 | 41.958 | 79.176 | 92 | 3.37 | 0.86 |
| Cl | 1 | 2.404 | 17.754 | 41.703 | 79.040 | 84 | 3.10 | 0.79 |
| Cl | 1 | 2.400 | 17.990 | 41.782 | 79.080 | 86 | 3.19 | 0.81 |
| Cl | 1 | 2.302 | 17.780 | 41.818 | 79.101 | 87 | 3.23 | 0.82 |
| Cl | 1 | 2.295 | 18.227 | 41.979 | 79.185 | 92 | 3.40 | 0.86 |
| Cl | 1 | 2.402 | 17.735 | 41.712 | 79.045 | 84 | 3.11 | 0.79 |
| Cl | 1 | 2.431 | 17.752 | 41.706 | 79.041 | 84 | 3.11 | 0.79 |
| Cl | 1 | 2.295 | 18.111 | 42.004 | 79.199 | 93 | 3.42 | 0.87 |
| Mn | 1 | 2.471 | 14.615 | 41.033 | 78.701 | 100 | 1.56 | 0.40 |
| Mn | 1 | 2.495 | 14.650 | 41.043 | 78.706 | 101 | 1.57 | 0.40 |
| Mn | 1 | 2.510 | 14.393 | 40.954 | 78.660 | 97 | 1.51 | 0.38 |
| Mn | 1 | 2.498 | 14.682 | 41.048 | 78.709 | 101 | 1.57 | 0.40 |
| Ni | 1 | 2.390 | 16.255 | 41.418 | 78.896 | 125 | 1.71 | 0.43 |
| Ni | 1 | 2.393 | 16.241 | 41.412 | 78.893 | 125 | 1.71 | 0.43 |
| Ni | 1 | 2.389 | 16.302 | 41.432 | 78.904 | 126 | 1.72 | 0.44 |
| Ni | 1 | 2.361 | 16.175 | 41.404 | 78.890 | 125 | 1.70 | 0.43 |
| Cu | 1 | 2.295 | 14.684 | 41.186 | 78.783 | 124 | 1.44 | 0.37 |
| Cu | 1 | 2.297 | 14.450 | 41.133 | 78.756 | 122 | 1.41 | 0.36 |
| Cu | 1 | 2.302 | 14.559 | 41.137 | 78.757 | 122 | 1.41 | 0.36 |
| Cu | 1 | 2.295 | 14.413 | 41.131 | 78.755 | 122 | 1.41 | 0.36 |
| Zn | 1 | 2.438 | 11.820 | 40.267 | 78.309 | 78 | 0.87 | 0.22 |
| Zn | 1 | 2.431 | 11.919 | 40.295 | 78.323 | 80 | 0.88 | 0.22 |
| Zn | 1 | 2.386 | 11.772 | 40.289 | 78.321 | 80 | 0.88 | 0.22 |
| Zn | 1 | 2.445 | 11.983 | 40.298 | 78.325 | 80 | 0.89 | 0.22 |
| Zn | 1 | 2.395 | 11.866 | 40.304 | 78.329 | 80 | 0.89 | 0.23 |
| Zn | 1 | 2.432 | 11.882 | 40.284 | 78.318 | 79 | 0.88 | 0.22 |

### Ordering F3-898

The phonons are the learned potential's, from a supercell of 324 atoms and a mesh of 8×8×6 wave vectors. Distances are those of its static structure, with no thermal expansion.

#### Near contacts

Each row is a set of contacts that symmetry makes equal, in the first shell of its two elements. Two elements are listed if their shortest distance is within 1.25 times the larger of their nearest-neighbour distances. A shell ends at the widest gap in their distances that begins within 1.35 times the shortest. σ² is in Å². The last column is the share of the two atoms' separate motion at 300 K that their moving together removes.

| Pair | Length (Å) | In the primitive cell | σ² at 20 K | σ² at 100 K | σ² at 200 K | σ² at 300 K | σ² at 450 K | σ² at 600 K | Correlation |
| --- | --- | --- | --- | --- | --- | --- | --- | --- | --- |
| Mn–Cl | 2.434 | 1 | 0.0030 | 0.0033 | 0.0045 | 0.0060 | 0.0086 | 0.0112 | 80% |
| Mn–Cl | 2.463 | 1 | 0.0033 | 0.0037 | 0.0051 | 0.0069 | 0.0099 | 0.0129 | 78% |
| Mn–Cl | 2.486 | 1 | 0.0034 | 0.0039 | 0.0055 | 0.0075 | 0.0107 | 0.0140 | 74% |
| Mn–Cl | 2.500 | 1 | 0.0035 | 0.0041 | 0.0059 | 0.0080 | 0.0116 | 0.0152 | 74% |
| Mn–Cl | 2.500 | 1 | 0.0035 | 0.0039 | 0.0056 | 0.0077 | 0.0110 | 0.0144 | 74% |
| Mn–Cl | 2.503 | 1 | 0.0036 | 0.0041 | 0.0059 | 0.0082 | 0.0118 | 0.0155 | 74% |
| Mn–Cl | 2.506 | 1 | 0.0035 | 0.0041 | 0.0060 | 0.0082 | 0.0118 | 0.0155 | 74% |
| Mn–Cl | 2.509 | 1 | 0.0036 | 0.0042 | 0.0061 | 0.0084 | 0.0121 | 0.0159 | 74% |
| Mn–Cl | 2.510 | 1 | 0.0035 | 0.0041 | 0.0058 | 0.0080 | 0.0115 | 0.0151 | 74% |
| Mn–Cl | 2.514 | 1 | 0.0036 | 0.0042 | 0.0061 | 0.0084 | 0.0121 | 0.0159 | 72% |
| Mn–Cl | 2.515 | 1 | 0.0037 | 0.0043 | 0.0062 | 0.0086 | 0.0124 | 0.0163 | 72% |
| Mn–Cl | 2.516 | 1 | 0.0037 | 0.0043 | 0.0063 | 0.0087 | 0.0126 | 0.0165 | 71% |
| Mn–Cl | 2.519 | 1 | 0.0037 | 0.0044 | 0.0065 | 0.0090 | 0.0129 | 0.0170 | 72% |
| Mn–Cl | 2.521 | 1 | 0.0037 | 0.0043 | 0.0063 | 0.0087 | 0.0126 | 0.0165 | 73% |
| Mn–Cl | 2.522 | 1 | 0.0037 | 0.0044 | 0.0064 | 0.0089 | 0.0129 | 0.0170 | 70% |
| Mn–Cl | 2.522 | 1 | 0.0037 | 0.0043 | 0.0063 | 0.0087 | 0.0125 | 0.0164 | 73% |
| Mn–Cl | 2.524 | 1 | 0.0038 | 0.0044 | 0.0065 | 0.0090 | 0.0130 | 0.0171 | 72% |
| Mn–Cl | 2.524 | 1 | 0.0038 | 0.0045 | 0.0066 | 0.0091 | 0.0132 | 0.0174 | 72% |
| Mn–Cl | 2.526 | 1 | 0.0037 | 0.0043 | 0.0063 | 0.0087 | 0.0125 | 0.0164 | 72% |
| Mn–Cl | 2.536 | 1 | 0.0039 | 0.0046 | 0.0069 | 0.0096 | 0.0138 | 0.0182 | 71% |
| Mn–Cl | 2.540 | 1 | 0.0039 | 0.0047 | 0.0070 | 0.0098 | 0.0142 | 0.0186 | 70% |
| Mn–Cl | 2.543 | 1 | 0.0039 | 0.0047 | 0.0070 | 0.0098 | 0.0141 | 0.0186 | 71% |
| Mn–Cl | 2.555 | 1 | 0.0040 | 0.0049 | 0.0074 | 0.0103 | 0.0150 | 0.0198 | 69% |
| Mn–Cl | 2.588 | 1 | 0.0043 | 0.0054 | 0.0084 | 0.0118 | 0.0172 | 0.0227 | 65% |
| Ni–Cl | 2.352 | 1 | 0.0030 | 0.0033 | 0.0045 | 0.0060 | 0.0085 | 0.0111 | 77% |
| Ni–Cl | 2.356 | 1 | 0.0030 | 0.0033 | 0.0044 | 0.0059 | 0.0084 | 0.0110 | 77% |
| Ni–Cl | 2.357 | 1 | 0.0031 | 0.0033 | 0.0045 | 0.0060 | 0.0086 | 0.0112 | 77% |
| Ni–Cl | 2.369 | 1 | 0.0032 | 0.0035 | 0.0048 | 0.0064 | 0.0092 | 0.0120 | 75% |
| Ni–Cl | 2.389 | 1 | 0.0033 | 0.0036 | 0.0051 | 0.0069 | 0.0099 | 0.0130 | 73% |
| Ni–Cl | 2.396 | 1 | 0.0034 | 0.0038 | 0.0053 | 0.0072 | 0.0103 | 0.0135 | 72% |
| Ni–Cl | 2.397 | 1 | 0.0033 | 0.0037 | 0.0053 | 0.0072 | 0.0103 | 0.0135 | 71% |
| Ni–Cl | 2.399 | 1 | 0.0034 | 0.0038 | 0.0054 | 0.0073 | 0.0105 | 0.0138 | 71% |
| Ni–Cl | 2.401 | 1 | 0.0034 | 0.0039 | 0.0055 | 0.0075 | 0.0108 | 0.0142 | 71% |
| Ni–Cl | 2.401 | 1 | 0.0034 | 0.0038 | 0.0053 | 0.0072 | 0.0103 | 0.0136 | 71% |
| Ni–Cl | 2.402 | 1 | 0.0035 | 0.0039 | 0.0055 | 0.0076 | 0.0108 | 0.0142 | 71% |
| Ni–Cl | 2.406 | 1 | 0.0035 | 0.0039 | 0.0055 | 0.0075 | 0.0108 | 0.0142 | 71% |
| Ni–Cl | 2.410 | 1 | 0.0035 | 0.0039 | 0.0056 | 0.0076 | 0.0110 | 0.0144 | 71% |
| Ni–Cl | 2.412 | 1 | 0.0035 | 0.0040 | 0.0058 | 0.0080 | 0.0115 | 0.0151 | 70% |
| Ni–Cl | 2.414 | 1 | 0.0036 | 0.0040 | 0.0058 | 0.0080 | 0.0115 | 0.0151 | 70% |
| Ni–Cl | 2.415 | 1 | 0.0036 | 0.0040 | 0.0058 | 0.0079 | 0.0114 | 0.0149 | 70% |
| Ni–Cl | 2.421 | 1 | 0.0036 | 0.0042 | 0.0060 | 0.0083 | 0.0120 | 0.0157 | 69% |
| Ni–Cl | 2.422 | 1 | 0.0036 | 0.0042 | 0.0061 | 0.0084 | 0.0120 | 0.0158 | 68% |
| Ni–Cl | 2.435 | 1 | 0.0038 | 0.0043 | 0.0063 | 0.0088 | 0.0127 | 0.0167 | 69% |
| Ni–Cl | 2.438 | 1 | 0.0038 | 0.0043 | 0.0064 | 0.0089 | 0.0128 | 0.0168 | 68% |
| Ni–Cl | 2.451 | 1 | 0.0040 | 0.0047 | 0.0070 | 0.0098 | 0.0142 | 0.0187 | 65% |
| Ni–Cl | 2.457 | 1 | 0.0041 | 0.0048 | 0.0073 | 0.0102 | 0.0148 | 0.0195 | 65% |
| Ni–Cl | 2.459 | 1 | 0.0041 | 0.0049 | 0.0074 | 0.0103 | 0.0150 | 0.0198 | 66% |
| Ni–Cl | 2.479 | 1 | 0.0043 | 0.0053 | 0.0082 | 0.0116 | 0.0169 | 0.0223 | 60% |
| Cu–Cl | 2.286 | 1 | 0.0028 | 0.0030 | 0.0040 | 0.0053 | 0.0075 | 0.0098 | 80% |
| Cu–Cl | 2.292 | 1 | 0.0028 | 0.0031 | 0.0041 | 0.0055 | 0.0078 | 0.0102 | 80% |
| Cu–Cl | 2.297 | 1 | 0.0029 | 0.0031 | 0.0042 | 0.0056 | 0.0080 | 0.0104 | 80% |
| Cu–Cl | 2.302 | 1 | 0.0029 | 0.0033 | 0.0044 | 0.0060 | 0.0085 | 0.0111 | 79% |
| Cu–Cl | 2.312 | 1 | 0.0030 | 0.0034 | 0.0047 | 0.0064 | 0.0091 | 0.0119 | 77% |
| Cu–Cl | 2.316 | 1 | 0.0030 | 0.0034 | 0.0048 | 0.0065 | 0.0092 | 0.0121 | 77% |
| Cu–Cl | 2.324 | 1 | 0.0031 | 0.0035 | 0.0048 | 0.0066 | 0.0094 | 0.0122 | 76% |
| Cu–Cl | 2.326 | 1 | 0.0031 | 0.0034 | 0.0048 | 0.0065 | 0.0093 | 0.0122 | 76% |
| Cu–Cl | 2.334 | 1 | 0.0032 | 0.0037 | 0.0053 | 0.0072 | 0.0104 | 0.0136 | 73% |
| Cu–Cl | 2.334 | 1 | 0.0031 | 0.0036 | 0.0050 | 0.0069 | 0.0098 | 0.0129 | 75% |
| Cu–Cl | 2.336 | 1 | 0.0031 | 0.0035 | 0.0049 | 0.0067 | 0.0096 | 0.0125 | 75% |
| Cu–Cl | 2.339 | 1 | 0.0032 | 0.0037 | 0.0053 | 0.0073 | 0.0105 | 0.0137 | 74% |
| Cu–Cl | 2.339 | 1 | 0.0032 | 0.0036 | 0.0052 | 0.0071 | 0.0101 | 0.0133 | 75% |
| Cu–Cl | 2.344 | 1 | 0.0033 | 0.0038 | 0.0055 | 0.0076 | 0.0109 | 0.0142 | 73% |
| Cu–Cl | 2.356 | 1 | 0.0034 | 0.0041 | 0.0059 | 0.0082 | 0.0119 | 0.0156 | 70% |
| Cu–Cl | 2.359 | 1 | 0.0034 | 0.0041 | 0.0060 | 0.0083 | 0.0120 | 0.0157 | 70% |
| Cu–Cl | 2.647 | 1 | 0.0055 | 0.0078 | 0.0132 | 0.0190 | 0.0281 | 0.0372 | 48% |
| Cu–Cl | 2.664 | 1 | 0.0057 | 0.0084 | 0.0144 | 0.0209 | 0.0308 | 0.0409 | 43% |
| Cu–Cl | 2.669 | 1 | 0.0057 | 0.0085 | 0.0145 | 0.0210 | 0.0310 | 0.0411 | 43% |
| Cu–Cl | 2.670 | 1 | 0.0057 | 0.0085 | 0.0146 | 0.0212 | 0.0313 | 0.0415 | 41% |
| Cu–Cl | 2.704 | 1 | 0.0059 | 0.0089 | 0.0153 | 0.0222 | 0.0328 | 0.0435 | 42% |
| Cu–Cl | 2.710 | 1 | 0.0061 | 0.0093 | 0.0161 | 0.0235 | 0.0347 | 0.0461 | 39% |
| Cu–Cl | 2.714 | 1 | 0.0061 | 0.0094 | 0.0164 | 0.0239 | 0.0353 | 0.0469 | 38% |
| Cu–Cl | 2.752 | 1 | 0.0064 | 0.0101 | 0.0177 | 0.0258 | 0.0382 | 0.0507 | 35% |
| Zn–Cl | 2.367 | 1 | 0.0032 | 0.0037 | 0.0052 | 0.0072 | 0.0103 | 0.0135 | 76% |
| Zn–Cl | 2.383 | 1 | 0.0033 | 0.0039 | 0.0056 | 0.0077 | 0.0111 | 0.0145 | 75% |
| Zn–Cl | 2.385 | 1 | 0.0034 | 0.0041 | 0.0059 | 0.0082 | 0.0119 | 0.0156 | 76% |
| Zn–Cl | 2.388 | 1 | 0.0034 | 0.0041 | 0.0060 | 0.0083 | 0.0120 | 0.0158 | 74% |
| Zn–Cl | 2.391 | 1 | 0.0034 | 0.0040 | 0.0058 | 0.0080 | 0.0116 | 0.0152 | 75% |
| Zn–Cl | 2.395 | 1 | 0.0035 | 0.0041 | 0.0061 | 0.0085 | 0.0123 | 0.0162 | 72% |
| Zn–Cl | 2.435 | 1 | 0.0038 | 0.0047 | 0.0073 | 0.0102 | 0.0148 | 0.0195 | 68% |
| Zn–Cl | 2.435 | 1 | 0.0038 | 0.0048 | 0.0075 | 0.0105 | 0.0153 | 0.0201 | 65% |
| Zn–Cl | 2.436 | 1 | 0.0038 | 0.0048 | 0.0074 | 0.0104 | 0.0151 | 0.0199 | 65% |
| Zn–Cl | 2.437 | 1 | 0.0039 | 0.0048 | 0.0075 | 0.0105 | 0.0153 | 0.0201 | 67% |
| Zn–Cl | 2.438 | 1 | 0.0039 | 0.0050 | 0.0077 | 0.0108 | 0.0158 | 0.0208 | 66% |
| Zn–Cl | 2.441 | 1 | 0.0039 | 0.0049 | 0.0075 | 0.0106 | 0.0154 | 0.0203 | 66% |
| Zn–Cl | 2.444 | 1 | 0.0040 | 0.0050 | 0.0077 | 0.0108 | 0.0158 | 0.0208 | 67% |
| Zn–Cl | 2.446 | 1 | 0.0039 | 0.0048 | 0.0075 | 0.0105 | 0.0153 | 0.0202 | 66% |
| Zn–Cl | 2.446 | 1 | 0.0040 | 0.0050 | 0.0078 | 0.0110 | 0.0160 | 0.0211 | 67% |
| Zn–Cl | 2.452 | 1 | 0.0040 | 0.0050 | 0.0078 | 0.0111 | 0.0161 | 0.0212 | 65% |
| Zn–Cl | 2.459 | 1 | 0.0041 | 0.0055 | 0.0088 | 0.0125 | 0.0182 | 0.0241 | 62% |
| Zn–Cl | 2.463 | 1 | 0.0040 | 0.0052 | 0.0081 | 0.0115 | 0.0168 | 0.0222 | 63% |
| Zn–Cl | 2.464 | 1 | 0.0041 | 0.0053 | 0.0083 | 0.0117 | 0.0171 | 0.0226 | 63% |
| Zn–Cl | 2.465 | 1 | 0.0042 | 0.0053 | 0.0084 | 0.0119 | 0.0174 | 0.0230 | 64% |
| Zn–Cl | 2.467 | 1 | 0.0041 | 0.0052 | 0.0082 | 0.0116 | 0.0169 | 0.0223 | 65% |
| Zn–Cl | 2.470 | 1 | 0.0042 | 0.0056 | 0.0088 | 0.0126 | 0.0184 | 0.0243 | 62% |
| Zn–Cl | 2.473 | 1 | 0.0041 | 0.0054 | 0.0085 | 0.0121 | 0.0176 | 0.0233 | 63% |
| Zn–Cl | 2.474 | 1 | 0.0043 | 0.0056 | 0.0090 | 0.0128 | 0.0187 | 0.0247 | 63% |
| Zn–Cl | 2.475 | 1 | 0.0042 | 0.0055 | 0.0088 | 0.0126 | 0.0183 | 0.0242 | 61% |
| Zn–Cl | 2.475 | 1 | 0.0042 | 0.0054 | 0.0085 | 0.0121 | 0.0176 | 0.0233 | 64% |
| Zn–Cl | 2.476 | 1 | 0.0044 | 0.0057 | 0.0092 | 0.0131 | 0.0191 | 0.0253 | 65% |
| Zn–Cl | 2.479 | 1 | 0.0043 | 0.0056 | 0.0090 | 0.0128 | 0.0187 | 0.0247 | 63% |
| Zn–Cl | 2.483 | 1 | 0.0045 | 0.0060 | 0.0097 | 0.0138 | 0.0203 | 0.0268 | 61% |
| Zn–Cl | 2.484 | 1 | 0.0045 | 0.0059 | 0.0095 | 0.0135 | 0.0198 | 0.0262 | 61% |
| Zn–Cl | 2.500 | 1 | 0.0045 | 0.0060 | 0.0098 | 0.0139 | 0.0204 | 0.0270 | 61% |
| Zn–Cl | 2.520 | 1 | 0.0049 | 0.0068 | 0.0112 | 0.0160 | 0.0236 | 0.0312 | 58% |
| Zn–Cl | 2.522 | 1 | 0.0049 | 0.0068 | 0.0112 | 0.0161 | 0.0237 | 0.0314 | 58% |
| Zn–Cl | 2.535 | 1 | 0.0052 | 0.0077 | 0.0131 | 0.0189 | 0.0279 | 0.0369 | 55% |
| Zn–Cl | 2.542 | 1 | 0.0053 | 0.0080 | 0.0137 | 0.0198 | 0.0292 | 0.0388 | 52% |
| Zn–Cl | 2.546 | 1 | 0.0051 | 0.0075 | 0.0126 | 0.0182 | 0.0268 | 0.0355 | 51% |

Where a shell is narrow, a measurement sees its thermal σ² and the static variance of its lengths added together. By kind, and split at any gap of over 0.2 Å, these are:

| Pair | Contacts in the primitive cell | Mean length (Å) | Static variance (Å²) | Thermal σ² at 20 K (Å²) | At 300 K | Range of lengths (Å) | Range of σ² at 300 K |
| --- | --- | --- | --- | --- | --- | --- | --- |
| Mn–Cl | 24 | 2.516 | 0.0008 | 0.0037 | 0.0087 | 2.434 to 2.588 | 0.0060 to 0.0118 |
| Ni–Cl | 24 | 2.410 | 0.0010 | 0.0035 | 0.0079 | 2.352 to 2.479 | 0.0059 to 0.0116 |
| Cu–Cl from 2.29 Å | 16 | 2.325 | 0.0005 | 0.0031 | 0.0067 | 2.286 to 2.359 | 0.0053 to 0.0083 |
| Cu–Cl from 2.65 Å | 8 | 2.691 | 0.0010 | 0.0059 | 0.0222 | 2.647 to 2.752 | 0.0190 to 0.0258 |
| Zn–Cl | 36 | 2.458 | 0.0019 | 0.0041 | 0.0120 | 2.367 to 2.546 | 0.0072 to 0.0198 |

#### Pair distribution

Every pair within 13.5 Å adds a Gaussian of variance σ² at its distance. With ρᵢⱼ(r) the pairs of two elements per Å and per atom, each counted from both of its atoms, ρ the atoms per Å³ and w an element's weight, G(r) = Σ wᵢ·wⱼ·ρᵢⱼ(r)/(⟨w⟩²·r) − 4πr·ρ. Here ρ = 1/21.008. For X-rays w is taken as the atomic number, and for neutrons it is the natural element's scattering length in pymatgen's table. That length is negative for Mn, whose pairs with the other elements give negative peaks. At 300 K, in 1/Å²:

| r (Å) | X-rays | neutrons |
| --- | --- | --- |
| 1.20 | −0.72 | −0.72 |
| 1.30 | −0.78 | −0.78 |
| 1.40 | −0.84 | −0.84 |
| 1.50 | −0.90 | −0.90 |
| 1.60 | −0.96 | −0.96 |
| 1.70 | −1.02 | −1.02 |
| 1.80 | −1.08 | −1.08 |
| 1.90 | −1.14 | −1.14 |
| 2.00 | −1.20 | −1.20 |
| 2.10 | −1.20 | −1.20 |
| 2.20 | −0.49 | −0.51 |
| 2.30 | 2.06 | 1.91 |
| 2.40 | 4.09 | 2.92 |
| 2.50 | 3.20 | 0.76 |
| 2.60 | 0.81 | −0.82 |
| 2.70 | −0.79 | −1.20 |
| 2.80 | −1.36 | −1.41 |
| 2.90 | −1.61 | −1.61 |
| 3.00 | −1.74 | −1.72 |
| 3.10 | −1.68 | −1.50 |
| 3.20 | −1.11 | −0.38 |
| 3.30 | 0.20 | 1.67 |
| 3.40 | 2.21 | 3.74 |
| 3.50 | 3.95 | 4.83 |
| 3.60 | 3.60 | 4.24 |
| 3.70 | 1.45 | 2.42 |
| 3.80 | −0.53 | 0.44 |
| 3.90 | −1.57 | −1.02 |
| 4.00 | −1.79 | −1.69 |
| 4.10 | −1.27 | −1.55 |
| 4.20 | −0.28 | −0.88 |
| 4.30 | 0.37 | −0.47 |
| 4.40 | 0.04 | −0.83 |
| 4.50 | −0.83 | −1.43 |
| 4.60 | −1.41 | −1.59 |
| 4.70 | −1.44 | −1.28 |
| 4.80 | −1.22 | −0.83 |
| 4.90 | −1.14 | −0.55 |
| 5.00 | −1.36 | −0.65 |
| 5.10 | −1.74 | −1.06 |
| 5.20 | −1.86 | −1.43 |
| 5.30 | −1.30 | −1.31 |
| 5.40 | −0.03 | −0.67 |
| 5.50 | 1.35 | 0.08 |
| 5.60 | 2.01 | 0.43 |
| 5.70 | 1.73 | 0.44 |
| 5.80 | 1.23 | 0.76 |
| 5.90 | 1.34 | 1.74 |
| 6.00 | 2.03 | 2.93 |
| 6.10 | 2.37 | 3.45 |
| 6.20 | 1.62 | 2.80 |
| 6.30 | 0.09 | 1.25 |
| 6.40 | −1.32 | −0.46 |
| 6.50 | −2.02 | −1.52 |
| 6.60 | −1.91 | −1.68 |
| 6.70 | −1.32 | −1.25 |
| 6.80 | −0.56 | −0.69 |
| 6.90 | 0.20 | −0.21 |
| 7.00 | 0.73 | 0.08 |
| 7.10 | 0.84 | 0.06 |
| 7.20 | 0.63 | −0.25 |
| 7.30 | 0.53 | −0.53 |
| 7.40 | 0.80 | −0.46 |
| 7.50 | 1.08 | −0.16 |
| 7.60 | 0.80 | −0.03 |
| 7.70 | 0.05 | −0.13 |
| 7.80 | −0.64 | −0.22 |
| 7.90 | −0.94 | −0.26 |
| 8.00 | −0.82 | −0.30 |

#### Kinetic energies and isotopes

An atom's kinetic energy K is half of its share of every mode's energy, and its mean force constant is its mass times its mean square angular frequency. K exceeds the classical 3kT/2 by an amount that, when hot, goes as the force constant over the mass, so among one element's sites the stiffest draws the heavy isotopes most. Modes too soft to count elsewhere are given their classical energy here. For a nominal isotope one unit heavier than the element's mean mass m, whether or not it has one, ln β = (K/kT − 3/2)/(m + 1), to first order in the mass. For the first site below at 300 K that is (41.711/25.852 − 1.5)/(35.45 + 1) = 3.11×10⁻³. Between two phases at equilibrium the difference of their 1000 ln β is the vibrational part of the fractionation, per thousand. In the heaviest elements the nucleus's size matters more.

| Element | Atoms | Nearest neighbour (Å) | K at 20 K (meV) | K at 300 K | K at 600 K | Force constant (N/m) | 1000 ln β at 300 K | At 600 K |
| --- | --- | --- | --- | --- | --- | --- | --- | --- |
| Cl | 1 | 2.422 | 17.778 | 41.711 | 79.044 | 84 | 3.11 | 0.79 |
| Cl | 1 | 2.297 | 17.853 | 41.876 | 79.132 | 89 | 3.29 | 0.84 |
| Cl | 1 | 2.302 | 17.451 | 41.734 | 79.059 | 85 | 3.14 | 0.80 |
| Cl | 1 | 2.421 | 17.866 | 41.736 | 79.057 | 85 | 3.14 | 0.80 |
| Cl | 1 | 2.484 | 17.051 | 41.493 | 78.932 | 78 | 2.88 | 0.73 |
| Cl | 1 | 2.339 | 17.758 | 41.741 | 79.060 | 85 | 3.14 | 0.80 |
| Cl | 1 | 2.324 | 17.969 | 41.817 | 79.099 | 87 | 3.22 | 0.82 |
| Cl | 1 | 2.437 | 17.354 | 41.580 | 78.977 | 80 | 2.97 | 0.75 |
| Cl | 1 | 2.401 | 17.771 | 41.711 | 79.044 | 84 | 3.11 | 0.79 |
| Cl | 1 | 2.344 | 17.389 | 41.623 | 79.000 | 82 | 3.02 | 0.77 |
| Cl | 1 | 2.292 | 17.879 | 41.883 | 79.136 | 89 | 3.29 | 0.84 |
| Cl | 1 | 2.476 | 17.532 | 41.649 | 79.012 | 82 | 3.05 | 0.77 |
| Cl | 1 | 2.312 | 18.064 | 41.860 | 79.122 | 88 | 3.27 | 0.83 |
| Cl | 1 | 2.438 | 17.213 | 41.546 | 78.960 | 79 | 2.94 | 0.74 |
| Cl | 1 | 2.334 | 17.505 | 41.666 | 79.022 | 83 | 3.07 | 0.78 |
| Cl | 1 | 2.367 | 17.913 | 41.825 | 79.104 | 88 | 3.23 | 0.82 |
| Cl | 1 | 2.412 | 17.918 | 41.773 | 79.076 | 86 | 3.18 | 0.81 |
| Cl | 1 | 2.334 | 18.132 | 41.853 | 79.118 | 88 | 3.26 | 0.83 |
| Cl | 1 | 2.357 | 17.791 | 41.778 | 79.080 | 86 | 3.18 | 0.81 |
| Cl | 1 | 2.356 | 17.380 | 41.615 | 78.995 | 81 | 3.01 | 0.76 |
| Cl | 1 | 2.402 | 17.660 | 41.676 | 79.026 | 83 | 3.08 | 0.78 |
| Cl | 1 | 2.414 | 17.634 | 41.665 | 79.020 | 83 | 3.06 | 0.78 |
| Cl | 1 | 2.441 | 17.462 | 41.619 | 78.997 | 81 | 3.02 | 0.76 |
| Cl | 1 | 2.389 | 18.502 | 41.950 | 79.167 | 91 | 3.37 | 0.85 |
| Cl | 1 | 2.359 | 17.918 | 41.781 | 79.081 | 86 | 3.19 | 0.81 |
| Cl | 1 | 2.326 | 17.938 | 41.812 | 79.097 | 87 | 3.22 | 0.82 |
| Cl | 1 | 2.446 | 17.226 | 41.547 | 78.960 | 79 | 2.94 | 0.74 |
| Cl | 1 | 2.396 | 18.594 | 41.969 | 79.176 | 92 | 3.39 | 0.86 |
| Cl | 1 | 2.352 | 18.025 | 41.897 | 79.143 | 90 | 3.31 | 0.84 |
| Cl | 1 | 2.385 | 17.336 | 41.641 | 79.009 | 82 | 3.04 | 0.77 |
| Cl | 1 | 2.339 | 18.390 | 41.943 | 79.164 | 91 | 3.36 | 0.85 |
| Cl | 1 | 2.316 | 17.847 | 41.773 | 79.077 | 86 | 3.18 | 0.81 |
| Cl | 1 | 2.401 | 18.530 | 41.941 | 79.162 | 91 | 3.36 | 0.85 |
| Cl | 1 | 2.286 | 18.540 | 42.085 | 79.240 | 95 | 3.51 | 0.89 |
| Cl | 1 | 2.336 | 18.092 | 41.840 | 79.111 | 88 | 3.25 | 0.83 |
| Cl | 1 | 2.406 | 18.442 | 41.923 | 79.152 | 90 | 3.34 | 0.85 |
| Mn | 1 | 2.506 | 14.658 | 41.045 | 78.707 | 101 | 1.57 | 0.40 |
| Mn | 1 | 2.486 | 14.821 | 41.100 | 78.736 | 103 | 1.61 | 0.41 |
| Mn | 1 | 2.434 | 14.742 | 41.095 | 78.734 | 103 | 1.60 | 0.41 |
| Mn | 1 | 2.463 | 14.673 | 41.049 | 78.709 | 101 | 1.57 | 0.40 |
| Ni | 1 | 2.356 | 16.114 | 41.396 | 78.886 | 124 | 1.70 | 0.43 |
| Ni | 1 | 2.396 | 16.106 | 41.349 | 78.861 | 122 | 1.67 | 0.42 |
| Ni | 1 | 2.352 | 15.972 | 41.337 | 78.855 | 122 | 1.66 | 0.42 |
| Ni | 1 | 2.369 | 16.137 | 41.372 | 78.873 | 123 | 1.68 | 0.43 |
| Cu | 1 | 2.286 | 14.473 | 41.107 | 78.742 | 120 | 1.40 | 0.36 |
| Cu | 1 | 2.302 | 14.416 | 41.075 | 78.725 | 118 | 1.38 | 0.35 |
| Cu | 1 | 2.312 | 14.221 | 41.007 | 78.690 | 115 | 1.34 | 0.34 |
| Cu | 1 | 2.292 | 14.613 | 41.191 | 78.786 | 125 | 1.45 | 0.37 |
| Zn | 1 | 2.383 | 11.940 | 40.355 | 78.355 | 83 | 0.92 | 0.23 |
| Zn | 1 | 2.388 | 11.905 | 40.325 | 78.339 | 82 | 0.90 | 0.23 |
| Zn | 1 | 2.435 | 11.763 | 40.252 | 78.301 | 78 | 0.86 | 0.22 |
| Zn | 1 | 2.367 | 11.929 | 40.322 | 78.338 | 81 | 0.90 | 0.23 |
| Zn | 1 | 2.435 | 11.880 | 40.279 | 78.315 | 79 | 0.87 | 0.22 |
| Zn | 1 | 2.385 | 11.793 | 40.274 | 78.313 | 79 | 0.87 | 0.22 |

### Ordering F3-1073

The phonons are the learned potential's, from a supercell of 324 atoms and a mesh of 8×8×6 wave vectors. Distances are those of its static structure, with no thermal expansion.

#### Near contacts

Each row is a set of contacts that symmetry makes equal, in the first shell of its two elements. Two elements are listed if their shortest distance is within 1.25 times the larger of their nearest-neighbour distances. A shell ends at the widest gap in their distances that begins within 1.35 times the shortest. σ² is in Å². The last column is the share of the two atoms' separate motion at 300 K that their moving together removes.

| Pair | Length (Å) | In the primitive cell | σ² at 20 K | σ² at 100 K | σ² at 200 K | σ² at 300 K | σ² at 450 K | σ² at 600 K | Correlation |
| --- | --- | --- | --- | --- | --- | --- | --- | --- | --- |
| Mn–Cl | 2.446 | 1 | 0.0032 | 0.0035 | 0.0048 | 0.0065 | 0.0093 | 0.0121 | 80% |
| Mn–Cl | 2.449 | 1 | 0.0032 | 0.0035 | 0.0049 | 0.0066 | 0.0094 | 0.0123 | 79% |
| Mn–Cl | 2.455 | 1 | 0.0032 | 0.0035 | 0.0049 | 0.0066 | 0.0094 | 0.0123 | 79% |
| Mn–Cl | 2.463 | 1 | 0.0033 | 0.0037 | 0.0051 | 0.0069 | 0.0098 | 0.0129 | 77% |
| Mn–Cl | 2.495 | 1 | 0.0034 | 0.0040 | 0.0058 | 0.0079 | 0.0114 | 0.0150 | 74% |
| Mn–Cl | 2.499 | 1 | 0.0035 | 0.0040 | 0.0058 | 0.0080 | 0.0115 | 0.0151 | 73% |
| Mn–Cl | 2.502 | 1 | 0.0035 | 0.0041 | 0.0059 | 0.0081 | 0.0116 | 0.0153 | 73% |
| Mn–Cl | 2.502 | 1 | 0.0035 | 0.0041 | 0.0058 | 0.0080 | 0.0115 | 0.0151 | 73% |
| Mn–Cl | 2.510 | 1 | 0.0036 | 0.0042 | 0.0061 | 0.0085 | 0.0122 | 0.0160 | 72% |
| Mn–Cl | 2.511 | 1 | 0.0036 | 0.0042 | 0.0061 | 0.0085 | 0.0122 | 0.0160 | 74% |
| Mn–Cl | 2.514 | 1 | 0.0036 | 0.0041 | 0.0060 | 0.0083 | 0.0119 | 0.0156 | 73% |
| Mn–Cl | 2.514 | 1 | 0.0036 | 0.0041 | 0.0060 | 0.0082 | 0.0118 | 0.0155 | 71% |
| Mn–Cl | 2.515 | 1 | 0.0036 | 0.0042 | 0.0062 | 0.0085 | 0.0122 | 0.0161 | 71% |
| Mn–Cl | 2.518 | 1 | 0.0037 | 0.0042 | 0.0062 | 0.0085 | 0.0123 | 0.0161 | 74% |
| Mn–Cl | 2.520 | 1 | 0.0037 | 0.0043 | 0.0062 | 0.0086 | 0.0123 | 0.0162 | 72% |
| Mn–Cl | 2.526 | 1 | 0.0037 | 0.0043 | 0.0063 | 0.0087 | 0.0125 | 0.0165 | 71% |
| Mn–Cl | 2.540 | 1 | 0.0039 | 0.0047 | 0.0070 | 0.0098 | 0.0142 | 0.0187 | 71% |
| Mn–Cl | 2.542 | 1 | 0.0039 | 0.0047 | 0.0070 | 0.0097 | 0.0140 | 0.0185 | 71% |
| Mn–Cl | 2.544 | 1 | 0.0039 | 0.0047 | 0.0070 | 0.0098 | 0.0142 | 0.0187 | 71% |
| Mn–Cl | 2.546 | 1 | 0.0039 | 0.0047 | 0.0071 | 0.0098 | 0.0143 | 0.0188 | 71% |
| Mn–Cl | 2.546 | 1 | 0.0040 | 0.0048 | 0.0073 | 0.0102 | 0.0148 | 0.0195 | 71% |
| Mn–Cl | 2.566 | 1 | 0.0041 | 0.0049 | 0.0075 | 0.0105 | 0.0152 | 0.0201 | 68% |
| Mn–Cl | 2.584 | 1 | 0.0043 | 0.0054 | 0.0084 | 0.0119 | 0.0174 | 0.0229 | 66% |
| Mn–Cl | 2.592 | 1 | 0.0044 | 0.0055 | 0.0085 | 0.0121 | 0.0176 | 0.0232 | 66% |
| Ni–Cl | 2.361 | 1 | 0.0031 | 0.0034 | 0.0046 | 0.0062 | 0.0088 | 0.0115 | 76% |
| Ni–Cl | 2.365 | 1 | 0.0031 | 0.0034 | 0.0047 | 0.0063 | 0.0090 | 0.0118 | 76% |
| Ni–Cl | 2.389 | 1 | 0.0033 | 0.0036 | 0.0051 | 0.0069 | 0.0098 | 0.0129 | 72% |
| Ni–Cl | 2.396 | 1 | 0.0034 | 0.0038 | 0.0053 | 0.0072 | 0.0103 | 0.0135 | 71% |
| Ni–Cl | 2.400 | 1 | 0.0034 | 0.0038 | 0.0053 | 0.0073 | 0.0104 | 0.0137 | 71% |
| Ni–Cl | 2.400 | 1 | 0.0034 | 0.0038 | 0.0054 | 0.0073 | 0.0105 | 0.0138 | 73% |
| Ni–Cl | 2.400 | 1 | 0.0034 | 0.0038 | 0.0054 | 0.0074 | 0.0106 | 0.0140 | 72% |
| Ni–Cl | 2.402 | 1 | 0.0034 | 0.0038 | 0.0055 | 0.0075 | 0.0107 | 0.0141 | 70% |
| Ni–Cl | 2.402 | 1 | 0.0034 | 0.0039 | 0.0055 | 0.0075 | 0.0107 | 0.0141 | 72% |
| Ni–Cl | 2.403 | 1 | 0.0035 | 0.0039 | 0.0056 | 0.0076 | 0.0110 | 0.0144 | 71% |
| Ni–Cl | 2.406 | 1 | 0.0035 | 0.0039 | 0.0056 | 0.0077 | 0.0110 | 0.0145 | 71% |
| Ni–Cl | 2.407 | 1 | 0.0035 | 0.0040 | 0.0057 | 0.0078 | 0.0112 | 0.0147 | 72% |
| Ni–Cl | 2.407 | 1 | 0.0035 | 0.0039 | 0.0056 | 0.0077 | 0.0110 | 0.0145 | 70% |
| Ni–Cl | 2.409 | 1 | 0.0035 | 0.0040 | 0.0057 | 0.0078 | 0.0112 | 0.0147 | 70% |
| Ni–Cl | 2.409 | 1 | 0.0035 | 0.0039 | 0.0056 | 0.0077 | 0.0111 | 0.0146 | 70% |
| Ni–Cl | 2.411 | 1 | 0.0035 | 0.0040 | 0.0058 | 0.0079 | 0.0114 | 0.0150 | 70% |
| Ni–Cl | 2.417 | 1 | 0.0036 | 0.0041 | 0.0059 | 0.0081 | 0.0117 | 0.0154 | 71% |
| Ni–Cl | 2.419 | 1 | 0.0035 | 0.0040 | 0.0058 | 0.0080 | 0.0116 | 0.0152 | 67% |
| Ni–Cl | 2.419 | 1 | 0.0036 | 0.0040 | 0.0058 | 0.0080 | 0.0116 | 0.0152 | 68% |
| Ni–Cl | 2.419 | 1 | 0.0036 | 0.0041 | 0.0059 | 0.0081 | 0.0117 | 0.0154 | 71% |
| Ni–Cl | 2.425 | 1 | 0.0037 | 0.0042 | 0.0062 | 0.0085 | 0.0123 | 0.0161 | 69% |
| Ni–Cl | 2.428 | 1 | 0.0037 | 0.0042 | 0.0062 | 0.0085 | 0.0123 | 0.0161 | 70% |
| Ni–Cl | 2.458 | 1 | 0.0040 | 0.0048 | 0.0072 | 0.0101 | 0.0147 | 0.0193 | 66% |
| Ni–Cl | 2.459 | 1 | 0.0041 | 0.0049 | 0.0074 | 0.0103 | 0.0150 | 0.0197 | 65% |
| Cu–Cl | 2.284 | 1 | 0.0028 | 0.0030 | 0.0040 | 0.0053 | 0.0075 | 0.0097 | 80% |
| Cu–Cl | 2.297 | 1 | 0.0029 | 0.0031 | 0.0042 | 0.0057 | 0.0080 | 0.0105 | 79% |
| Cu–Cl | 2.300 | 1 | 0.0029 | 0.0032 | 0.0043 | 0.0058 | 0.0082 | 0.0107 | 78% |
| Cu–Cl | 2.319 | 1 | 0.0031 | 0.0035 | 0.0048 | 0.0066 | 0.0094 | 0.0123 | 76% |
| Cu–Cl | 2.319 | 1 | 0.0031 | 0.0035 | 0.0049 | 0.0067 | 0.0095 | 0.0125 | 75% |
| Cu–Cl | 2.320 | 1 | 0.0030 | 0.0034 | 0.0047 | 0.0064 | 0.0091 | 0.0119 | 76% |
| Cu–Cl | 2.329 | 1 | 0.0032 | 0.0037 | 0.0052 | 0.0072 | 0.0103 | 0.0135 | 74% |
| Cu–Cl | 2.331 | 1 | 0.0031 | 0.0035 | 0.0050 | 0.0068 | 0.0097 | 0.0127 | 76% |
| Cu–Cl | 2.335 | 1 | 0.0032 | 0.0037 | 0.0053 | 0.0073 | 0.0105 | 0.0138 | 74% |
| Cu–Cl | 2.336 | 1 | 0.0032 | 0.0037 | 0.0053 | 0.0073 | 0.0104 | 0.0137 | 73% |
| Cu–Cl | 2.337 | 1 | 0.0032 | 0.0037 | 0.0052 | 0.0071 | 0.0101 | 0.0133 | 74% |
| Cu–Cl | 2.338 | 1 | 0.0032 | 0.0036 | 0.0050 | 0.0069 | 0.0099 | 0.0129 | 75% |
| Cu–Cl | 2.338 | 1 | 0.0033 | 0.0038 | 0.0054 | 0.0074 | 0.0106 | 0.0139 | 73% |
| Cu–Cl | 2.339 | 1 | 0.0032 | 0.0037 | 0.0053 | 0.0073 | 0.0105 | 0.0137 | 74% |
| Cu–Cl | 2.344 | 1 | 0.0033 | 0.0037 | 0.0053 | 0.0073 | 0.0105 | 0.0138 | 74% |
| Cu–Cl | 2.357 | 1 | 0.0034 | 0.0039 | 0.0056 | 0.0077 | 0.0110 | 0.0145 | 73% |
| Cu–Cl | 2.636 | 1 | 0.0054 | 0.0078 | 0.0132 | 0.0191 | 0.0282 | 0.0373 | 46% |
| Cu–Cl | 2.662 | 1 | 0.0055 | 0.0082 | 0.0139 | 0.0201 | 0.0297 | 0.0393 | 46% |
| Cu–Cl | 2.664 | 1 | 0.0057 | 0.0084 | 0.0144 | 0.0210 | 0.0309 | 0.0410 | 44% |
| Cu–Cl | 2.669 | 1 | 0.0058 | 0.0087 | 0.0149 | 0.0217 | 0.0320 | 0.0425 | 43% |
| Cu–Cl | 2.681 | 1 | 0.0058 | 0.0086 | 0.0147 | 0.0213 | 0.0315 | 0.0418 | 43% |
| Cu–Cl | 2.688 | 1 | 0.0061 | 0.0093 | 0.0162 | 0.0236 | 0.0349 | 0.0463 | 39% |
| Cu–Cl | 2.722 | 1 | 0.0061 | 0.0093 | 0.0162 | 0.0236 | 0.0349 | 0.0463 | 38% |
| Cu–Cl | 2.764 | 1 | 0.0065 | 0.0103 | 0.0182 | 0.0266 | 0.0394 | 0.0523 | 33% |
| Zn–Cl | 2.360 | 1 | 0.0031 | 0.0036 | 0.0052 | 0.0071 | 0.0101 | 0.0133 | 76% |
| Zn–Cl | 2.367 | 1 | 0.0033 | 0.0038 | 0.0055 | 0.0075 | 0.0108 | 0.0142 | 75% |
| Zn–Cl | 2.371 | 1 | 0.0033 | 0.0038 | 0.0054 | 0.0074 | 0.0106 | 0.0139 | 77% |
| Zn–Cl | 2.386 | 1 | 0.0034 | 0.0040 | 0.0059 | 0.0082 | 0.0118 | 0.0155 | 74% |
| Zn–Cl | 2.387 | 1 | 0.0034 | 0.0040 | 0.0059 | 0.0081 | 0.0117 | 0.0154 | 75% |
| Zn–Cl | 2.390 | 1 | 0.0035 | 0.0041 | 0.0060 | 0.0084 | 0.0121 | 0.0159 | 74% |
| Zn–Cl | 2.391 | 1 | 0.0034 | 0.0041 | 0.0060 | 0.0083 | 0.0120 | 0.0158 | 74% |
| Zn–Cl | 2.394 | 1 | 0.0034 | 0.0041 | 0.0060 | 0.0083 | 0.0120 | 0.0158 | 73% |
| Zn–Cl | 2.422 | 1 | 0.0037 | 0.0046 | 0.0069 | 0.0097 | 0.0141 | 0.0186 | 68% |
| Zn–Cl | 2.431 | 1 | 0.0038 | 0.0047 | 0.0073 | 0.0102 | 0.0148 | 0.0196 | 66% |
| Zn–Cl | 2.438 | 1 | 0.0039 | 0.0048 | 0.0073 | 0.0103 | 0.0150 | 0.0197 | 68% |
| Zn–Cl | 2.441 | 1 | 0.0039 | 0.0048 | 0.0074 | 0.0105 | 0.0152 | 0.0201 | 66% |
| Zn–Cl | 2.442 | 1 | 0.0039 | 0.0048 | 0.0075 | 0.0105 | 0.0153 | 0.0201 | 65% |
| Zn–Cl | 2.450 | 1 | 0.0040 | 0.0050 | 0.0077 | 0.0108 | 0.0158 | 0.0208 | 68% |
| Zn–Cl | 2.453 | 1 | 0.0040 | 0.0052 | 0.0081 | 0.0114 | 0.0167 | 0.0220 | 62% |
| Zn–Cl | 2.454 | 1 | 0.0040 | 0.0052 | 0.0082 | 0.0117 | 0.0170 | 0.0225 | 64% |
| Zn–Cl | 2.457 | 1 | 0.0040 | 0.0050 | 0.0078 | 0.0110 | 0.0160 | 0.0211 | 66% |
| Zn–Cl | 2.459 | 1 | 0.0042 | 0.0054 | 0.0086 | 0.0122 | 0.0178 | 0.0235 | 66% |
| Zn–Cl | 2.460 | 1 | 0.0040 | 0.0050 | 0.0079 | 0.0111 | 0.0162 | 0.0214 | 64% |
| Zn–Cl | 2.464 | 1 | 0.0043 | 0.0056 | 0.0090 | 0.0128 | 0.0187 | 0.0247 | 66% |
| Zn–Cl | 2.464 | 1 | 0.0040 | 0.0050 | 0.0078 | 0.0111 | 0.0161 | 0.0213 | 67% |
| Zn–Cl | 2.465 | 1 | 0.0042 | 0.0057 | 0.0091 | 0.0130 | 0.0190 | 0.0251 | 59% |
| Zn–Cl | 2.467 | 1 | 0.0042 | 0.0054 | 0.0086 | 0.0122 | 0.0178 | 0.0236 | 61% |
| Zn–Cl | 2.468 | 1 | 0.0042 | 0.0055 | 0.0088 | 0.0124 | 0.0182 | 0.0240 | 62% |
| Zn–Cl | 2.469 | 1 | 0.0041 | 0.0052 | 0.0081 | 0.0114 | 0.0166 | 0.0220 | 65% |
| Zn–Cl | 2.479 | 1 | 0.0044 | 0.0057 | 0.0092 | 0.0131 | 0.0191 | 0.0253 | 65% |
| Zn–Cl | 2.480 | 1 | 0.0042 | 0.0056 | 0.0089 | 0.0126 | 0.0184 | 0.0243 | 61% |
| Zn–Cl | 2.496 | 1 | 0.0045 | 0.0062 | 0.0101 | 0.0144 | 0.0211 | 0.0279 | 60% |
| Zn–Cl | 2.526 | 1 | 0.0050 | 0.0074 | 0.0125 | 0.0180 | 0.0266 | 0.0352 | 55% |
| Zn–Cl | 2.530 | 1 | 0.0049 | 0.0070 | 0.0117 | 0.0168 | 0.0248 | 0.0328 | 56% |
| Zn–Cl | 2.535 | 1 | 0.0051 | 0.0074 | 0.0125 | 0.0180 | 0.0266 | 0.0352 | 54% |
| Zn–Cl | 2.541 | 1 | 0.0052 | 0.0075 | 0.0127 | 0.0184 | 0.0271 | 0.0359 | 53% |
| Zn–Cl | 2.545 | 1 | 0.0052 | 0.0074 | 0.0125 | 0.0181 | 0.0266 | 0.0352 | 53% |
| Zn–Cl | 2.548 | 1 | 0.0052 | 0.0077 | 0.0130 | 0.0187 | 0.0276 | 0.0366 | 53% |
| Zn–Cl | 2.553 | 1 | 0.0054 | 0.0082 | 0.0140 | 0.0202 | 0.0299 | 0.0396 | 50% |
| Zn–Cl | 2.565 | 1 | 0.0056 | 0.0085 | 0.0146 | 0.0212 | 0.0313 | 0.0415 | 50% |

Where a shell is narrow, a measurement sees its thermal σ² and the static variance of its lengths added together. By kind, and split at any gap of over 0.2 Å, these are:

| Pair | Contacts in the primitive cell | Mean length (Å) | Static variance (Å²) | Thermal σ² at 20 K (Å²) | At 300 K | Range of lengths (Å) | Range of σ² at 300 K |
| --- | --- | --- | --- | --- | --- | --- | --- |
| Mn–Cl | 24 | 2.517 | 0.0014 | 0.0037 | 0.0088 | 2.446 to 2.592 | 0.0065 to 0.0121 |
| Ni–Cl | 24 | 2.409 | 0.0005 | 0.0035 | 0.0078 | 2.361 to 2.459 | 0.0062 to 0.0103 |
| Cu–Cl from 2.28 Å | 16 | 2.326 | 0.0003 | 0.0031 | 0.0068 | 2.284 to 2.357 | 0.0053 to 0.0077 |
| Cu–Cl from 2.64 Å | 8 | 2.686 | 0.0014 | 0.0059 | 0.0221 | 2.636 to 2.764 | 0.0191 to 0.0266 |
| Zn–Cl | 36 | 2.460 | 0.0032 | 0.0042 | 0.0124 | 2.360 to 2.565 | 0.0071 to 0.0212 |

#### Pair distribution

Every pair within 13.5 Å adds a Gaussian of variance σ² at its distance. With ρᵢⱼ(r) the pairs of two elements per Å and per atom, each counted from both of its atoms, ρ the atoms per Å³ and w an element's weight, G(r) = Σ wᵢ·wⱼ·ρᵢⱼ(r)/(⟨w⟩²·r) − 4πr·ρ. Here ρ = 1/21.002. For X-rays w is taken as the atomic number, and for neutrons it is the natural element's scattering length in pymatgen's table. That length is negative for Mn, whose pairs with the other elements give negative peaks. At 300 K, in 1/Å²:

| r (Å) | X-rays | neutrons |
| --- | --- | --- |
| 1.20 | −0.72 | −0.72 |
| 1.30 | −0.78 | −0.78 |
| 1.40 | −0.84 | −0.84 |
| 1.50 | −0.90 | −0.90 |
| 1.60 | −0.96 | −0.96 |
| 1.70 | −1.02 | −1.02 |
| 1.80 | −1.08 | −1.08 |
| 1.90 | −1.14 | −1.14 |
| 2.00 | −1.20 | −1.20 |
| 2.10 | −1.20 | −1.20 |
| 2.20 | −0.50 | −0.52 |
| 2.30 | 2.09 | 1.90 |
| 2.40 | 4.16 | 3.00 |
| 2.50 | 3.08 | 0.74 |
| 2.60 | 0.75 | −0.86 |
| 2.70 | −0.73 | −1.20 |
| 2.80 | −1.34 | −1.41 |
| 2.90 | −1.61 | −1.62 |
| 3.00 | −1.74 | −1.72 |
| 3.10 | −1.67 | −1.49 |
| 3.20 | −1.13 | −0.42 |
| 3.30 | 0.20 | 1.63 |
| 3.40 | 2.28 | 3.85 |
| 3.50 | 3.95 | 4.90 |
| 3.60 | 3.50 | 4.12 |
| 3.70 | 1.44 | 2.30 |
| 3.80 | −0.49 | 0.41 |
| 3.90 | −1.54 | −0.99 |
| 4.00 | −1.78 | −1.66 |
| 4.10 | −1.28 | −1.57 |
| 4.20 | −0.30 | −1.01 |
| 4.30 | 0.37 | −0.60 |
| 4.40 | 0.06 | −0.81 |
| 4.50 | −0.81 | −1.30 |
| 4.60 | −1.39 | −1.51 |
| 4.70 | −1.43 | −1.26 |
| 4.80 | −1.23 | −0.82 |
| 4.90 | −1.18 | −0.60 |
| 5.00 | −1.41 | −0.72 |
| 5.10 | −1.75 | −1.08 |
| 5.20 | −1.87 | −1.45 |
| 5.30 | −1.29 | −1.38 |
| 5.40 | 0.07 | −0.66 |
| 5.50 | 1.46 | 0.15 |
| 5.60 | 1.95 | 0.43 |
| 5.70 | 1.58 | 0.42 |
| 5.80 | 1.19 | 0.80 |
| 5.90 | 1.39 | 1.85 |
| 6.00 | 2.11 | 3.10 |
| 6.10 | 2.41 | 3.58 |
| 6.20 | 1.59 | 2.77 |
| 6.30 | 0.04 | 1.12 |
| 6.40 | −1.32 | −0.52 |
| 6.50 | −1.96 | −1.48 |
| 6.60 | −1.88 | −1.60 |
| 6.70 | −1.33 | −1.20 |
| 6.80 | −0.57 | −0.64 |
| 6.90 | 0.22 | −0.16 |
| 7.00 | 0.73 | 0.06 |
| 7.10 | 0.78 | −0.03 |
| 7.20 | 0.58 | −0.26 |
| 7.30 | 0.53 | −0.44 |
| 7.40 | 0.81 | −0.46 |
| 7.50 | 1.06 | −0.31 |
| 7.60 | 0.80 | −0.12 |
| 7.70 | 0.09 | −0.02 |
| 7.80 | −0.60 | −0.06 |
| 7.90 | −0.94 | −0.16 |
| 8.00 | −0.83 | −0.22 |

#### Kinetic energies and isotopes

An atom's kinetic energy K is half of its share of every mode's energy, and its mean force constant is its mass times its mean square angular frequency. K exceeds the classical 3kT/2 by an amount that, when hot, goes as the force constant over the mass, so among one element's sites the stiffest draws the heavy isotopes most. Modes too soft to count elsewhere are given their classical energy here. For a nominal isotope one unit heavier than the element's mean mass m, whether or not it has one, ln β = (K/kT − 3/2)/(m + 1), to first order in the mass. For the first site below at 300 K that is (41.757/25.852 − 1.5)/(35.45 + 1) = 3.16×10⁻³. Between two phases at equilibrium the difference of their 1000 ln β is the vibrational part of the fractionation, per thousand. In the heaviest elements the nucleus's size matters more.

| Element | Atoms | Nearest neighbour (Å) | K at 20 K (meV) | K at 300 K | K at 600 K | Force constant (N/m) | 1000 ln β at 300 K | At 600 K |
| --- | --- | --- | --- | --- | --- | --- | --- | --- |
| Cl | 1 | 2.337 | 17.760 | 41.757 | 79.069 | 85 | 3.16 | 0.80 |
| Cl | 1 | 2.406 | 17.774 | 41.713 | 79.045 | 84 | 3.11 | 0.79 |
| Cl | 1 | 2.428 | 17.553 | 41.641 | 79.008 | 82 | 3.04 | 0.77 |
| Cl | 1 | 2.297 | 17.556 | 41.773 | 79.079 | 86 | 3.18 | 0.81 |
| Cl | 1 | 2.464 | 17.298 | 41.574 | 78.974 | 80 | 2.97 | 0.75 |
| Cl | 1 | 2.446 | 17.140 | 41.617 | 78.998 | 81 | 3.01 | 0.77 |
| Cl | 1 | 2.331 | 17.977 | 41.804 | 79.092 | 87 | 3.21 | 0.82 |
| Cl | 1 | 2.300 | 18.087 | 41.884 | 79.135 | 89 | 3.30 | 0.84 |
| Cl | 1 | 2.339 | 17.649 | 41.703 | 79.040 | 84 | 3.10 | 0.79 |
| Cl | 1 | 2.336 | 17.982 | 41.813 | 79.097 | 87 | 3.22 | 0.82 |
| Cl | 1 | 2.400 | 18.385 | 41.903 | 79.142 | 90 | 3.32 | 0.84 |
| Cl | 1 | 2.367 | 17.433 | 41.683 | 79.032 | 83 | 3.08 | 0.78 |
| Cl | 1 | 2.284 | 17.855 | 41.886 | 79.138 | 89 | 3.30 | 0.84 |
| Cl | 1 | 2.386 | 17.161 | 41.602 | 78.990 | 81 | 3.00 | 0.76 |
| Cl | 1 | 2.335 | 17.726 | 41.752 | 79.067 | 85 | 3.16 | 0.80 |
| Cl | 1 | 2.338 | 18.129 | 41.843 | 79.112 | 88 | 3.25 | 0.83 |
| Cl | 1 | 2.360 | 17.995 | 41.864 | 79.124 | 89 | 3.27 | 0.83 |
| Cl | 1 | 2.319 | 17.851 | 41.808 | 79.095 | 87 | 3.22 | 0.82 |
| Cl | 1 | 2.338 | 17.476 | 41.647 | 79.012 | 82 | 3.04 | 0.77 |
| Cl | 1 | 2.357 | 17.752 | 41.725 | 79.052 | 84 | 3.13 | 0.79 |
| Cl | 1 | 2.320 | 18.174 | 41.882 | 79.133 | 89 | 3.29 | 0.84 |
| Cl | 1 | 2.329 | 17.614 | 41.703 | 79.041 | 84 | 3.10 | 0.79 |
| Cl | 1 | 2.387 | 17.540 | 41.694 | 79.036 | 84 | 3.09 | 0.79 |
| Cl | 1 | 2.389 | 18.583 | 41.972 | 79.178 | 92 | 3.39 | 0.86 |
| Cl | 1 | 2.425 | 17.714 | 41.690 | 79.033 | 83 | 3.09 | 0.78 |
| Cl | 1 | 2.407 | 17.743 | 41.703 | 79.040 | 84 | 3.10 | 0.79 |
| Cl | 1 | 2.319 | 17.762 | 41.779 | 79.081 | 86 | 3.19 | 0.81 |
| Cl | 1 | 2.403 | 17.981 | 41.780 | 79.079 | 86 | 3.19 | 0.81 |
| Cl | 1 | 2.409 | 17.639 | 41.665 | 79.020 | 83 | 3.06 | 0.78 |
| Cl | 1 | 2.344 | 17.988 | 41.812 | 79.097 | 87 | 3.22 | 0.82 |
| Cl | 1 | 2.365 | 17.998 | 41.843 | 79.113 | 88 | 3.25 | 0.83 |
| Cl | 1 | 2.438 | 17.376 | 41.591 | 78.982 | 81 | 2.99 | 0.76 |
| Cl | 1 | 2.402 | 18.283 | 41.870 | 79.126 | 89 | 3.28 | 0.83 |
| Cl | 1 | 2.396 | 18.547 | 41.959 | 79.171 | 91 | 3.38 | 0.86 |
| Cl | 1 | 2.400 | 18.026 | 41.795 | 79.087 | 86 | 3.20 | 0.81 |
| Cl | 1 | 2.402 | 17.909 | 41.761 | 79.070 | 85 | 3.17 | 0.80 |
| Mn | 1 | 2.449 | 14.694 | 41.077 | 78.724 | 102 | 1.59 | 0.40 |
| Mn | 1 | 2.446 | 14.571 | 41.038 | 78.704 | 101 | 1.56 | 0.40 |
| Mn | 1 | 2.463 | 14.877 | 41.121 | 78.746 | 104 | 1.62 | 0.41 |
| Mn | 1 | 2.455 | 14.561 | 41.018 | 78.693 | 100 | 1.55 | 0.39 |
| Ni | 1 | 2.365 | 16.051 | 41.344 | 78.858 | 122 | 1.66 | 0.42 |
| Ni | 1 | 2.361 | 16.253 | 41.420 | 78.898 | 126 | 1.71 | 0.43 |
| Ni | 1 | 2.402 | 16.060 | 41.334 | 78.853 | 121 | 1.66 | 0.42 |
| Ni | 1 | 2.400 | 16.264 | 41.409 | 78.892 | 125 | 1.70 | 0.43 |
| Cu | 1 | 2.284 | 14.475 | 41.142 | 78.760 | 122 | 1.42 | 0.36 |
| Cu | 1 | 2.297 | 14.462 | 41.104 | 78.740 | 120 | 1.39 | 0.35 |
| Cu | 1 | 2.329 | 14.357 | 41.032 | 78.703 | 116 | 1.35 | 0.34 |
| Cu | 1 | 2.319 | 14.301 | 41.046 | 78.710 | 117 | 1.36 | 0.35 |
| Zn | 1 | 2.386 | 11.913 | 40.345 | 78.350 | 83 | 0.91 | 0.23 |
| Zn | 1 | 2.360 | 11.890 | 40.364 | 78.360 | 84 | 0.92 | 0.23 |
| Zn | 1 | 2.390 | 11.925 | 40.331 | 78.342 | 82 | 0.90 | 0.23 |
| Zn | 1 | 2.371 | 11.783 | 40.276 | 78.314 | 79 | 0.87 | 0.22 |
| Zn | 1 | 2.394 | 11.778 | 40.269 | 78.310 | 79 | 0.87 | 0.22 |
| Zn | 1 | 2.431 | 11.892 | 40.293 | 78.322 | 80 | 0.88 | 0.22 |

### Limits

As a test, six supercells were drawn from the harmonic phonons' own distribution of displacements, with zero-point motion. This is the rms force that the harmonic constants miss in them, as a share of the whole, at the first of 100, 300 and 600 K where it passes 40%. A large share need not shift an element's mean frequency much.

| T (K) | All atoms of ordering F3-279 | Cl | Zn | Mn | Cu | Ni |
| --- | --- | --- | --- | --- | --- | --- |
| 300 | 35% | 33% | 45% | 34% | 32% | 33% |
| 600 | 45% | 43% | 58% | 44% | 42% | 37% |

| T (K) | All atoms of ordering S1180 | Cl | Mn | Ni | Cu | Zn |
| --- | --- | --- | --- | --- | --- | --- |
| 300 | 33% | 32% | 36% | 30% | 28% | 42% |
| 600 | 47% | 45% | 43% | 43% | 49% | 58% |

| T (K) | All atoms of ordering F3-898 | Cl | Mn | Cu | Zn | Ni |
| --- | --- | --- | --- | --- | --- | --- |
| 600 | 46% | 45% | 43% | 51% | 53% | 39% |

| T (K) | All atoms of ordering F3-1073 | Cl | Zn | Ni | Mn | Cu |
| --- | --- | --- | --- | --- | --- | --- |
| 300 | 32% | 31% | 41% | 31% | 32% | 32% |
| 600 | 45% | 44% | 52% | 46% | 42% | 41% |

The motion is harmonic, so the peaks are symmetric. These values have no error bar of their own. The potential has no spins, so magnetic order, its heat capacity and its coupling to the lattice are left out. In ordering F3-279 45% of the rms force at 600 K isn't harmonic, so its values at that temperature and above are rough. For Zn in ordering F3-279 45% of the rms force isn't harmonic at 300 K, so that element's motion is rough from there. In ordering S1180 47% of the rms force at 600 K isn't harmonic, so its values at that temperature and above are rough. For Zn in ordering S1180 42% of the rms force isn't harmonic at 300 K, so that element's motion is rough from there. In ordering F3-898 46% of the rms force at 600 K isn't harmonic, so its values at that temperature and above are rough. In ordering F3-1073 45% of the rms force at 600 K isn't harmonic, so its values at that temperature and above are rough. For Zn in ordering F3-1073 41% of the rms force isn't harmonic at 300 K, so that element's motion is rough from there. No separate long-range electric term is added to the phonons, so the splitting of longitudinal from transverse optical modes is missing at Γ and rough near it.

## Optical properties of Mn2Zn3Cu2Ni2Cl18 in polymorph F3

Values are weighted means over 3 orderings of this polymorph, ordering F3-279 (P1) (54%), ordering S1180 (P1) (20%) and ordering F3-898 (P1) (20%), which together stand for 94% of its weight at 300 K. Each one's share includes the orderings that it stands for, which have no DFT of their own. Their spin orders differ, so the means and the spread mix the effect of that with the effect of the atoms' order.

### Ordering F3-279 (P1)

#### Set-up

The cell has 54 atoms, and these vectors in Å, which fix the axes x, y and z and all fractional coordinates: a₁ = (10.4630, 0.0023, -0.0004); a₂ = (5.2161, 9.3420, 0.0095); a₃ = (3.4786, 3.8110, 11.5681). The ground state is that of r²SCAN+rVV10 in VASP, at 600 eV on a 2×2×2 mesh, with 532 valence electrons. A Hubbard U − J of 1.7 eV on the d shell of Mn, 2.3 eV on the d shell of Ni and 3.3 eV on the d shell of Cu is added, as calculated in VASP for this composition (for Mn chosen within the range tried to match half of HSE06's gap; for Ni and Cu chosen within the range tried to match HSE06's moment), and the structure is kept as it was relaxed, without a U and with the relaxation's own spins. The spins are parallel, as in the relaxation, which need not be the lowest order.

```
       N       E                     dE             d eps       ncg     rms          rms(c)
DAV:   1     0.130892479548E+05    0.13089E+05   -0.21994E+05 15705   0.308E+03
DAV:   2     0.370745974981E+04   -0.93818E+04   -0.84950E+04 15315   0.122E+03
DAV:   3     0.466765234065E+03   -0.32407E+04   -0.29874E+04 18975   0.713E+02
DAV:   4    -0.381064076141E+03   -0.84783E+03   -0.75038E+03 22005   0.470E+02
DAV:   5    -0.562161315941E+03   -0.18110E+03   -0.16741E+03 21825   0.283E+02
DAV:   6    -0.607920626319E+03   -0.45759E+02   -0.44648E+02 22080   0.157E+02    0.616E+01
DAV:   7    -0.471957363200E+03    0.13596E+03   -0.42685E+02 20640   0.238E+02    0.691E+01
DAV:   8    -0.460010642377E+03    0.11947E+02   -0.77892E+01 20775   0.168E+02    0.211E+01
DAV:   9    -0.466601651502E+03   -0.65910E+01   -0.27449E+01 21825   0.522E+01    0.151E+01
DAV:  10    -0.468442629370E+03   -0.18410E+01   -0.11601E+01 21810   0.570E+01    0.792E+00
DAV:  11    -0.469248024743E+03   -0.80540E+00   -0.88348E+00 21840   0.280E+01    0.487E+00
DAV:  12    -0.469638893410E+03   -0.39087E+00   -0.25251E+00 20115   0.265E+01    0.298E+00
DAV:  13    -0.469755130182E+03   -0.11624E+00   -0.59408E-01 21795   0.713E+00    0.180E+00
DAV:  14    -0.469760414934E+03   -0.52848E-02   -0.16219E-01 21810   0.400E+00    0.917E-01
DAV:  15    -0.469767497481E+03   -0.70825E-02   -0.63342E-02 22080   0.207E+00    0.478E-01
DAV:  16    -0.469767193738E+03    0.30374E-03   -0.19255E-02 21150   0.232E+00    0.253E-01
DAV:  17    -0.469767141060E+03    0.52678E-04   -0.78480E-03 22065   0.836E-01    0.143E-01
DAV:  18    -0.469767423765E+03   -0.28270E-03   -0.26211E-03 21780   0.553E-01    0.973E-02
DAV:  19    -0.469767375010E+03    0.48754E-04   -0.82480E-04 18375   0.197E-01    0.636E-02
DAV:  20    -0.469767361256E+03    0.13755E-04   -0.33825E-04 16440   0.281E-01    0.288E-02
DAV:  21    -0.469767403637E+03   -0.42382E-04   -0.15957E-04 13860   0.137E-01    0.159E-02
DAV:  22    -0.469767441705E+03   -0.38068E-04   -0.47537E-05 10440   0.110E-01    0.955E-03
DAV:  23    -0.469767464415E+03   -0.22710E-04   -0.21710E-05  9840   0.687E-02    0.684E-03
DAV:  24    -0.469767476773E+03   -0.12358E-04   -0.20209E-05  9930   0.614E-02
   1 F= -.46976748E+03 E0= -.46976748E+03  d E =-.266880E-33  mag=    32.0004
```

Its density was then held while many empty bands were found on other meshes. ε₂ is the sum of the squared dipoles of all the vertical transitions at each energy, broadened by Gaussians of 0.1 eV, since tetrahedra need too much memory in so large a cell. This treats electrons and holes as independent, so it has no excitons, no local fields and no transitions that need a phonon. These are the optical run's main settings.

```
ENCUT = 600
NBANDS = 596
ISMEAR = 0
SIGMA = 0.1
ISPIN = 2
LDAU = True
LDAUL = -1 2 2 2 -1
LDAUU = 0.0 1.7 2.3 3.3 0.0
METAGGA = R2SCAN
LUSE_VDW = True
BPARAM = 11.95
CPARAM = 0.0093
ICHARG = 11
LOPTICS = True
OMEGAMAX = 120
NEDOS = 12001
CSHIFT = 1e-06
```

#### Convergence

On the 1×1×1 mesh VASP's real part begins with the static tensor:

```
  frequency dependent      REAL DIELECTRIC FUNCTION (independent particle, no local field effects) density-density
     E(ev)        X           Y           Z
    0.000000    4.259403    4.063769    3.675291
```

On the 2×2×1 mesh VASP's real part begins with the static tensor:

```
  frequency dependent      REAL DIELECTRIC FUNCTION (independent particle, no local field effects) density-density
     E(ev)        X           Y           Z
    0.000000    4.020355    3.784945    3.643461
```

| Mesh | Distinct points | Bands | Complete to (eV) | Least direct gap (eV) | ε₁(0) along x | Along y | Along z | Mean |
| --- | --- | --- | --- | --- | --- | --- | --- | --- |
| 1×1×1 | 1 | 600 | 23.55 | 1.815 | 4.259 | 4.063 | 3.675 | 3.999 |
| 2×2×1 | 4 | 600 | 23.22 | 1.815 | 4.020 | 3.785 | 3.643 | 3.816 |

A run is complete up to its top band's lowest level, measured from the valence top. VASP rounds the number of bands up to suit its processors, so two meshes can have unlike numbers. The finer mesh is the one used from here on. As a check, the static limit was also summed directly from the dipoles at the mesh's points, as ε = 1 + (8π e²/V) Σ w r²/ΔE, where r² is the squared dipole as a mean over x, y and z, with e² = 14.400 eV Å, V = 1130.22 Å³ and w each point's weight with its spins. That gives 3.816, against 3.816 from VASP. Up to 21 eV, where both runs are complete, this sum is 3.950 on the coarser mesh and 3.759 on the finer. The table shows how this sum and the oscillator strengths build up with the transitions' energy.

| Up to (eV) | ε₁(0) so far | Electrons' worth of strength |
| --- | --- | --- |
| 2 | 1.000 | 0.00 |
| 3 | 1.068 | 0.40 |
| 4 | 1.156 | 1.27 |
| 5 | 1.276 | 3.26 |
| 6 | 1.396 | 6.28 |
| 7 | 1.580 | 12.81 |
| 8 | 1.875 | 26.46 |
| 9 | 2.236 | 47.88 |
| 10 | 2.554 | 71.31 |
| 12 | 3.095 | 124.74 |
| 14 | 3.439 | 171.72 |
| 16 | 3.602 | 201.35 |
| 18 | 3.687 | 221.45 |
| 20 | 3.740 | 237.00 |
| 22 | 3.773 | 248.82 |
| 24 | 3.794 | 257.77 |
| 26 | 3.805 | 263.12 |
| 28 | 3.809 | 265.52 |
| 30 | 3.810 | 266.00 |
| all | 3.816 | 282.26 |

A complete set of bands would give about the cell's 532 electrons, so 250 are missing, all in transitions above 23.22 eV. One electron's strength at the energy ΔE adds (4π e² ħ²/mV)/ΔE² = 1.22 eV²/ΔE² to the static permittivity. So the permittivity here is too low, by at most 250 × 1.22/23.22² = 0.57, and by less as far as those transitions lie higher.

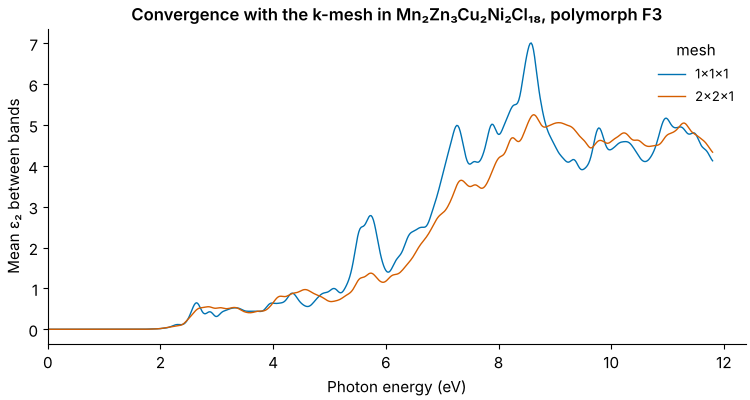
Ordering F3-279 (P1). The mean ε₂ of transitions between bands on each k-mesh, as calculated, with no shift and no further smoothing.

#### The gap

The band edges were sought on the finer mesh and in a further run at the held density, at Γ and at the points where the band edges lay without a U. These are VASP's levels in eV round the gap, where the edges and the least direct gap lie.

```
 spin component 1
 k-point     2 :       0.0000    0.0000    0.5000
  band No.  band energies     occupation
    281       2.3244      1.00000
    282       2.3838      1.00000
    283       6.8667      0.00000
    284       6.9550      0.00000
 spin component 2
 k-point     4 :       0.5000    0.5000    0.0000
  band No.  band energies     occupation
    249       1.5054      1.00000
    250       1.6201      1.00000
    251       3.5114      0.00000
    252       3.6600      0.00000
 spin component 2
 k-point     2 :       0.0000    0.0000    0.5000
  band No.  band energies     occupation
    249       1.6044      1.00000
    250       1.7330      1.00000
    251       3.5452      0.00000
    252       3.6975      0.00000
```

So r²SCAN+rVV10+U has the valence top at (0, 0, 0.5), spin 1 and the conduction bottom at (0.5, 0.5, 0), spin 2, and its gap is 3.5114 − 2.3838 = 1.128 eV. The least direct gap is 1.812 eV, at (0, 0, 0.5), spin 2.

A semilocal functional tends to make gaps too narrow, so the levels were calculated again in the hybrid HSE06, with no U. A gap needs fewer k-points than a spectrum does. It was run at 500 eV on a 2×2×1 mesh, with the points where the band edges lay without a U added at no weight where the mesh lacks them. r²SCAN+U was run first with the same settings and no rVV10, to give the starting orbitals and a gap to compare with.

```
 spin component 1
 k-point     1 :       0.0000    0.0000    0.0000
  band No.  band energies     occupation
    281       2.3051      1.00000
    282       2.3823      1.00000
    283       6.6671      0.00000
    284       7.0525      0.00000
 k-point     2 :       0.5000    0.0000    0.0000
  band No.  band energies     occupation
    281       2.2075      1.00000
    282       2.3157      1.00000
    283       6.8538      0.00000
    284       7.1001      0.00000
 k-point     3 :       0.0000    0.5000    0.0000
  band No.  band energies     occupation
    281       2.3100      1.00000
    282       2.3716      1.00000
    283       6.9283      0.00000
    284       7.1112      0.00000
 k-point     4 :       0.5000    0.5000    0.0000
  band No.  band energies     occupation
    281       2.2802      1.00000
    282       2.2910      1.00000
    283       6.8695      0.00000
    284       7.1282      0.00000
 k-point     5 :       0.0000    0.0000    0.5000
  band No.  band energies     occupation
    281       2.3263      1.00000
    282       2.3868      1.00000
    283       6.9044      0.00000
    284       6.9919      0.00000
 k-point     6 :       0.3333    0.3333    0.0000
  band No.  band energies     occupation
    281       2.2799      1.00000
    282       2.3104      1.00000
    283       6.8669      0.00000
    284       7.1182      0.00000
 spin component 2
 k-point     1 :       0.0000    0.0000    0.0000
  band No.  band energies     occupation
    249       1.6572      1.00000
    250       1.7311      1.00000
    251       3.5420      0.00000
    252       3.6959      0.00000
 k-point     2 :       0.5000    0.0000    0.0000
  band No.  band energies     occupation
    249       1.5976      1.00000
    250       1.6664      1.00000
    251       3.5174      0.00000
    252       3.6683      0.00000
 k-point     3 :       0.0000    0.5000    0.0000
  band No.  band energies     occupation
    249       1.4503      1.00000
    250       1.5598      1.00000
    251       3.5390      0.00000
    252       3.7020      0.00000
 k-point     4 :       0.5000    0.5000    0.0000
  band No.  band energies     occupation
    249       1.5118      1.00000
    250       1.6272      1.00000
    251       3.5127      0.00000
    252       3.6604      0.00000
 k-point     5 :       0.0000    0.0000    0.5000
  band No.  band energies     occupation
    249       1.6111      1.00000
    250       1.7380      1.00000
    251       3.5461      0.00000
    252       3.6972      0.00000
 k-point     6 :       0.3333    0.3333    0.0000
  band No.  band energies     occupation
    249       1.5652      1.00000
    250       1.6663      1.00000
    251       3.5195      0.00000
    252       3.6696      0.00000
```

Its gap is 3.5127 − 2.3868 = 1.126 eV, and its least direct gap among these few points 1.808 eV. The hybrid then took these settings and cycles.

```
ENCUT = 500
NBANDS = 304
ISPIN = 2
GGA = PE
LHFCALC = True
HFSCREEN = 0.20787
PRECFOCK = Fast
```

```
       N       E                     dE             d eps       ncg     rms          rms(c)
DAV:   1    -0.257719713618E+03   -0.25772E+03   -0.48635E+00 12320   0.396E+01    0.327E+00
DAV:   2    -0.257922138096E+03   -0.20242E+00   -0.21357E+00 14336   0.103E+01    0.359E+00
DAV:   3    -0.257924186554E+03   -0.20485E-02   -0.18722E-01 12432   0.745E+00    0.315E+00
DAV:   4    -0.257936536714E+03   -0.12350E-01   -0.10893E-01 12480   0.254E+00    0.245E+00
DAV:   5    -0.257937241826E+03   -0.70511E-03   -0.18287E-02 11040   0.221E+00    0.183E+00
DAV:   6    -0.257936246411E+03    0.99541E-03   -0.41709E-03  6480   0.161E+00    0.137E+00
DAV:   7    -0.257936165028E+03    0.81383E-04   -0.30451E-03  6048   0.684E-01
   1 F= -.25793617E+03 E0= -.25793617E+03  d E =-.119660E-27  mag=    32.0000
```

These are its levels at every point that was run.

```
 spin component 1
 k-point     1 :       0.0000    0.0000    0.0000
  band No.  band energies     occupation
    281       1.6715      1.00000
    282       1.7458      1.00000
    283       6.9238      0.00000
    284       7.4320      0.00000
 k-point     2 :       0.5000    0.0000    0.0000
  band No.  band energies     occupation
    281       1.5538      1.00000
    282       1.6676      1.00000
    283       7.2250      0.00000
    284       7.4569      0.00000
 k-point     3 :       0.0000    0.5000    0.0000
  band No.  band energies     occupation
    281       1.6765      1.00000
    282       1.7336      1.00000
    283       7.3081      0.00000
    284       7.4939      0.00000
 k-point     4 :       0.5000    0.5000    0.0000
  band No.  band energies     occupation
    281       1.6309      1.00000
    282       1.6458      1.00000
    283       7.2284      0.00000
    284       7.5226      0.00000
 k-point     5 :       0.0000    0.0000    0.5000
  band No.  band energies     occupation
    281       1.6933      1.00000
    282       1.7513      1.00000
    283       7.2235      0.00000
    284       7.3253      0.00000
 k-point     6 :       0.3333    0.3333    0.0000
  band No.  band energies     occupation
    281       1.6351      1.00000
    282       1.6637      1.00000
    283       7.2083      0.00000
    284       7.5092      0.00000
 spin component 2
 k-point     1 :       0.0000    0.0000    0.0000
  band No.  band energies     occupation
    249       1.0696      1.00000
    250       1.1482      1.00000
    251       3.8819      0.00000
    252       4.0504      0.00000
 k-point     2 :       0.5000    0.0000    0.0000
  band No.  band energies     occupation
    249       1.0081      1.00000
    250       1.0831      1.00000
    251       3.8553      0.00000
    252       4.0187      0.00000
 k-point     3 :       0.0000    0.5000    0.0000
  band No.  band energies     occupation
    249       0.8365      1.00000
    250       0.9612      1.00000
    251       3.8786      0.00000
    252       4.0550      0.00000
 k-point     4 :       0.5000    0.5000    0.0000
  band No.  band energies     occupation
    249       0.9049      1.00000
    250       1.0369      1.00000
    251       3.8506      0.00000
    252       4.0076      0.00000
 k-point     5 :       0.0000    0.0000    0.5000
  band No.  band energies     occupation
    249       1.0194      1.00000
    250       1.1568      1.00000
    251       3.8859      0.00000
    252       4.0510      0.00000
 k-point     6 :       0.3333    0.3333    0.0000
  band No.  band energies     occupation
    249       0.9681      1.00000
    250       1.0786      1.00000
    251       3.8578      0.00000
    252       4.0191      0.00000
```

The valence top lies at (0, 0, 0.5) in spin 1 and the conduction bottom at (0.5, 0.5, 0) in spin 2, so the gap is 3.8506 − 1.7513 = 2.099 eV. Among these points the least direct gap is 2.729 eV, at (0, 0, 0.5). At the same settings the hybrid thus changes the gap by +0.973 eV. Those settings, with no rVV10, a lower cutoff and fewer points, take the gap from r²SCAN+rVV10+U's 1.128 to 1.126 eV, which no error bar here covers. Against the gap of the spectrum's own bands, HSE06's lies 2.0993 − 1.1276 = 0.9717 eV higher. Moving all their empty levels up by that puts their least direct gap at 1.812 + 0.972 = 2.78 eV.

HSE06's gap in this composition was used in choosing U, so the two gaps aren't independent.

These are the gaps within each spin, from the levels of those two runs.

| Spin | r²SCAN+U (eV) | HSE06 (eV) | Change |
| --- | --- | --- | --- |
| 1 | 4.280 | 5.172 | +0.892 |
| 2 | 1.775 | 2.693 | +0.918 |

For an error bar both were run again on a 1×1×1 mesh. First r²SCAN+U, then HSE06:

```
 spin component 1
 k-point     2 :       0.0000    0.0000    0.5000
  band No.  band energies     occupation
    281       2.3331      1.00000
    282       2.3990      1.00000
    283       6.9092      0.00000
    284       6.9968      0.00000
 spin component 2
 k-point     3 :       0.3333    0.3333    0.0000
  band No.  band energies     occupation
    249       1.5870      1.00000
    250       1.6895      1.00000
    251       3.5253      0.00000
    252       3.6759      0.00000
```

```
 spin component 1
 k-point     2 :       0.0000    0.0000    0.5000
  band No.  band energies     occupation
    281       1.6883      1.00000
    282       1.7513      1.00000
    283       7.2420      0.00000
    284       7.3410      0.00000
 spin component 2
 k-point     3 :       0.3333    0.3333    0.0000
  band No.  band energies     occupation
    249       0.9840      1.00000
    250       1.0966      1.00000
    251       3.8604      0.00000
    252       4.0235      0.00000
```

Here the gaps are 3.5253 − 2.3990 = 1.126 eV and 3.8604 − 1.7513 = 2.109 eV, so the hybrid's change is +0.983 eV. HSE06's gaps on the two meshes differ by |2.0993 − 2.1091| = 0.0098 eV.

Spin–orbit coupling was left out, since without a U no p, d or f shell of arsenic or a heavier element makes up 5% of either band edge.

#### Which transitions are allowed

A transition's oscillator strength along an axis is f = ΔE |r|² / (ħ²/2m), with r the dipole between its two states, read from VASP's file WAVEDER. It is added up over degenerate levels, for one spin. ħ²/2m is 3.810 eV Å². Here and below, physical constants are CODATA's. V1 is the highest filled band and C1 the lowest empty one. Here a transition counts as allowed if f reaches 0.05 along some axis, as forbidden if it stays under 0.001, and as weak in between. These are the lowest at the points of the further run, among those from at most the 11 highest filled bands to at most the 7 lowest empty ones, with r²SCAN+rVV10+U's own energies.

At Γ:

| ΔE (eV) | Spin | From | To | r² along x, y, z (Å²) | f along x | f along y | f along z | Kind |
| --- | --- | --- | --- | --- | --- | --- | --- | --- |
| 1.815 | 2 | V1 (Cl p 54% and Cu d 41%) | C1 (Cu d 80% and Cl p 18%) | 0.0015, 0.0004, 0.0007 | 0.0007 | 0.0002 | 0.0003 | forbidden |
| 1.890 | 2 | V2 (Cl p 55% and Cu d 40%) | C1 (Cu d 80% and Cl p 18%) | 0.0016, 0.0012, 0.0060 | 0.0008 | 0.0006 | 0.0030 | weak |
| 1.970 | 2 | V1 (Cl p 54% and Cu d 41%) | C2 (Cu d 79% and Cl p 19%) | 0.0003, 0.0001, 0.0010 | 0.0002 | 0.0001 | 0.0005 | forbidden |
| 2.010 | 2 | V1 (Cl p 54% and Cu d 41%) | C3 (Cu d 79% and Cl p 20%) | 0.0000, 0.0006, 0.0002 | 0.0000 | 0.0003 | 0.0001 | forbidden |
| 2.030 | 2 | V1 (Cl p 54% and Cu d 41%) | C4 (Cu d 78% and Cl p 20%) | 0.0000, 0.0000, 0.0000 | 0.0000 | 0.0000 | 0.0000 | forbidden |
| 2.045 | 2 | V2 (Cl p 55% and Cu d 40%) | C2 (Cu d 79% and Cl p 19%) | 0.0005, 0.0011, 0.0038 | 0.0003 | 0.0006 | 0.0020 | weak |
| 2.055 | 2 | V3 (Cl p 53% and Cu d 41%) | C1 (Cu d 80% and Cl p 18%) | 0.0013, 0.0026, 0.0013 | 0.0007 | 0.0014 | 0.0007 | weak |
| 2.085 | 2 | V2 (Cl p 55% and Cu d 40%) | C3 (Cu d 79% and Cl p 20%) | 0.0018, 0.0041, 0.0000 | 0.0010 | 0.0023 | 0.0000 | weak |
| 2.104 | 2 | V2 (Cl p 55% and Cu d 40%) | C4 (Cu d 78% and Cl p 20%) | 0.0005, 0.0000, 0.0002 | 0.0003 | 0.0000 | 0.0001 | forbidden |
| 2.126 | 2 | V4 (Cl p 52% and Cu d 40%) | C1 (Cu d 80% and Cl p 18%) | 0.0009, 0.0025, 0.0023 | 0.0005 | 0.0014 | 0.0013 | weak |
| 2.210 | 2 | V3 (Cl p 53% and Cu d 41%) | C2 (Cu d 79% and Cl p 19%) | 0.0033, 0.0249, 0.0001 | 0.0019 | 0.0144 | 0.0000 | weak |
| 2.225 | 2 | V5 (Cl p 72% and Zn d 19%) | C1 (Cu d 80% and Cl p 18%) | 0.0000, 0.0003, 0.0000 | 0.0000 | 0.0002 | 0.0000 | forbidden |

At (0, 0, 0.5):

| ΔE (eV) | Spin | From | To | r² along x, y, z (Å²) | f along x | f along y | f along z | Kind |
| --- | --- | --- | --- | --- | --- | --- | --- | --- |
| 1.812 | 2 | V1 (Cl p 54% and Cu d 41%) | C1 (Cu d 80% and Cl p 18%) | 0.0008, 0.0002, 0.0000 | 0.0004 | 0.0001 | 0.0000 | forbidden |
| 1.941 | 2 | V2 (Cl p 54% and Cu d 39%) | C1 (Cu d 80% and Cl p 18%) | 0.0038, 0.0000, 0.0011 | 0.0019 | 0.0000 | 0.0006 | weak |
| 1.964 | 2 | V1 (Cl p 54% and Cu d 41%) | C2 (Cu d 79% and Cl p 19%) | 0.0006, 0.0002, 0.0000 | 0.0003 | 0.0001 | 0.0000 | forbidden |
| 1.982 | 2 | V1 (Cl p 54% and Cu d 41%) | C3 (Cu d 79% and Cl p 19%) | 0.0021, 0.0001, 0.0000 | 0.0011 | 0.0000 | 0.0000 | weak |
| 2.039 | 2 | V1 (Cl p 54% and Cu d 41%) | C4 (Cu d 78% and Cl p 21%) | 0.0000, 0.0000, 0.0001 | 0.0000 | 0.0000 | 0.0001 | forbidden |
| 2.074 | 2 | V3 (Cl p 54% and Cu d 42%) | C1 (Cu d 80% and Cl p 18%) | 0.0075, 0.0000, 0.0001 | 0.0041 | 0.0000 | 0.0001 | weak |
| 2.079 | 2 | V4 (Cl p 53% and Cu d 39%) | C1 (Cu d 80% and Cl p 18%) | 0.0080, 0.0002, 0.0011 | 0.0044 | 0.0001 | 0.0006 | weak |
| 2.093 | 2 | V2 (Cl p 54% and Cu d 39%) | C2 (Cu d 79% and Cl p 19%) | 0.0045, 0.0019, 0.0002 | 0.0025 | 0.0010 | 0.0001 | weak |
| 2.111 | 2 | V2 (Cl p 54% and Cu d 39%) | C3 (Cu d 79% and Cl p 19%) | 0.0007, 0.0049, 0.0000 | 0.0004 | 0.0027 | 0.0000 | weak |
| 2.167 | 2 | V2 (Cl p 54% and Cu d 39%) | C4 (Cu d 78% and Cl p 21%) | 0.0008, 0.0005, 0.0002 | 0.0005 | 0.0003 | 0.0001 | forbidden |
| 2.199 | 2 | V5 (Cl p 73% and Zn d 19%) | C1 (Cu d 80% and Cl p 18%) | 0.0000, 0.0002, 0.0006 | 0.0000 | 0.0001 | 0.0003 | forbidden |
| 2.226 | 2 | V3 (Cl p 54% and Cu d 42%) | C2 (Cu d 79% and Cl p 19%) | 0.0038, 0.0375, 0.0002 | 0.0022 | 0.0219 | 0.0001 | weak |

At (0.333, 0.333, 0):

| ΔE (eV) | Spin | From | To | r² along x, y, z (Å²) | f along x | f along y | f along z | Kind |
| --- | --- | --- | --- | --- | --- | --- | --- | --- |
| 1.858 | 2 | V1 (Cl p 55% and Cu d 40%) | C1 (Cu d 81% and Cl p 18%) | 0.0011, 0.0057, 0.0008 | 0.0006 | 0.0028 | 0.0004 | weak |
| 1.959 | 2 | V2 (Cl p 54% and Cu d 41%) | C1 (Cu d 81% and Cl p 18%) | 0.0013, 0.0002, 0.0020 | 0.0007 | 0.0001 | 0.0010 | weak |
| 2.010 | 2 | V1 (Cl p 55% and Cu d 40%) | C2 (Cu d 79% and Cl p 19%) | 0.0046, 0.0033, 0.0022 | 0.0024 | 0.0018 | 0.0012 | weak |
| 2.028 | 2 | V3 (Cl p 52% and Cu d 42%) | C1 (Cu d 81% and Cl p 18%) | 0.0028, 0.0026, 0.0011 | 0.0015 | 0.0014 | 0.0006 | weak |
| 2.047 | 2 | V1 (Cl p 55% and Cu d 40%) | C3 (Cu d 80% and Cl p 19%) | 0.0014, 0.0026, 0.0010 | 0.0008 | 0.0014 | 0.0005 | weak |
| 2.051 | 2 | V1 (Cl p 55% and Cu d 40%) | C4 (Cu d 79% and Cl p 19%) | 0.0045, 0.0137, 0.0011 | 0.0024 | 0.0074 | 0.0006 | weak |
| 2.082 | 2 | V4 (Cl p 55% and Cu d 39%) | C1 (Cu d 81% and Cl p 18%) | 0.0046, 0.0007, 0.0062 | 0.0025 | 0.0004 | 0.0034 | weak |
| 2.110 | 2 | V2 (Cl p 54% and Cu d 41%) | C2 (Cu d 79% and Cl p 19%) | 0.0046, 0.0052, 0.0002 | 0.0025 | 0.0029 | 0.0001 | weak |
| 2.148 | 2 | V2 (Cl p 54% and Cu d 41%) | C3 (Cu d 80% and Cl p 19%) | 0.0009, 0.0020, 0.0003 | 0.0005 | 0.0011 | 0.0002 | weak |
| 2.151 | 2 | V2 (Cl p 54% and Cu d 41%) | C4 (Cu d 79% and Cl p 19%) | 0.0141, 0.0129, 0.0002 | 0.0080 | 0.0073 | 0.0001 | weak |
| 2.180 | 2 | V3 (Cl p 52% and Cu d 42%) | C2 (Cu d 79% and Cl p 19%) | 0.0006, 0.0037, 0.0015 | 0.0003 | 0.0021 | 0.0008 | weak |
| 2.217 | 2 | V3 (Cl p 52% and Cu d 42%) | C3 (Cu d 80% and Cl p 19%) | 0.0022, 0.0052, 0.0004 | 0.0013 | 0.0030 | 0.0002 | weak |

The lowest transition, at (0, 0, 0.5), goes from Cl p 54% and Cu d 41% to Cu d 80% and Cl p 18%. It is forbidden. None of the transitions listed is allowed.

#### The spectrum

These are rows of VASP's imaginary part, every 0.1 eV and then every 0.5, on the 2×2×1 mesh, from just under the gap, before any shift.

```
  frequency dependent IMAGINARY DIELECTRIC FUNCTION (independent particle, no local field effects) density-density
     E(ev)      X         Y         Z
    1.600000    0.000012    0.000003    0.000007
    1.700000    0.000406    0.000138    0.000366
    1.800000    0.002373    0.001465    0.004583
    1.900000    0.004724    0.004946    0.013899
    2.000000    0.015198    0.013677    0.024862
    2.100000    0.038998    0.036174    0.036762
    2.200000    0.064405    0.089369    0.030233
    2.300000    0.098078    0.107336    0.047440
    2.400000    0.238258    0.076697    0.070682
    2.500000    0.514638    0.124903    0.156406
    2.600000    0.801105    0.224843    0.248036
    2.700000    0.921363    0.329964    0.297744
    2.800000    0.799329    0.396174    0.422226
    2.900000    0.755981    0.378679    0.498437
    3.000000    0.814083    0.311814    0.431892
    3.100000    0.894425    0.268100    0.394141
    3.200000    0.851189    0.257383    0.391753
    3.300000    0.977254    0.265958    0.352276
    3.400000    0.919276    0.236839    0.330743
    3.500000    0.726449    0.208483    0.344640
    3.600000    0.609798    0.235269    0.368341
    3.700000    0.631262    0.264760    0.399093
    3.800000    0.637321    0.280747    0.408490
    3.900000    0.721856    0.338885    0.437651
    4.000000    0.992364    0.472408    0.514747
    4.100000    1.231732    0.616778    0.552610
    4.200000    1.203671    0.638578    0.555990
    4.300000    1.174323    0.717368    0.645062
    4.400000    1.112021    0.811801    0.744328
    4.500000    1.230987    0.843290    0.750461
    4.600000    1.164980    0.914347    0.828059
    4.700000    1.046247    0.930584    0.722468
    4.800000    0.964731    0.850997    0.659920
    4.900000    0.928291    0.719433    0.611736
    5.000000    0.861939    0.596862    0.584755
    5.100000    0.827050    0.587846    0.672298
    5.200000    0.857414    0.609198    0.784052
    5.300000    0.890732    0.673405    0.937925
    5.400000    0.895157    0.777318    1.169847
    5.500000    1.075973    1.057246    1.410388
    5.600000    1.293912    1.245898    1.275124
    5.700000    1.693305    1.333231    1.052016
    5.800000    1.710822    1.285912    0.951308
    5.900000    1.333242    1.165591    1.014481
    6.000000    1.333440    1.189861    0.994269
    6.100000    1.529125    1.297968    1.085557
    6.200000    1.462817    1.434302    1.169705
    6.300000    1.563211    1.482374    1.337666
    6.400000    1.865243    1.691837    1.286456
    6.500000    2.149827    2.043935    1.236875
    6.600000    2.491753    2.342534    1.281172
    6.700000    2.775493    2.455129    1.474723
    6.800000    2.810602    2.643434    1.881280
    6.900000    2.912800    2.894302    2.236573
    7.000000    3.065660    3.015830    2.427659
    7.100000    3.246854    3.346269    2.439400
    7.200000    3.604307    3.834264    2.521151
    7.300000    3.968952    4.153541    2.729644
    7.400000    3.940656    4.086355    2.741053
    7.500000    3.718501    4.213809    2.532802
    7.600000    3.476513    4.427789    2.680018
    7.700000    3.371059    4.176965    2.788757
    7.800000    3.871382    4.183980    2.735171
    7.900000    4.241965    4.628891    2.876273
    8.000000    4.271007    5.126246    3.149081
    8.100000    4.495221    5.158593    3.191657
    8.200000    5.073179    5.657763    3.068209
    8.300000    5.216045    5.666396    3.074701
    8.400000    5.201435    5.478848    3.296018
    8.500000    5.559473    5.368980    3.977448
    8.600000    5.912483    5.242768    4.574111
    8.700000    5.761120    5.110979    4.592525
    8.800000    4.993010    5.011654    4.829405
    8.900000    4.823117    4.941254    5.215084
    9.000000    4.896846    4.657305    5.538432
    9.100000    4.887246    4.735972    5.513388
    9.200000    4.815519    4.705695    5.493211
    9.300000    4.969947    4.483610    5.407761
    9.400000    4.762395    4.628928    4.991312
    9.500000    4.499523    4.764802    4.635468
    9.600000    4.328137    4.591586    4.537991
    9.700000    4.387235    4.497857    4.627508
    9.800000    4.558275    4.558415    4.735023
    9.900000    4.742551    4.450275    4.507326
   10.000000    4.930920    4.237128    4.609867
   10.100000    5.040030    4.262431    4.791557
   10.200000    5.082892    4.421593    4.913133
   10.300000    4.975298    4.293772    4.974527
   10.400000    4.696981    4.097421    5.045545
   10.500000    4.565331    4.105219    5.178694
   10.600000    4.331423    4.211159    4.999304
   10.700000    4.245022    4.230199    4.939052
   10.800000    4.207305    4.390906    4.901807
   10.900000    4.435704    4.459109    4.912103
   11.000000    4.958315    4.373280    4.940378
   11.100000    4.992581    4.333967    5.141840
   11.200000    5.013755    4.401606    5.407987
   11.300000    5.194472    4.554122    5.414207
   11.400000    4.997173    4.532948    5.087773
   11.500000    4.780777    4.505337    5.007396
   11.600000    4.698195    4.431214    4.853094
   11.700000    4.635791    4.272908    4.661429
   11.800000    4.323093    4.250678    4.417826
   12.000000    4.007038    4.196599    4.408688
   12.500000    3.894396    3.889274    3.804206
   13.000000    3.347168    3.414251    3.465059
   13.500000    3.164620    3.020331    3.134396
   14.000000    2.654599    2.559401    2.994265
   14.500000    1.973978    2.274561    2.336225
   15.000000    1.824701    1.902206    1.683892
   15.500000    1.579194    1.583451    1.598655
   16.000000    1.425560    1.348395    1.567895
   16.500000    1.258171    1.187336    1.253752
   17.000000    1.055338    1.155987    1.137009
   17.500000    0.965398    1.021608    1.034898
   18.000000    0.899297    0.921385    1.017049
   18.500000    0.828022    0.870857    0.968251
   19.000000    0.732095    0.760378    0.811749
   19.500000    0.680085    0.703380    0.735348
   20.000000    0.650356    0.646671    0.705837
   20.500000    0.600845    0.597480    0.611521
   21.000000    0.494798    0.507530    0.532651
   21.500000    0.432747    0.468446    0.503390
   22.000000    0.447374    0.522072    0.464672
   22.500000    0.433601    0.414697    0.436111
   23.000000    0.343999    0.371109    0.392932
```

Every transition under 30 eV was moved up by the 0.972 eV that brings the gap to HSE06's, with its dipole kept, and ε₁ was found again. That takes the mean static permittivity from 3.82 to 3.53, with principal values from 3.33 to 3.69.

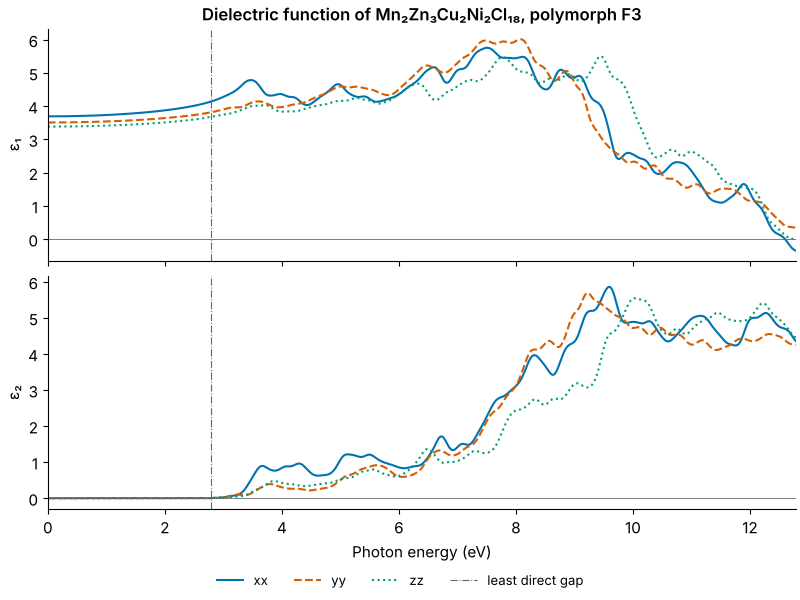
Ordering F3-279 (P1). The real (top) and imaginary (bottom) diagonal parts of the dielectric tensor from independent transitions in r²SCAN+rVV10+U, moved up by 0.97 eV to HSE06's gap, smoothed by 0.05 eV.

The table gives the tensor that results, in the axes above, each value as a mean over 0.02 eV. The complex index is n + ik = √ε, the absorption coefficient is α = 4πk/λ, and the reflectance face on is |(√ε − 1)/(√ε + 1)|². In the table n, k and α are those of the mean of the tensor's diagonal, and R is the mean over its three principal polarisations.

| Energy (eV) | ε₁ xx | ε₁ yy | ε₁ zz | ε₁ xy | ε₁ xz | ε₁ yz | ε₂ xx | ε₂ yy | ε₂ zz | ε₂ xy | ε₂ xz | ε₂ yz | n | k | α (1/µm) | R (%) |
| --- | --- | --- | --- | --- | --- | --- | --- | --- | --- | --- | --- | --- | --- | --- | --- | --- |
| 0.0 | 3.69 | 3.51 | 3.38 | -0.01 | 0.01 | 0.09 | 0.00 | 0.00 | 0.00 | 0.00 | 0.00 | 0.00 | 1.878 | 0.000 | 0.00 | 9.3 |
| 0.5 | 3.70 | 3.51 | 3.39 | -0.01 | 0.01 | 0.09 | 0.00 | 0.00 | 0.00 | 0.00 | 0.00 | 0.00 | 1.880 | 0.000 | 0.00 | 9.3 |
| 1.0 | 3.73 | 3.54 | 3.41 | -0.01 | 0.01 | 0.10 | 0.00 | 0.00 | 0.00 | 0.00 | 0.00 | 0.00 | 1.887 | 0.000 | 0.00 | 9.4 |
| 1.5 | 3.79 | 3.58 | 3.45 | -0.01 | 0.01 | 0.10 | 0.00 | 0.00 | 0.00 | 0.00 | 0.00 | 0.00 | 1.898 | 0.000 | 0.00 | 9.6 |
| 1.8 | 3.83 | 3.61 | 3.48 | -0.01 | 0.01 | 0.11 | 0.00 | 0.00 | 0.00 | 0.00 | 0.00 | 0.00 | 1.908 | 0.000 | 0.00 | 9.7 |
| 1.9 | 3.85 | 3.62 | 3.49 | -0.01 | 0.01 | 0.11 | 0.00 | 0.00 | 0.00 | 0.00 | 0.00 | 0.00 | 1.912 | 0.000 | 0.00 | 9.8 |
| 2.0 | 3.87 | 3.64 | 3.51 | -0.01 | 0.01 | 0.11 | 0.00 | 0.00 | 0.00 | 0.00 | 0.00 | 0.00 | 1.916 | 0.000 | 0.00 | 9.9 |
| 2.1 | 3.89 | 3.65 | 3.52 | -0.01 | 0.01 | 0.12 | 0.00 | 0.00 | 0.00 | 0.00 | 0.00 | 0.00 | 1.921 | 0.000 | 0.00 | 9.9 |
| 2.2 | 3.92 | 3.67 | 3.54 | -0.01 | 0.01 | 0.12 | 0.00 | 0.00 | 0.00 | 0.00 | 0.00 | 0.00 | 1.926 | 0.000 | 0.00 | 10.0 |
| 2.3 | 3.94 | 3.69 | 3.56 | -0.01 | 0.02 | 0.13 | 0.00 | 0.00 | 0.00 | 0.00 | 0.00 | 0.00 | 1.931 | 0.000 | 0.00 | 10.1 |
| 2.4 | 3.97 | 3.71 | 3.57 | -0.01 | 0.02 | 0.13 | 0.00 | 0.00 | 0.00 | 0.00 | 0.00 | 0.00 | 1.937 | 0.000 | 0.00 | 10.2 |
| 2.5 | 4.01 | 3.73 | 3.60 | -0.01 | 0.02 | 0.14 | 0.00 | 0.00 | 0.00 | 0.00 | 0.00 | 0.00 | 1.944 | 0.000 | 0.00 | 10.3 |
| 2.6 | 4.05 | 3.76 | 3.62 | -0.01 | 0.02 | 0.14 | 0.00 | 0.00 | 0.00 | 0.00 | 0.00 | 0.00 | 1.951 | 0.000 | 0.00 | 10.4 |
| 2.7 | 4.09 | 3.78 | 3.65 | -0.01 | 0.02 | 0.15 | 0.00 | 0.00 | 0.00 | 0.00 | 0.00 | 0.00 | 1.960 | 0.000 | 0.00 | 10.5 |
| 2.8 | 4.14 | 3.82 | 3.68 | -0.01 | 0.02 | 0.16 | 0.00 | 0.00 | 0.01 | 0.00 | 0.00 | 0.00 | 1.970 | 0.001 | 0.03 | 10.6 |
| 2.9 | 4.20 | 3.85 | 3.71 | -0.01 | 0.02 | 0.17 | 0.01 | 0.01 | 0.02 | 0.00 | 0.00 | 0.00 | 1.981 | 0.002 | 0.07 | 10.8 |
| 3.0 | 4.28 | 3.90 | 3.74 | -0.01 | 0.02 | 0.18 | 0.02 | 0.02 | 0.03 | 0.01 | -0.01 | 0.00 | 1.994 | 0.006 | 0.18 | 11.0 |
| 3.1 | 4.36 | 3.95 | 3.77 | -0.01 | 0.03 | 0.20 | 0.05 | 0.05 | 0.04 | 0.02 | -0.02 | 0.00 | 2.006 | 0.011 | 0.35 | 11.2 |
| 3.2 | 4.45 | 3.96 | 3.82 | -0.03 | 0.05 | 0.23 | 0.07 | 0.10 | 0.03 | 0.04 | -0.01 | 0.02 | 2.019 | 0.017 | 0.56 | 11.4 |
| 3.3 | 4.60 | 3.96 | 3.87 | -0.06 | 0.06 | 0.24 | 0.12 | 0.10 | 0.05 | 0.02 | 0.00 | 0.03 | 2.036 | 0.022 | 0.73 | 11.6 |
| 3.4 | 4.77 | 4.03 | 3.96 | -0.05 | 0.08 | 0.26 | 0.31 | 0.08 | 0.09 | 0.01 | 0.03 | 0.03 | 2.063 | 0.038 | 1.32 | 12.0 |
| 3.5 | 4.79 | 4.12 | 4.01 | -0.09 | 0.05 | 0.31 | 0.58 | 0.15 | 0.18 | 0.04 | 0.09 | 0.07 | 2.077 | 0.073 | 2.60 | 12.3 |
| 3.6 | 4.66 | 4.15 | 4.01 | -0.14 | 0.00 | 0.34 | 0.87 | 0.25 | 0.26 | -0.03 | 0.08 | 0.12 | 2.070 | 0.112 | 4.07 | 12.3 |
| 3.7 | 4.37 | 4.12 | 4.03 | -0.11 | -0.06 | 0.38 | 0.90 | 0.36 | 0.33 | -0.08 | 0.07 | 0.21 | 2.047 | 0.129 | 4.83 | 12.0 |
| 3.8 | 4.30 | 4.02 | 4.00 | -0.07 | -0.07 | 0.32 | 0.78 | 0.40 | 0.46 | -0.12 | -0.02 | 0.36 | 2.031 | 0.135 | 5.21 | 11.8 |
| 3.9 | 4.34 | 3.96 | 3.86 | -0.03 | -0.01 | 0.16 | 0.75 | 0.35 | 0.48 | -0.10 | -0.04 | 0.38 | 2.018 | 0.130 | 5.16 | 11.6 |
| 4.0 | 4.38 | 3.97 | 3.83 | -0.05 | -0.01 | 0.10 | 0.85 | 0.30 | 0.42 | -0.12 | -0.06 | 0.33 | 2.019 | 0.129 | 5.25 | 11.6 |
| 4.1 | 4.27 | 4.00 | 3.84 | 0.02 | 0.06 | 0.08 | 0.89 | 0.26 | 0.39 | -0.15 | -0.07 | 0.29 | 2.014 | 0.127 | 5.29 | 11.6 |
| 4.2 | 4.29 | 4.05 | 3.84 | 0.05 | 0.09 | 0.06 | 0.89 | 0.26 | 0.39 | -0.13 | -0.03 | 0.28 | 2.019 | 0.127 | 5.42 | 11.6 |
| 4.3 | 4.16 | 4.07 | 3.86 | 0.10 | 0.11 | 0.04 | 0.99 | 0.26 | 0.34 | -0.09 | 0.01 | 0.26 | 2.013 | 0.132 | 5.75 | 11.6 |
| 4.4 | 4.01 | 4.11 | 3.92 | 0.07 | 0.06 | 0.03 | 0.86 | 0.22 | 0.33 | -0.05 | 0.05 | 0.23 | 2.007 | 0.117 | 5.23 | 11.4 |
| 4.5 | 4.06 | 4.20 | 3.97 | 0.08 | 0.07 | 0.05 | 0.68 | 0.21 | 0.35 | -0.06 | 0.00 | 0.22 | 2.022 | 0.102 | 4.66 | 11.6 |
| 4.6 | 4.21 | 4.28 | 4.01 | 0.11 | 0.13 | 0.06 | 0.61 | 0.25 | 0.37 | -0.03 | 0.03 | 0.24 | 2.044 | 0.100 | 4.68 | 11.9 |
| 4.7 | 4.32 | 4.34 | 4.04 | 0.11 | 0.14 | 0.05 | 0.64 | 0.27 | 0.41 | 0.02 | 0.12 | 0.25 | 2.061 | 0.107 | 5.10 | 12.1 |
| 4.8 | 4.45 | 4.43 | 4.07 | 0.07 | 0.07 | 0.05 | 0.65 | 0.29 | 0.41 | 0.06 | 0.18 | 0.26 | 2.080 | 0.108 | 5.27 | 12.4 |
| 4.9 | 4.63 | 4.54 | 4.14 | 0.05 | 0.02 | 0.02 | 0.77 | 0.37 | 0.46 | 0.08 | 0.19 | 0.32 | 2.110 | 0.127 | 6.29 | 12.9 |
| 5.0 | 4.68 | 4.60 | 4.16 | -0.02 | -0.06 | -0.05 | 1.08 | 0.51 | 0.52 | 0.10 | 0.23 | 0.29 | 2.123 | 0.166 | 8.40 | 13.2 |
| 5.1 | 4.44 | 4.57 | 4.16 | -0.08 | -0.19 | -0.06 | 1.23 | 0.63 | 0.56 | 0.02 | 0.15 | 0.26 | 2.103 | 0.192 | 9.93 | 13.0 |
| 5.2 | 4.33 | 4.57 | 4.21 | -0.03 | -0.17 | -0.05 | 1.20 | 0.65 | 0.56 | -0.03 | 0.00 | 0.23 | 2.099 | 0.192 | 10.11 | 13.0 |
| 5.3 | 4.25 | 4.59 | 4.26 | 0.00 | -0.08 | -0.04 | 1.15 | 0.76 | 0.69 | -0.01 | -0.02 | 0.25 | 2.101 | 0.207 | 11.10 | 13.0 |
| 5.4 | 4.31 | 4.54 | 4.18 | -0.02 | -0.07 | -0.07 | 1.14 | 0.82 | 0.75 | 0.03 | 0.02 | 0.25 | 2.096 | 0.216 | 11.79 | 13.0 |
| 5.5 | 4.22 | 4.52 | 4.18 | -0.10 | -0.08 | -0.07 | 1.24 | 0.87 | 0.78 | 0.00 | 0.01 | 0.26 | 2.088 | 0.230 | 12.84 | 12.9 |
| 5.6 | 4.11 | 4.46 | 4.08 | -0.09 | -0.14 | -0.13 | 1.12 | 0.92 | 0.81 | -0.10 | 0.01 | 0.29 | 2.067 | 0.230 | 13.03 | 12.6 |
| 5.7 | 4.15 | 4.37 | 4.08 | 0.00 | -0.12 | -0.18 | 1.02 | 0.90 | 0.69 | -0.15 | -0.11 | 0.24 | 2.060 | 0.211 | 12.21 | 12.5 |
| 5.8 | 4.21 | 4.32 | 4.14 | 0.08 | -0.02 | -0.18 | 0.96 | 0.82 | 0.65 | -0.10 | -0.13 | 0.22 | 2.064 | 0.197 | 11.55 | 12.5 |
| 5.9 | 4.26 | 4.35 | 4.22 | 0.07 | 0.04 | -0.24 | 0.92 | 0.68 | 0.60 | -0.04 | -0.09 | 0.19 | 2.075 | 0.176 | 10.55 | 12.5 |
| 6.0 | 4.35 | 4.51 | 4.38 | 0.07 | 0.02 | -0.22 | 0.85 | 0.58 | 0.60 | -0.02 | -0.05 | 0.11 | 2.106 | 0.161 | 9.79 | 12.9 |
| 6.1 | 4.49 | 4.67 | 4.50 | 0.05 | 0.03 | -0.18 | 0.82 | 0.59 | 0.69 | 0.00 | -0.08 | 0.09 | 2.140 | 0.164 | 10.14 | 13.4 |
| 6.2 | 4.63 | 4.83 | 4.61 | 0.05 | 0.10 | -0.15 | 0.86 | 0.62 | 0.81 | -0.02 | -0.07 | 0.08 | 2.173 | 0.177 | 11.09 | 13.9 |
| 6.3 | 4.73 | 4.99 | 4.68 | 0.05 | 0.12 | -0.16 | 0.89 | 0.70 | 0.99 | 0.01 | 0.02 | 0.13 | 2.199 | 0.195 | 12.45 | 14.4 |
| 6.4 | 4.94 | 5.18 | 4.66 | 0.03 | 0.07 | -0.24 | 0.93 | 0.83 | 1.25 | 0.00 | 0.07 | 0.05 | 2.231 | 0.225 | 14.56 | 14.9 |
| 6.5 | 5.10 | 5.24 | 4.37 | 0.03 | 0.03 | -0.10 | 1.14 | 1.13 | 1.41 | 0.02 | 0.08 | -0.06 | 2.231 | 0.275 | 18.12 | 15.1 |
| 6.6 | 5.21 | 5.14 | 4.16 | 0.00 | 0.00 | 0.00 | 1.38 | 1.27 | 1.22 | -0.01 | 0.06 | 0.12 | 2.218 | 0.291 | 19.43 | 15.0 |
| 6.7 | 5.02 | 5.04 | 4.22 | 0.05 | 0.00 | -0.18 | 1.77 | 1.35 | 1.00 | -0.04 | 0.04 | 0.18 | 2.204 | 0.311 | 21.15 | 14.9 |
| 6.8 | 4.63 | 4.97 | 4.42 | 0.05 | 0.00 | -0.20 | 1.60 | 1.25 | 0.98 | -0.01 | 0.05 | 0.05 | 2.182 | 0.292 | 20.15 | 14.5 |
| 6.9 | 4.82 | 5.12 | 4.47 | 0.05 | -0.01 | -0.12 | 1.28 | 1.17 | 1.01 | 0.00 | 0.04 | 0.06 | 2.208 | 0.262 | 18.31 | 14.7 |
| 7.0 | 5.12 | 5.30 | 4.61 | 0.05 | -0.02 | -0.16 | 1.42 | 1.20 | 1.02 | 0.00 | 0.04 | 0.09 | 2.254 | 0.269 | 19.07 | 15.4 |
| 7.1 | 5.09 | 5.47 | 4.70 | 0.05 | -0.01 | -0.19 | 1.54 | 1.35 | 1.10 | 0.02 | 0.04 | 0.06 | 2.274 | 0.292 | 21.00 | 15.8 |
| 7.2 | 5.28 | 5.53 | 4.81 | 0.05 | 0.00 | -0.18 | 1.44 | 1.44 | 1.22 | 0.02 | 0.05 | 0.01 | 2.301 | 0.297 | 21.69 | 16.2 |
| 7.3 | 5.59 | 5.74 | 4.75 | 0.05 | -0.02 | -0.14 | 1.65 | 1.52 | 1.34 | 0.02 | 0.08 | 0.06 | 2.338 | 0.322 | 23.79 | 16.8 |
| 7.4 | 5.69 | 5.95 | 4.77 | 0.07 | -0.06 | -0.23 | 1.95 | 1.80 | 1.25 | 0.05 | 0.10 | 0.07 | 2.365 | 0.353 | 26.48 | 17.3 |
| 7.5 | 5.77 | 5.98 | 4.95 | 0.01 | -0.15 | -0.25 | 2.25 | 2.14 | 1.25 | 0.10 | 0.09 | -0.02 | 2.392 | 0.393 | 29.84 | 17.9 |
| 7.6 | 5.71 | 5.89 | 5.17 | -0.04 | -0.19 | -0.22 | 2.59 | 2.39 | 1.31 | 0.03 | -0.03 | -0.07 | 2.404 | 0.436 | 33.59 | 18.3 |
| 7.7 | 5.50 | 5.89 | 5.44 | 0.01 | -0.12 | -0.22 | 2.79 | 2.46 | 1.58 | 0.00 | -0.11 | -0.09 | 2.415 | 0.471 | 36.77 | 18.8 |
| 7.8 | 5.44 | 5.97 | 5.49 | 0.03 | -0.06 | -0.17 | 2.81 | 2.73 | 1.99 | 0.06 | -0.15 | -0.18 | 2.429 | 0.517 | 40.87 | 19.2 |
| 7.9 | 5.45 | 5.88 | 5.34 | -0.06 | 0.03 | -0.06 | 2.98 | 2.94 | 2.32 | 0.07 | -0.14 | -0.17 | 2.424 | 0.566 | 45.32 | 19.5 |
| 8.0 | 5.43 | 5.96 | 5.10 | -0.07 | 0.09 | 0.01 | 3.10 | 3.07 | 2.44 | -0.08 | -0.08 | -0.13 | 2.419 | 0.593 | 48.12 | 19.6 |
| 8.1 | 5.49 | 6.04 | 5.02 | 0.11 | 0.10 | 0.04 | 3.30 | 3.48 | 2.47 | -0.06 | 0.01 | 0.00 | 2.433 | 0.633 | 51.98 | 20.1 |
| 8.2 | 5.43 | 5.84 | 5.02 | 0.07 | 0.00 | -0.04 | 3.74 | 3.96 | 2.55 | 0.13 | 0.09 | 0.04 | 2.434 | 0.702 | 58.35 | 20.7 |
| 8.3 | 4.98 | 5.38 | 4.89 | -0.13 | -0.09 | -0.08 | 4.01 | 4.15 | 2.77 | 0.09 | -0.02 | 0.05 | 2.381 | 0.765 | 64.37 | 20.7 |
| 8.4 | 4.59 | 5.23 | 4.64 | -0.11 | 0.00 | -0.11 | 3.87 | 4.10 | 2.69 | -0.11 | -0.08 | 0.05 | 2.325 | 0.764 | 65.07 | 20.1 |
| 8.5 | 4.49 | 5.16 | 4.77 | 0.10 | 0.02 | -0.15 | 3.68 | 4.30 | 2.54 | -0.11 | -0.05 | 0.03 | 2.319 | 0.756 | 65.13 | 20.0 |
| 8.6 | 4.56 | 4.79 | 4.84 | 0.07 | 0.03 | -0.14 | 3.39 | 4.39 | 2.75 | 0.06 | -0.07 | 0.05 | 2.304 | 0.762 | 66.38 | 19.9 |
| 8.7 | 5.04 | 4.76 | 4.73 | -0.03 | 0.12 | -0.25 | 3.48 | 4.14 | 2.76 | 0.03 | -0.08 | 0.11 | 2.324 | 0.745 | 65.70 | 19.9 |
| 8.8 | 5.12 | 5.03 | 4.87 | -0.04 | 0.16 | -0.41 | 4.01 | 4.27 | 2.73 | -0.06 | 0.08 | -0.02 | 2.368 | 0.775 | 69.13 | 20.7 |
| 8.9 | 4.87 | 5.09 | 4.99 | 0.07 | -0.01 | -0.42 | 4.27 | 4.78 | 2.96 | -0.12 | 0.16 | -0.19 | 2.385 | 0.839 | 75.67 | 21.6 |
| 9.0 | 4.83 | 4.67 | 4.87 | 0.19 | -0.07 | -0.39 | 4.29 | 5.17 | 3.20 | -0.02 | 0.01 | -0.37 | 2.363 | 0.893 | 81.44 | 21.9 |
| 9.1 | 4.97 | 4.52 | 4.71 | 0.16 | -0.01 | -0.22 | 4.66 | 5.27 | 3.16 | 0.10 | 0.00 | -0.51 | 2.364 | 0.923 | 85.16 | 22.3 |
| 9.2 | 4.60 | 4.05 | 4.82 | 0.07 | -0.02 | 0.00 | 5.18 | 5.78 | 3.05 | 0.24 | -0.03 | -0.49 | 2.341 | 0.997 | 93.01 | 23.1 |
| 9.3 | 4.18 | 3.40 | 5.11 | -0.17 | 0.02 | 0.06 | 5.17 | 5.54 | 3.11 | 0.15 | -0.02 | -0.35 | 2.290 | 1.007 | 94.87 | 23.1 |
| 9.4 | 4.13 | 3.23 | 5.48 | -0.12 | 0.03 | 0.06 | 5.27 | 5.45 | 3.44 | -0.07 | -0.04 | -0.36 | 2.308 | 1.023 | 97.49 | 23.6 |
| 9.5 | 3.87 | 2.93 | 5.50 | 0.05 | 0.14 | 0.08 | 5.67 | 5.32 | 4.21 | -0.04 | 0.02 | -0.36 | 2.304 | 1.099 | 105.84 | 24.5 |
| 9.6 | 3.21 | 2.75 | 4.99 | -0.02 | 0.00 | 0.20 | 5.94 | 5.21 | 4.59 | 0.01 | 0.17 | -0.41 | 2.240 | 1.172 | 113.99 | 25.0 |
| 9.7 | 2.42 | 2.59 | 4.82 | 0.07 | -0.12 | 0.30 | 5.55 | 5.05 | 4.60 | -0.11 | 0.03 | -0.25 | 2.158 | 1.174 | 115.47 | 24.6 |
| 9.8 | 2.43 | 2.49 | 4.75 | 0.17 | 0.01 | 0.23 | 4.89 | 5.02 | 4.93 | 0.05 | -0.08 | -0.17 | 2.136 | 1.159 | 115.07 | 24.1 |
| 9.9 | 2.62 | 2.26 | 4.47 | 0.07 | 0.08 | 0.20 | 4.85 | 4.83 | 5.32 | 0.14 | 0.04 | -0.20 | 2.123 | 1.178 | 118.21 | 24.1 |
| 10.0 | 2.55 | 2.35 | 3.91 | -0.03 | -0.03 | 0.33 | 4.89 | 4.69 | 5.57 | 0.12 | 0.07 | -0.18 | 2.095 | 1.205 | 122.18 | 24.2 |
| 10.1 | 2.43 | 2.27 | 3.46 | 0.02 | 0.01 | 0.21 | 4.87 | 4.76 | 5.50 | 0.04 | -0.02 | 0.00 | 2.056 | 1.227 | 125.59 | 24.2 |
| 10.2 | 2.42 | 2.08 | 3.10 | 0.04 | 0.04 | 0.13 | 4.83 | 4.64 | 5.50 | 0.11 | 0.10 | -0.20 | 2.016 | 1.238 | 127.97 | 24.1 |
| 10.3 | 2.17 | 2.20 | 2.62 | 0.02 | -0.11 | 0.31 | 4.96 | 4.47 | 5.31 | 0.13 | 0.05 | -0.20 | 1.971 | 1.247 | 130.15 | 24.0 |
| 10.4 | 1.95 | 2.22 | 2.41 | -0.05 | -0.02 | 0.34 | 4.68 | 4.70 | 4.87 | 0.14 | -0.07 | -0.09 | 1.926 | 1.232 | 129.91 | 23.6 |
| 10.5 | 1.96 | 1.91 | 2.53 | 0.01 | 0.11 | 0.31 | 4.45 | 4.74 | 4.61 | 0.11 | 0.00 | -0.05 | 1.898 | 1.213 | 129.08 | 23.2 |
| 10.6 | 2.14 | 1.80 | 2.64 | -0.07 | 0.07 | 0.31 | 4.31 | 4.52 | 4.51 | 0.26 | 0.14 | 0.00 | 1.891 | 1.175 | 126.25 | 22.4 |
| 10.7 | 2.32 | 1.82 | 2.73 | -0.25 | -0.03 | 0.21 | 4.44 | 4.53 | 4.68 | 0.18 | 0.15 | -0.01 | 1.921 | 1.185 | 128.47 | 22.8 |
| 10.8 | 2.31 | 1.67 | 2.46 | -0.27 | -0.09 | 0.28 | 4.61 | 4.55 | 4.69 | 0.04 | 0.17 | -0.12 | 1.903 | 1.213 | 132.82 | 23.3 |
| 10.9 | 2.26 | 1.51 | 2.54 | -0.22 | -0.19 | 0.40 | 4.80 | 4.37 | 4.49 | -0.05 | 0.15 | -0.11 | 1.887 | 1.207 | 133.32 | 23.2 |
| 11.0 | 2.06 | 1.61 | 2.66 | -0.17 | -0.32 | 0.54 | 4.99 | 4.23 | 4.67 | -0.04 | 0.08 | -0.03 | 1.897 | 1.221 | 136.10 | 23.5 |
| 11.1 | 1.81 | 1.68 | 2.55 | -0.22 | -0.35 | 0.59 | 5.04 | 4.31 | 4.82 | -0.05 | -0.18 | 0.19 | 1.890 | 1.250 | 140.60 | 24.0 |
| 11.2 | 1.53 | 1.50 | 2.42 | -0.24 | -0.13 | 0.46 | 5.07 | 4.42 | 4.93 | -0.18 | -0.32 | 0.38 | 1.865 | 1.289 | 146.29 | 24.5 |
| 11.3 | 1.22 | 1.34 | 2.28 | -0.10 | 0.04 | 0.30 | 4.91 | 4.22 | 4.98 | -0.30 | -0.22 | 0.38 | 1.815 | 1.295 | 148.37 | 24.5 |
| 11.4 | 1.13 | 1.44 | 2.17 | 0.05 | 0.00 | 0.27 | 4.66 | 4.09 | 5.13 | -0.22 | -0.16 | 0.39 | 1.798 | 1.287 | 148.67 | 24.2 |
| 11.5 | 1.07 | 1.53 | 1.80 | 0.06 | 0.07 | 0.16 | 4.50 | 4.13 | 5.13 | -0.17 | -0.23 | 0.41 | 1.772 | 1.294 | 150.77 | 24.2 |
| 11.6 | 1.16 | 1.51 | 1.70 | 0.13 | 0.18 | 0.08 | 4.28 | 4.21 | 4.97 | -0.13 | -0.15 | 0.33 | 1.757 | 1.277 | 150.13 | 23.8 |
| 11.7 | 1.28 | 1.52 | 1.63 | 0.12 | 0.21 | 0.17 | 4.25 | 4.28 | 4.93 | -0.03 | -0.05 | 0.27 | 1.761 | 1.274 | 151.06 | 23.8 |
| 11.8 | 1.48 | 1.40 | 1.58 | 0.07 | 0.15 | 0.16 | 4.20 | 4.42 | 4.90 | 0.00 | 0.06 | 0.37 | 1.766 | 1.277 | 152.72 | 23.9 |
| 11.9 | 1.74 | 1.23 | 1.54 | 0.01 | 0.10 | 0.10 | 4.59 | 4.43 | 4.91 | 0.00 | 0.07 | 0.39 | 1.787 | 1.300 | 156.78 | 24.4 |
| 12.0 | 1.39 | 1.13 | 1.54 | 0.02 | 0.04 | 0.04 | 5.02 | 4.34 | 4.98 | -0.06 | 0.10 | 0.37 | 1.778 | 1.345 | 163.59 | 25.3 |
| 12.1 | 1.07 | 1.14 | 1.45 | 0.08 | 0.01 | 0.08 | 4.98 | 4.36 | 5.21 | -0.05 | 0.08 | 0.34 | 1.764 | 1.374 | 168.54 | 25.9 |
| 12.2 | 0.94 | 1.10 | 1.10 | 0.09 | -0.08 | 0.10 | 5.08 | 4.45 | 5.44 | 0.01 | 0.08 | 0.47 | 1.753 | 1.423 | 175.97 | 26.9 |
| 12.3 | 0.53 | 0.92 | 0.60 | 0.04 | -0.08 | -0.09 | 5.16 | 4.56 | 5.33 | 0.05 | -0.07 | 0.54 | 1.695 | 1.480 | 184.52 | 28.2 |
| 12.4 | 0.22 | 0.72 | 0.45 | 0.02 | 0.01 | -0.18 | 4.92 | 4.53 | 5.06 | 0.00 | -0.06 | 0.43 | 1.631 | 1.483 | 186.38 | 28.4 |
| 12.5 | 0.13 | 0.56 | 0.28 | 0.09 | 0.03 | -0.22 | 4.74 | 4.50 | 4.97 | 0.05 | -0.06 | 0.42 | 1.592 | 1.487 | 188.44 | 28.6 |
| 12.6 | 0.02 | 0.38 | 0.12 | -0.01 | 0.03 | -0.34 | 4.71 | 4.37 | 4.81 | 0.13 | -0.04 | 0.34 | 1.550 | 1.493 | 190.72 | 28.9 |
| 12.7 | -0.26 | 0.37 | -0.02 | -0.09 | 0.05 | -0.31 | 4.57 | 4.26 | 4.58 | 0.08 | -0.08 | 0.20 | 1.499 | 1.490 | 191.80 | 29.2 |
| 13.0 | -0.19 | 0.05 | -0.13 | 0.00 | 0.06 | -0.20 | 3.98 | 4.17 | 4.37 | -0.07 | 0.13 | 0.17 | 1.429 | 1.460 | 192.40 | 28.8 |
| 13.5 | -0.54 | -0.25 | -0.47 | -0.04 | -0.01 | -0.20 | 3.88 | 3.90 | 3.77 | -0.04 | 0.00 | -0.03 | 1.314 | 1.465 | 200.44 | 30.0 |
| 14.0 | -0.89 | -0.63 | -0.47 | 0.06 | 0.02 | -0.09 | 3.28 | 3.40 | 3.44 | -0.08 | 0.06 | -0.08 | 1.177 | 1.432 | 203.19 | 30.7 |
| 14.5 | -0.74 | -0.67 | -0.64 | 0.02 | -0.04 | -0.09 | 3.18 | 3.03 | 3.14 | 0.03 | 0.11 | 0.24 | 1.120 | 1.392 | 204.58 | 30.3 |
| 15.0 | -1.26 | -1.15 | -0.96 | 0.12 | -0.06 | -0.24 | 2.62 | 2.52 | 2.98 | 0.01 | 0.04 | -0.06 | 0.950 | 1.424 | 216.50 | 35.0 |
| 15.5 | -1.07 | -1.02 | -1.30 | 0.04 | -0.09 | -0.09 | 1.96 | 2.24 | 2.27 | 0.07 | -0.03 | -0.13 | 0.809 | 1.335 | 209.69 | 36.1 |
| 16.0 | -0.92 | -0.96 | -0.99 | 0.02 | -0.01 | -0.06 | 1.80 | 1.88 | 1.66 | -0.05 | -0.13 | -0.19 | 0.731 | 1.219 | 197.74 | 35.1 |
| 16.5 | -0.89 | -0.89 | -0.70 | 0.01 | 0.14 | 0.07 | 1.56 | 1.56 | 1.60 | 0.01 | -0.03 | -0.09 | 0.690 | 1.141 | 190.81 | 33.6 |
| 17.0 | -0.71 | -0.79 | -0.69 | -0.01 | -0.03 | 0.04 | 1.43 | 1.32 | 1.56 | 0.01 | 0.13 | 0.00 | 0.664 | 1.083 | 186.66 | 32.8 |
| 17.5 | -0.73 | -0.55 | -0.68 | -0.07 | -0.08 | 0.01 | 1.24 | 1.19 | 1.24 | 0.00 | -0.03 | 0.06 | 0.606 | 1.010 | 179.06 | 32.7 |
| 18.0 | -0.63 | -0.45 | -0.46 | 0.00 | 0.03 | -0.06 | 1.04 | 1.16 | 1.13 | -0.02 | -0.06 | 0.03 | 0.596 | 0.933 | 170.14 | 30.3 |
| 18.5 | -0.50 | -0.49 | -0.44 | 0.01 | 0.01 | -0.10 | 0.96 | 1.01 | 1.03 | -0.01 | -0.04 | -0.04 | 0.561 | 0.890 | 166.93 | 30.6 |
| 19.0 | -0.44 | -0.36 | -0.30 | 0.01 | 0.04 | 0.04 | 0.89 | 0.92 | 1.03 | 0.00 | -0.02 | -0.03 | 0.569 | 0.832 | 160.24 | 28.0 |
| 19.5 | -0.39 | -0.36 | -0.37 | 0.01 | 0.01 | -0.04 | 0.82 | 0.87 | 0.96 | 0.00 | 0.03 | 0.00 | 0.542 | 0.817 | 161.44 | 28.9 |
| 20.0 | -0.29 | -0.29 | -0.33 | -0.01 | 0.00 | -0.03 | 0.73 | 0.76 | 0.81 | 0.01 | 0.02 | -0.02 | 0.510 | 0.750 | 152.13 | 28.2 |
| 20.5 | -0.23 | -0.23 | -0.27 | 0.00 | -0.01 | -0.02 | 0.68 | 0.69 | 0.73 | 0.01 | 0.00 | -0.01 | 0.499 | 0.702 | 145.80 | 27.1 |
| 21.0 | -0.17 | -0.14 | -0.21 | 0.02 | 0.00 | -0.02 | 0.65 | 0.64 | 0.70 | -0.02 | 0.00 | -0.02 | 0.505 | 0.656 | 139.70 | 25.0 |
| 21.5 | -0.24 | -0.21 | -0.17 | 0.03 | -0.01 | -0.04 | 0.58 | 0.58 | 0.61 | 0.02 | -0.01 | -0.03 | 0.459 | 0.644 | 140.41 | 28.0 |
| 22.0 | -0.16 | -0.09 | -0.10 | -0.01 | 0.01 | -0.01 | 0.49 | 0.51 | 0.54 | 0.01 | 0.01 | -0.05 | 0.451 | 0.566 | 126.26 | 25.8 |
| 22.5 | -0.03 | 0.00 | -0.07 | -0.01 | 0.00 | 0.03 | 0.43 | 0.47 | 0.50 | 0.01 | 0.00 | -0.03 | 0.467 | 0.504 | 114.93 | 22.3 |
| 23.0 | 0.02 | -0.01 | -0.04 | -0.01 | -0.01 | 0.03 | 0.46 | 0.52 | 0.46 | 0.00 | 0.01 | -0.02 | 0.485 | 0.495 | 115.40 | 20.8 |
| 23.5 | -0.05 | -0.03 | -0.01 | 0.01 | -0.01 | 0.02 | 0.43 | 0.41 | 0.44 | 0.00 | -0.01 | 0.01 | 0.443 | 0.479 | 114.08 | 23.4 |
| 24.0 | 0.01 | 0.00 | -0.02 | -0.01 | -0.01 | -0.01 | 0.34 | 0.37 | 0.39 | 0.00 | 0.00 | 0.00 | 0.426 | 0.431 | 104.76 | 23.2 |

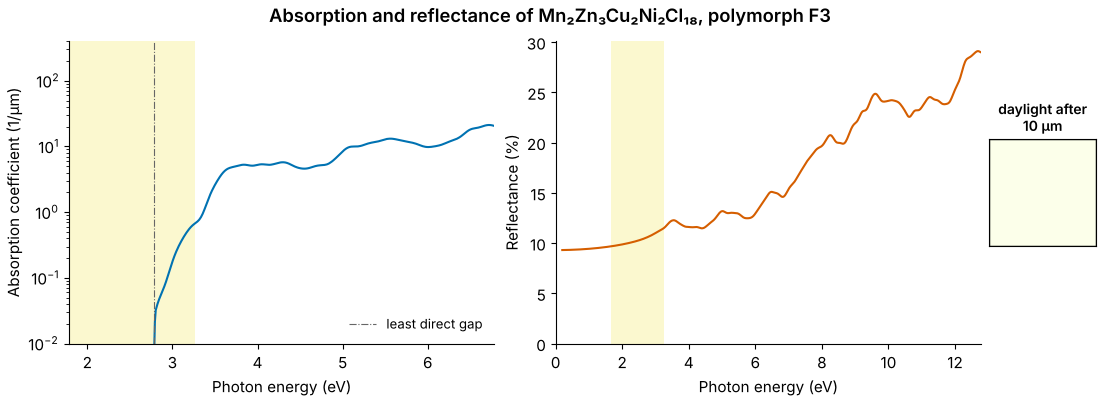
Ordering F3-279 (P1). The absorption coefficient of the mean permittivity (left), and the reflectance face on as a mean over polarisations, smoothed by 0.05 eV (middle), moved up by 0.97 eV to HSE06's gap. Yellow marks the visible range. The square is the colour of daylight after 10 µm of the crystal, with no loss to reflection.

Daylight that has passed 10 µm of the crystal has the CIELAB coordinates L* 100, a* -6, b* 11, which is pale yellow-green. With no shift it has L* 37, a* 60, b* 63, which is dark red. Daylight and the eye are the CIE's standards, D65 and the observer of 1931.

These are the most prominent peaks of the mean ε₂ between bands below 13 eV, after smoothing by 0.1 eV. The shares are those of the transitions within 0.25 eV of each, by the shells on which they start and end.

| Energy (eV) | ε₂ | Largest shares |
| --- | --- | --- |
| 3.84 | 0.53 | Cl p → Cu d 62% and Cl p → Cl p 15% |
| 5.52 | 0.93 | Cl p → Ni d 40%, Cu d → Cu d 13% and Cl p → Cu d 12% |
| 9.62 | 5.12 | Cl p → Cl p 11%, Cl p → Cl s 10% and Cl p → Zn p 9% |
| 12.26 | 4.95 | Cl p → Cl p 17% and Cl p → Zn p 13% |

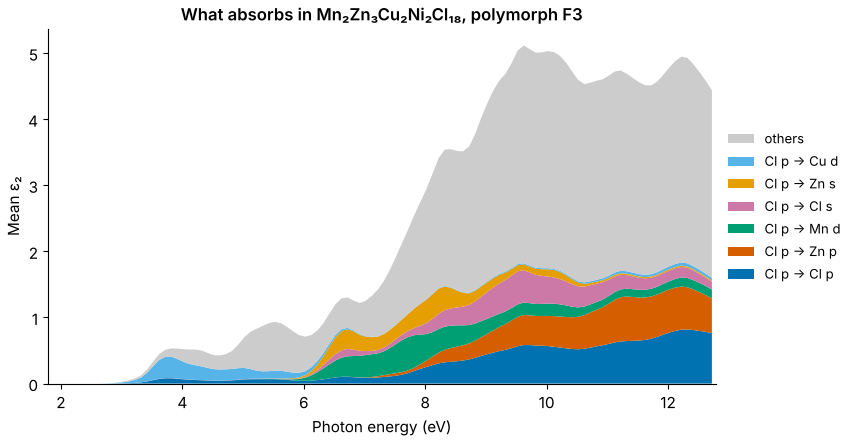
Ordering F3-279 (P1). The mean ε₂, moved up by 0.97 eV to HSE06's gap, smoothed by 0.1 eV and split by the shells on which its transitions start and end. The shares are those at the coarser mesh's points, by the states' weights in the atoms' spheres.

#### Energy loss and films

A fast electron loses energy in proportion to −Im(1/ε), which peaks at a plasmon, where ε₁ passes through zero. A peak at which ε₁ stays far from zero comes from transitions between bands, and the main plasmon can lie above the range shown. Local fields, which are left out, move such peaks, and transitions above 30 eV count here only by their static part. The curve is highest near the end of its range, and isn't reliable there, since local fields can damp such a rise strongly and the calculated bands are running out.

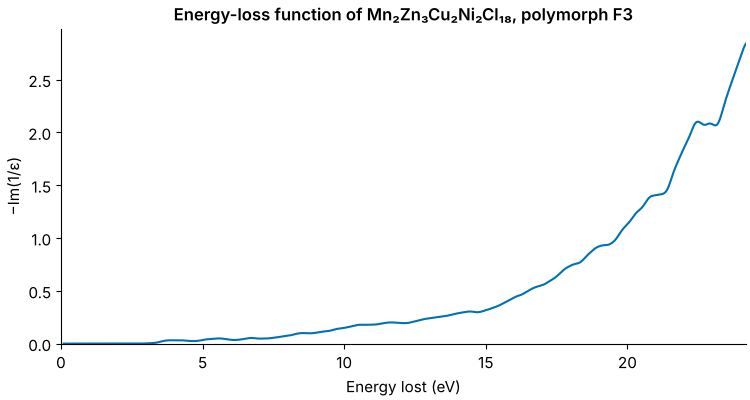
Ordering F3-279 (P1). The loss function of the mean permittivity, as fast electrons would see it at small angles, moved up by 0.97 eV to HSE06's gap, smoothed by 0.1 eV.

A free-standing film of thickness d passes the share |(1 − r²) e^(iδ) / (1 − r² e^(2iδ))|² of the light, with r = (√ε − 1)/(√ε + 1) and δ = 2π √ε d/λ. The table gives it in %, for the mean permittivity.

| Wavelength (nm) | 50 nm | 200 nm | 1000 nm |
| --- | --- | --- | --- |
| 193 | 35.2 | 3.3 | 0.0 |
| 248 | 56.9 | 13.5 | 0.0 |
| 355 | 57.2 | 42.6 | 6.3 |
| 405 | 63.2 | 93.0 | 67.7 |
| 486 | 68.2 | 68.4 | 99.9 |
| 589 | 73.6 | 75.3 | 67.2 |
| 656 | 76.7 | 89.3 | 88.7 |
| 1064 | 88.5 | 77.6 | 68.9 |
| 1550 | 94.0 | 68.7 | 69.7 |
| 2500 | 97.6 | 77.0 | 68.8 |

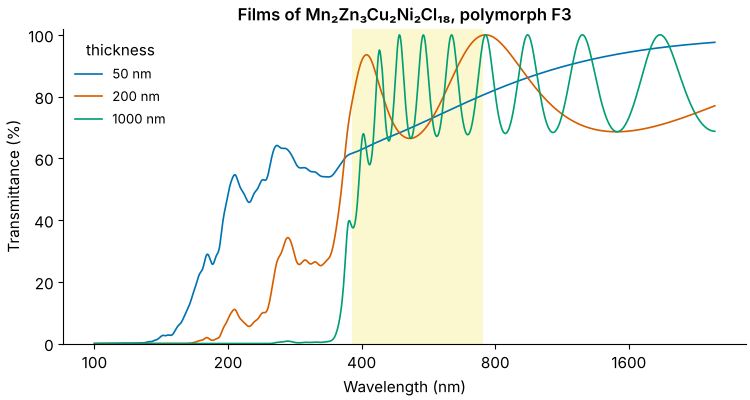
Ordering F3-279 (P1). The transmittance of free-standing films of fine grains, with their interference fringes, moved up by 0.97 eV to HSE06's gap. Yellow marks the visible range.

#### Refractive index

Under the gap the principal indices are the roots of the tensor's eigenvalues, and the birefringence is the greatest less the least. The lattice's part, which lowers the index in the infrared, is left out.

| Wavelength (nm) | Least | Middle | Greatest | Mean | Birefringence |
| --- | --- | --- | --- | --- | --- |
| 486 | 1.876 | 1.957 | 2.007 | 1.947 | 0.131 |
| 589 | 1.858 | 1.930 | 1.974 | 1.921 | 0.116 |
| 656 | 1.851 | 1.920 | 1.962 | 1.911 | 0.111 |
| 1064 | 1.835 | 1.898 | 1.936 | 1.889 | 0.101 |
| 1550 | 1.830 | 1.891 | 1.928 | 1.883 | 0.098 |
| 2500 | 1.827 | 1.888 | 1.924 | 1.880 | 0.096 |
| 5000 | 1.826 | 1.886 | 1.922 | 1.878 | 0.096 |

The Abbe number is (n₅₈₉ − 1)/(n₄₈₆ − n₆₅₆) = 0.9205/0.03559 = 26. Infrared phonons and excitons, which are missing, would both lower it.

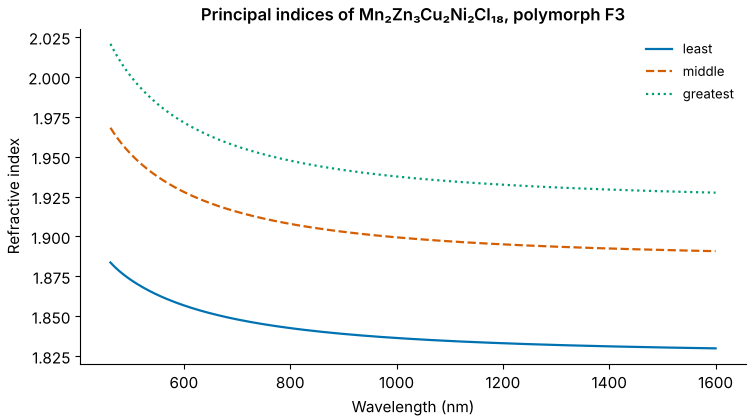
Ordering F3-279 (P1). The three principal refractive indices where the crystal doesn't absorb by direct transitions, moved up by 0.97 eV to HSE06's gap. The lattice's part is left out.

Up to 2.09 eV the mean permittivity fits Sellmeier's form n² = 2.5090 + 1.0176 λ²/(λ² − 0.04810), with λ in µm, and misses by 6.2e-05 as a root mean square. From it come the group index, n − λ dn/dλ, and the dispersion of the group velocity, λ³/(2πc²) d²n/dλ². The lattice's part, which turns the dispersion negative in the infrared, is left out.

| Wavelength (nm) | Index | Group index | Dispersion (fs²/mm) |
| --- | --- | --- | --- |
| 656 | 1.912 | 1.987 | 303 |
| 1064 | 1.890 | 1.915 | 149 |
| 1550 | 1.883 | 1.895 | 95 |
| 2500 | 1.880 | 1.884 | 57 |

#### As a solar absorber

A film of thickness d with a mirror behind it absorbs the share 1 − exp(−2αd) of each energy in the standard spectrum AM1.5G (ASTM G173, 1000 W/m²), which gives its short-circuit current J. Its dark current is taken as the emission of a perfect absorber with its gap of 2.0993 eV, without spin–orbit coupling, at 300 K: J₀ = 2πq (kT)³ (x² + 2x + 2) exp(−x)/(h³c²) = 1.00e-29 mA/cm², with q the electron's charge and x the gap over kT. So a weak edge lowers the current, and isn't allowed to raise the open-circuit voltage, V = kT ln(J/J₀ + 1)/q. The efficiency is the greatest power on the diode's curve, J × V × the fill factor, over the sunlight's. All the sunlight above the gap would give 12.5 mA/cm² and 20.7%, which is Shockley and Queisser's limit. Defects, reflection and transport are left out.

| Thickness (nm) | J (mA/cm²) | Share of the light above the gap (%) | V (V) | Fill factor | Efficiency (%) |
| --- | --- | --- | --- | --- | --- |
| 50 | 0.25 | 2 | 1.691 | 0.922 | 0.4 |
| 100 | 0.44 | 4 | 1.705 | 0.922 | 0.7 |
| 200 | 0.71 | 6 | 1.717 | 0.923 | 1.1 |
| 500 | 1.13 | 9 | 1.729 | 0.923 | 1.8 |
| 1000 | 1.52 | 12 | 1.737 | 0.923 | 2.4 |
| 2000 | 1.94 | 16 | 1.743 | 0.924 | 3.1 |
| 5000 | 2.47 | 20 | 1.750 | 0.924 | 4.0 |

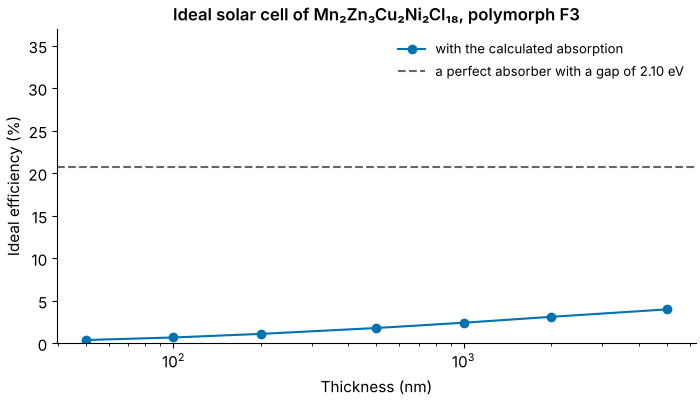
Ordering F3-279 (P1). An ideal solar cell's efficiency against the film's thickness, with two passes of the light and a perfect absorber's dark current.

#### Error bars

Each value was found again from the coarser mesh's spectrum, and with the gap raised by its own error bar. Its error bar is the root of the sum of the two changes' squares. That covers the sampling of the Brillouin zone alone, and not along a₃, where both meshes have the same count. The last column has each value with r²SCAN+rVV10+U's own gap. Neither covers excitons, local fields or the lattice's motion.

|  | Finer mesh | Coarser mesh | Gap raised by its error bar | ± | With no shift |
| --- | --- | --- | --- | --- | --- |
| Mean electronic permittivity after the shift | 3.527 | 3.693 | 3.524 | 0.166 | 3.816 |
| Least principal permittivity | 3.334 | 3.391 | 3.331 | 0.057 | 3.577 |
| Greatest principal permittivity | 3.691 | 3.912 | 3.688 | 0.221 | 4.021 |
| Mean index at 589 nm | 1.9205 | 1.9663 | 1.9196 | 0.0458 | – |
| Birefringence at 589 nm without local fields | 0.1156 | 0.1538 | 0.1153 | 0.0382 | – |
| Abbe number | 25.9 | 25.8 | 26.0 | 0.2 | – |
| Energy at which absorption first reaches 1 per µm (eV) | 3.364 | 3.372 | 3.373 | 0.012 | 2.438 |
| Absorption 0.5 eV above the least direct gap (1/µm) | 0.70 | 0.93 | 0.70 | 0.23 | 0.49 |
| Absorption 1 eV above the least direct gap (1/µm) | 5.15 | 3.62 | 5.16 | 1.53 | 3.76 |
| Ideal solar efficiency of a 500 nm film (%) | 1.81 | 1.87 | 1.77 | 0.07 | 6.46 |
| Ideal solar efficiency of a 2 µm film (%) | 3.12 | 3.21 | 3.06 | 0.10 | 9.56 |
| Solar limit of a perfect absorber with the same gap (%) | 20.70 | 20.70 | 20.50 | 0.20 | 33.43 |
| Reflectance at 589 nm (%) | 9.94 | 10.61 | 9.92 | 0.68 | 11.74 |

The error bar of HSE06's gaps is the 0.0098 eV between its two meshes, and covers the mesh alone.

### Ordering S1180 (P1)

#### Set-up

The cell has 54 atoms, and these vectors in Å, which fix the axes x, y and z and all fractional coordinates: a₁ = (10.4579, 0.0050, -0.0035); a₂ = (-5.2124, 9.3390, -0.0063); a₃ = (-3.4936, -3.8184, 11.5566). The ground state is that of r²SCAN+rVV10 in VASP, at 600 eV on a 2×2×2 mesh, with 532 valence electrons. A Hubbard U − J of 1.7 eV on the d shell of Mn, 2.3 eV on the d shell of Ni and 3.3 eV on the d shell of Cu is added, as calculated in VASP for this composition (for Mn chosen within the range tried to match half of HSE06's gap; for Ni and Cu chosen within the range tried to match HSE06's moment), and the structure is kept as it was relaxed, without a U and with the relaxation's own spins. The spins are in the lowest collinear order that was found for a cell of 54 atoms, with opposed sublattices.

```
       N       E                     dE             d eps       ncg     rms          rms(c)
DAV:   1     0.134301243682E+05    0.13430E+05   -0.22179E+05 14790   0.322E+03
DAV:   2     0.394544395992E+04   -0.94847E+04   -0.86851E+04 14310   0.130E+03
DAV:   3     0.537233660199E+03   -0.34082E+04   -0.31913E+04 18135   0.776E+02
DAV:   4    -0.347791009299E+03   -0.88502E+03   -0.78783E+03 21045   0.510E+02
DAV:   5    -0.546128728390E+03   -0.19834E+03   -0.18657E+03 21000   0.310E+02
DAV:   6    -0.599308871240E+03   -0.53180E+02   -0.52000E+02 21120   0.183E+02    0.610E+01
DAV:   7    -0.469140577981E+03    0.13017E+03   -0.45017E+02 20025   0.253E+02    0.685E+01
DAV:   8    -0.459406382159E+03    0.97342E+01   -0.13747E+02 19635   0.188E+02    0.207E+01
DAV:   9    -0.466585002860E+03   -0.71786E+01   -0.33566E+01 21000   0.577E+01    0.150E+01
DAV:  10    -0.468343707812E+03   -0.17587E+01   -0.15076E+01 21045   0.637E+01    0.780E+00
DAV:  11    -0.469262108706E+03   -0.91840E+00   -0.99984E+00 20790   0.286E+01    0.494E+00
DAV:  12    -0.469642242919E+03   -0.38013E+00   -0.28932E+00 18150   0.284E+01    0.307E+00
DAV:  13    -0.469814678903E+03   -0.17244E+00   -0.87694E-01 20670   0.100E+01    0.191E+00
DAV:  14    -0.469829373458E+03   -0.14695E-01   -0.27518E-01 21105   0.580E+00    0.907E-01
DAV:  15    -0.469839813461E+03   -0.10440E-01   -0.98722E-02 21120   0.287E+00    0.519E-01
DAV:  16    -0.469841117515E+03   -0.13041E-02   -0.31283E-02 20250   0.277E+00    0.298E-01
DAV:  17    -0.469841825692E+03   -0.70818E-03   -0.13163E-02 20925   0.111E+00    0.170E-01
DAV:  18    -0.469841989937E+03   -0.16424E-03   -0.46552E-03 20820   0.751E-01    0.115E-01
DAV:  19    -0.469842030623E+03   -0.40686E-04   -0.18307E-03 20130   0.441E-01    0.672E-02
DAV:  20    -0.469842106163E+03   -0.75541E-04   -0.84991E-04 18120   0.372E-01    0.342E-02
DAV:  21    -0.469842117854E+03   -0.11691E-04   -0.35801E-04 15930   0.212E-01    0.189E-02
DAV:  22    -0.469842135114E+03   -0.17260E-04   -0.99603E-05 10605   0.141E-01    0.994E-03
DAV:  23    -0.469842157179E+03   -0.22065E-04   -0.39192E-05  9330   0.705E-02    0.758E-03
DAV:  24    -0.469842168082E+03   -0.10903E-04   -0.14426E-05  8865   0.788E-02
   1 F= -.46984217E+03 E0= -.46984217E+03  d E =-.106842E-82  mag=     9.9998
```

Its density was then held while many empty bands were found on other meshes. ε₂ is the sum of the squared dipoles of all the vertical transitions at each energy, broadened by Gaussians of 0.1 eV, since tetrahedra need too much memory in so large a cell. This treats electrons and holes as independent, so it has no excitons, no local fields and no transitions that need a phonon. These are the optical run's main settings.

```
ENCUT = 600
NBANDS = 584
ISMEAR = 0
SIGMA = 0.1
ISPIN = 2
LDAU = True
LDAUL = -1 2 2 2 -1
LDAUU = 0.0 1.7 2.3 3.3 0.0
METAGGA = R2SCAN
LUSE_VDW = True
BPARAM = 11.95
CPARAM = 0.0093
ICHARG = 11
LOPTICS = True
OMEGAMAX = 120
NEDOS = 12001
CSHIFT = 1e-06
```

#### Convergence

On the 1×1×1 mesh VASP's real part begins with the static tensor:

```
  frequency dependent      REAL DIELECTRIC FUNCTION (independent particle, no local field effects) density-density
     E(ev)        X           Y           Z
    0.000000    4.295929    4.077620    3.720334
```

On the 2×2×1 mesh VASP's real part begins with the static tensor:

```
  frequency dependent      REAL DIELECTRIC FUNCTION (independent particle, no local field effects) density-density
     E(ev)        X           Y           Z
    0.000000    4.070318    3.798400    3.681263
```

| Mesh | Distinct points | Bands | Complete to (eV) | Least direct gap (eV) | ε₁(0) along x | Along y | Along z | Mean |
| --- | --- | --- | --- | --- | --- | --- | --- | --- |
| 1×1×1 | 1 | 600 | 23.73 | 1.315 | 4.295 | 4.077 | 3.720 | 4.031 |
| 2×2×1 | 4 | 600 | 23.28 | 1.315 | 4.070 | 3.798 | 3.681 | 3.850 |

A run is complete up to its top band's lowest level, measured from the valence top. VASP rounds the number of bands up to suit its processors, so two meshes can have unlike numbers. The finer mesh is the one used from here on. As a check, the static limit was also summed directly from the dipoles at the mesh's points, as ε = 1 + (8π e²/V) Σ w r²/ΔE, where r² is the squared dipole as a mean over x, y and z, with e² = 14.400 eV Å, V = 1128.56 Å³ and w each point's weight with its spins. That gives 3.850, against 3.850 from VASP. Up to 21 eV, where both runs are complete, this sum is 3.981 on the coarser mesh and 3.793 on the finer. The table shows how this sum and the oscillator strengths build up with the transitions' energy.

| Up to (eV) | ε₁(0) so far | Electrons' worth of strength |
| --- | --- | --- |
| 2 | 1.027 | 0.05 |
| 3 | 1.098 | 0.46 |
| 4 | 1.194 | 1.42 |
| 5 | 1.308 | 3.31 |
| 6 | 1.428 | 6.40 |
| 7 | 1.614 | 12.95 |
| 8 | 1.908 | 26.54 |
| 9 | 2.264 | 47.67 |
| 10 | 2.591 | 71.71 |
| 12 | 3.127 | 124.69 |
| 14 | 3.471 | 171.66 |
| 16 | 3.634 | 201.11 |
| 18 | 3.721 | 221.52 |
| 20 | 3.774 | 237.01 |
| 22 | 3.807 | 248.84 |
| 24 | 3.828 | 257.77 |
| 26 | 3.838 | 263.17 |
| 28 | 3.843 | 265.58 |
| 30 | 3.843 | 266.07 |
| all | 3.850 | 282.32 |

A complete set of bands would give about the cell's 532 electrons, so 250 are missing, all in transitions above 23.28 eV. One electron's strength at the energy ΔE adds (4π e² ħ²/mV)/ΔE² = 1.22 eV²/ΔE² to the static permittivity. So the permittivity here is too low, by at most 250 × 1.22/23.28² = 0.56, and by less as far as those transitions lie higher.

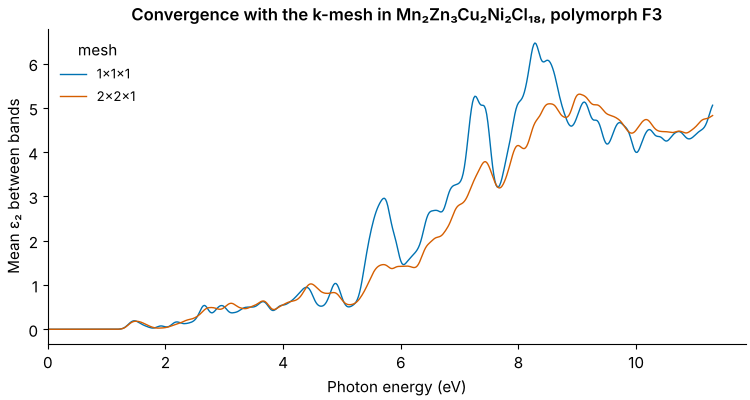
Ordering S1180 (P1). The mean ε₂ of transitions between bands on each k-mesh, as calculated, with no shift and no further smoothing.

#### The gap

The band edges were sought on the finer mesh and in a further run at the held density, at Γ and at the points where the band edges lay without a U. These are VASP's levels in eV round the gap, where the edges and the least direct gap lie.

```
 spin component 1
 k-point     2 :       0.0000    0.0000    0.5000
  band No.  band energies     occupation
    270       2.2499      1.00000
    271       2.3783      1.00000
    272       3.6845      0.00000
    273       3.7382      0.00000
 spin component 1
 k-point     4 :       0.5000    0.5000    0.0000
  band No.  band energies     occupation
    270       2.1670      1.00000
    271       2.2895      1.00000
    272       3.6733      0.00000
    273       3.6965      0.00000
```

So r²SCAN+rVV10+U has the valence top at (0, 0, 0.5), spin 1 and the conduction bottom at (0.5, 0.5, 0), spin 1, and its gap is 3.6733 − 2.3783 = 1.295 eV. The least direct gap is 1.306 eV, at (0, 0, 0.5), spin 1.

A semilocal functional tends to make gaps too narrow, so the levels were calculated again in the hybrid HSE06, with no U. A gap needs fewer k-points than a spectrum does. It was run at 500 eV on a 2×2×1 mesh, with the points where the band edges lay without a U added at no weight where the mesh lacks them. r²SCAN+U was run first with the same settings and no rVV10, to give the starting orbitals and a gap to compare with.

```
 spin component 1
 k-point     1 :       0.0000    0.0000    0.0000
  band No.  band energies     occupation
    270       2.2536      1.00000
    271       2.3721      1.00000
    272       3.6850      0.00000
    273       3.7404      0.00000
 k-point     2 :       0.5000    0.0000    0.0000
  band No.  band energies     occupation
    270       2.1834      1.00000
    271       2.3422      1.00000
    272       3.6788      0.00000
    273       3.6996      0.00000
 k-point     3 :       0.0000    0.5000    0.0000
  band No.  band energies     occupation
    270       2.2413      1.00000
    271       2.3712      1.00000
    272       3.6852      0.00000
    273       3.7416      0.00000
 k-point     4 :       0.5000    0.5000    0.0000
  band No.  band energies     occupation
    270       2.1704      1.00000
    271       2.2938      1.00000
    272       3.6757      0.00000
    273       3.6994      0.00000
 k-point     5 :       0.0000    0.0000    0.5000
  band No.  band energies     occupation
    270       2.2530      1.00000
    271       2.3815      1.00000
    272       3.6860      0.00000
    273       3.7400      0.00000
 spin component 2
 k-point     1 :       0.0000    0.0000    0.0000
  band No.  band energies     occupation
    260       2.0600      1.00000
    261       2.0980      1.00000
    262       5.2886      0.00000
    263       5.2950      0.00000
 k-point     2 :       0.5000    0.0000    0.0000
  band No.  band energies     occupation
    260       1.9262      1.00000
    261       2.0673      1.00000
    262       5.2721      0.00000
    263       5.2729      0.00000
 k-point     3 :       0.0000    0.5000    0.0000
  band No.  band energies     occupation
    260       1.9778      1.00000
    261       2.0902      1.00000
    262       5.2513      0.00000
    263       5.2587      0.00000
 k-point     4 :       0.5000    0.5000    0.0000
  band No.  band energies     occupation
    260       1.9017      1.00000
    261       2.0728      1.00000
    262       5.2673      0.00000
    263       5.2817      0.00000
 k-point     5 :       0.0000    0.0000    0.5000
  band No.  band energies     occupation
    260       2.0593      1.00000
    261       2.0951      1.00000
    262       5.2868      0.00000
    263       5.2945      0.00000
```

Its gap is 3.6757 − 2.3815 = 1.294 eV, and its least direct gap among these few points 1.304 eV. The hybrid then took these settings and cycles.

```
ENCUT = 500
NBANDS = 288
ISPIN = 2
GGA = PE
LHFCALC = True
HFSCREEN = 0.20787
PRECFOCK = Fast
```

```
       N       E                     dE             d eps       ncg     rms          rms(c)
DAV:   1    -0.257826076108E+03   -0.25783E+03   -0.54424E+00  9760   0.425E+01    0.334E+00
DAV:   2    -0.257985894627E+03   -0.15982E+00   -0.17216E+00 11344   0.116E+01    0.357E+00
DAV:   3    -0.257990710451E+03   -0.48158E-02   -0.22270E-01 10960   0.753E+00    0.309E+00
DAV:   4    -0.257999119046E+03   -0.84086E-02   -0.67560E-02  9984   0.248E+00    0.246E+00
DAV:   5    -0.257999574037E+03   -0.45499E-03   -0.15773E-02  8480   0.213E+00    0.185E+00
DAV:   6    -0.257998835020E+03    0.73902E-03   -0.44323E-03  5040   0.158E+00    0.139E+00
DAV:   7    -0.257998663074E+03    0.17195E-03   -0.22480E-03  3888   0.687E-01
   1 F= -.25799866E+03 E0= -.25799866E+03  d E =-.123220E-12  mag=    10.0000
```

These are its levels at every point that was run.

```
 spin component 1
 k-point     1 :       0.0000    0.0000    0.0000
  band No.  band energies     occupation
    270       1.6131      1.00000
    271       1.7352      1.00000
    272       4.0437      0.00000
    273       4.0958      0.00000
 k-point     2 :       0.5000    0.0000    0.0000
  band No.  band energies     occupation
    270       1.5343      1.00000
    271       1.7012      1.00000
    272       4.0080      0.00000
    273       4.0513      0.00000
 k-point     3 :       0.0000    0.5000    0.0000
  band No.  band energies     occupation
    270       1.6000      1.00000
    271       1.7336      1.00000
    272       4.0436      0.00000
    273       4.0957      0.00000
 k-point     4 :       0.5000    0.5000    0.0000
  band No.  band energies     occupation
    270       1.5231      1.00000
    271       1.6439      1.00000
    272       4.0046      0.00000
    273       4.0507      0.00000
 k-point     5 :       0.0000    0.0000    0.5000
  band No.  band energies     occupation
    270       1.6137      1.00000
    271       1.7459      1.00000
    272       4.0438      0.00000
    273       4.0949      0.00000
 spin component 2
 k-point     1 :       0.0000    0.0000    0.0000
  band No.  band energies     occupation
    260       1.4194      1.00000
    261       1.4677      1.00000
    262       5.6188      0.00000
    263       5.6248      0.00000
 k-point     2 :       0.5000    0.0000    0.0000
  band No.  band energies     occupation
    260       1.2625      1.00000
    261       1.4210      1.00000
    262       5.5969      0.00000
    263       5.5979      0.00000
 k-point     3 :       0.0000    0.5000    0.0000
  band No.  band energies     occupation
    260       1.3173      1.00000
    261       1.4671      1.00000
    262       5.5749      0.00000
    263       5.5825      0.00000
 k-point     4 :       0.5000    0.5000    0.0000
  band No.  band energies     occupation
    260       1.2349      1.00000
    261       1.4241      1.00000
    262       5.5914      0.00000
    263       5.6058      0.00000
 k-point     5 :       0.0000    0.0000    0.5000
  band No.  band energies     occupation
    260       1.4191      1.00000
    261       1.4651      1.00000
    262       5.6162      0.00000
    263       5.6239      0.00000
```

The valence top lies at (0, 0, 0.5) in spin 1 and the conduction bottom at (0.5, 0.5, 0) in spin 1, so the gap is 4.0046 − 1.7459 = 2.259 eV. Among these points the least direct gap is 2.298 eV, at (0, 0, 0.5). At the same settings the hybrid thus changes the gap by +0.965 eV. Those settings, with no rVV10, a lower cutoff and fewer points, take the gap from r²SCAN+rVV10+U's 1.295 to 1.294 eV, which no error bar here covers. Against the gap of the spectrum's own bands, HSE06's lies 2.2587 − 1.2950 = 0.9637 eV higher. Moving all their empty levels up by that puts their least direct gap at 1.306 + 0.964 = 2.27 eV.

HSE06's gap in this composition was used in choosing U, so the two gaps aren't independent.

These are the gaps within each spin, from the levels of those two runs.

| Spin | r²SCAN+U (eV) | HSE06 (eV) | Change |
| --- | --- | --- | --- |
| 1 | 1.294 | 2.259 | +0.965 |
| 2 | 3.154 | 4.107 | +0.953 |

For an error bar both were run again on a 1×1×1 mesh. First r²SCAN+U, then HSE06:

```
 spin component 1
 k-point     2 :       0.0000    0.0000    0.5000
  band No.  band energies     occupation
    270       2.2648      1.00000
    271       2.3898      1.00000
    272       3.6849      0.00000
    273       3.7444      0.00000
 spin component 1
 k-point     1 :       0.0000    0.0000    0.0000
  band No.  band energies     occupation
    270       2.2654      1.00000
    271       2.3803      1.00000
    272       3.6840      0.00000
    273       3.7448      0.00000
```

```
 spin component 1
 k-point     2 :       0.0000    0.0000    0.5000
  band No.  band energies     occupation
    270       1.6089      1.00000
    271       1.7437      1.00000
    272       4.0412      0.00000
    273       4.0947      0.00000
```

Here the gaps are 3.6840 − 2.3898 = 1.294 eV and 4.0412 − 1.7437 = 2.297 eV, so the hybrid's change is +1.003 eV. HSE06's gaps on the two meshes differ by |2.2587 − 2.2975| = 0.0388 eV.

Spin–orbit coupling was left out, since without a U no p, d or f shell of arsenic or a heavier element makes up 5% of either band edge.

#### Which transitions are allowed

A transition's oscillator strength along an axis is f = ΔE |r|² / (ħ²/2m), with r the dipole between its two states, read from VASP's file WAVEDER. It is added up over degenerate levels, for one spin. ħ²/2m is 3.810 eV Å². Here and below, physical constants are CODATA's. V1 is the highest filled band and C1 the lowest empty one. Here a transition counts as allowed if f reaches 0.05 along some axis, as forbidden if it stays under 0.001, and as weak in between. These are the lowest at the points of the further run, among those from at most the 11 highest filled bands to at most the 7 lowest empty ones, with r²SCAN+rVV10+U's own energies.

At Γ:

| ΔE (eV) | Spin | From | To | r² along x, y, z (Å²) | f along x | f along y | f along z | Kind |
| --- | --- | --- | --- | --- | --- | --- | --- | --- |
| 1.315 | 1 | V1 (Mn d 58% and Cl p 39%) | C1 (Cu d 81% and Cl p 18%) | 0.0002, 0.0011, 0.0000 | 0.0001 | 0.0004 | 0.0000 | forbidden |
| 1.370 | 1 | V1 (Mn d 58% and Cl p 39%) | C2 (Cu d 79% and Cl p 20%) | 0.0092, 0.0002, 0.0006 | 0.0033 | 0.0001 | 0.0002 | weak |
| 1.408 | 1 | V1 (Mn d 58% and Cl p 39%) | C3 (Cu d 78% and Cl p 21%) | 0.0507, 0.0020, 0.0003 | 0.0187 | 0.0007 | 0.0001 | weak |
| 1.431 | 1 | V1 (Mn d 58% and Cl p 39%) | C4 (Cu d 77% and Cl p 21%) | 0.0353, 0.0001, 0.0002 | 0.0133 | 0.0000 | 0.0001 | weak |
| 1.433 | 1 | V2 (Mn d 57% and Cl p 40%) | C1 (Cu d 81% and Cl p 18%) | 0.0004, 0.0001, 0.0002 | 0.0001 | 0.0000 | 0.0001 | forbidden |
| 1.453 | 1 | V3 (Mn d 57% and Cl p 40%) | C1 (Cu d 81% and Cl p 18%) | 0.0022, 0.0115, 0.0369 | 0.0008 | 0.0044 | 0.0141 | weak |
| 1.488 | 1 | V2 (Mn d 57% and Cl p 40%) | C2 (Cu d 79% and Cl p 20%) | 0.0000, 0.0127, 0.0166 | 0.0000 | 0.0050 | 0.0065 | weak |
| 1.508 | 1 | V3 (Mn d 57% and Cl p 40%) | C2 (Cu d 79% and Cl p 20%) | 0.0000, 0.0030, 0.0020 | 0.0000 | 0.0012 | 0.0008 | weak |
| 1.522 | 1 | V4 (Mn d 56% and Cl p 40%) | C1 (Cu d 81% and Cl p 18%) | 0.0039, 0.0009, 0.0001 | 0.0015 | 0.0004 | 0.0000 | weak |
| 1.526 | 1 | V2 (Mn d 57% and Cl p 40%) | C3 (Cu d 78% and Cl p 21%) | 0.0000, 0.0036, 0.0203 | 0.0000 | 0.0014 | 0.0081 | weak |
| 1.546 | 1 | V3 (Mn d 57% and Cl p 40%) | C3 (Cu d 78% and Cl p 21%) | 0.0000, 0.0019, 0.0007 | 0.0000 | 0.0008 | 0.0003 | forbidden |
| 1.550 | 1 | V2 (Mn d 57% and Cl p 40%) | C4 (Cu d 77% and Cl p 21%) | 0.0002, 0.0000, 0.0019 | 0.0001 | 0.0000 | 0.0008 | forbidden |

At (0, 0, 0.5):

| ΔE (eV) | Spin | From | To | r² along x, y, z (Å²) | f along x | f along y | f along z | Kind |
| --- | --- | --- | --- | --- | --- | --- | --- | --- |
| 1.306 | 1 | V1 (Mn d 58% and Cl p 39%) | C1 (Cu d 80% and Cl p 18%) | 0.0010, 0.0001, 0.0004 | 0.0003 | 0.0000 | 0.0001 | forbidden |
| 1.360 | 1 | V1 (Mn d 58% and Cl p 39%) | C2 (Cu d 79% and Cl p 20%) | 0.0071, 0.0010, 0.0010 | 0.0026 | 0.0004 | 0.0003 | weak |
| 1.396 | 1 | V1 (Mn d 58% and Cl p 39%) | C3 (Cu d 78% and Cl p 21%) | 0.0407, 0.0001, 0.0011 | 0.0149 | 0.0000 | 0.0004 | weak |
| 1.424 | 1 | V1 (Mn d 58% and Cl p 39%) | C4 (Cu d 77% and Cl p 22%) | 0.0370, 0.0005, 0.0007 | 0.0138 | 0.0002 | 0.0002 | weak |
| 1.435 | 1 | V2 (Mn d 57% and Cl p 40%) | C1 (Cu d 80% and Cl p 18%) | 0.0002, 0.0003, 0.0002 | 0.0001 | 0.0001 | 0.0001 | forbidden |
| 1.458 | 1 | V3 (Mn d 57% and Cl p 40%) | C1 (Cu d 80% and Cl p 18%) | 0.0000, 0.0130, 0.0360 | 0.0000 | 0.0050 | 0.0138 | weak |
| 1.488 | 1 | V2 (Mn d 57% and Cl p 40%) | C2 (Cu d 79% and Cl p 20%) | 0.0006, 0.0056, 0.0281 | 0.0002 | 0.0022 | 0.0110 | weak |
| 1.511 | 1 | V3 (Mn d 57% and Cl p 40%) | C2 (Cu d 79% and Cl p 20%) | 0.0009, 0.0001, 0.0001 | 0.0004 | 0.0000 | 0.0000 | forbidden |
| 1.525 | 1 | V2 (Mn d 57% and Cl p 40%) | C3 (Cu d 78% and Cl p 21%) | 0.0001, 0.0000, 0.0032 | 0.0000 | 0.0000 | 0.0013 | weak |
| 1.532 | 1 | V4 (Mn d 57% and Cl p 40%) | C1 (Cu d 80% and Cl p 18%) | 0.0075, 0.0008, 0.0000 | 0.0030 | 0.0003 | 0.0000 | weak |
| 1.548 | 1 | V3 (Mn d 57% and Cl p 40%) | C3 (Cu d 78% and Cl p 21%) | 0.0017, 0.0152, 0.0493 | 0.0007 | 0.0062 | 0.0200 | weak |
| 1.552 | 1 | V2 (Mn d 57% and Cl p 40%) | C4 (Cu d 77% and Cl p 22%) | 0.0011, 0.0009, 0.0002 | 0.0004 | 0.0004 | 0.0001 | forbidden |

The lowest transition, at (0, 0, 0.5), goes from Mn d 58% and Cl p 39% to Cu d 80% and Cl p 18%. It is forbidden. None of the transitions listed is allowed.

#### The spectrum

These are rows of VASP's imaginary part, every 0.1 eV and then every 0.5, on the 2×2×1 mesh, from just under the gap, before any shift.

```
  frequency dependent IMAGINARY DIELECTRIC FUNCTION (independent particle, no local field effects) density-density
     E(ev)      X         Y         Z
    1.100000    0.000044    0.000032    0.000003
    1.200000    0.003703    0.001314    0.000244
    1.300000    0.075416    0.012722    0.007348
    1.400000    0.286137    0.046416    0.071552
    1.500000    0.242452    0.094836    0.198164
    1.600000    0.163008    0.104679    0.194385
    1.700000    0.129795    0.058455    0.084360
    1.800000    0.069077    0.031127    0.015989
    1.900000    0.014622    0.062085    0.002038
    2.000000    0.027323    0.074151    0.007208
    2.100000    0.086084    0.100628    0.036183
    2.200000    0.118728    0.133456    0.109510
    2.300000    0.188793    0.136425    0.192945
    2.400000    0.282551    0.139347    0.229892
    2.500000    0.450774    0.134189    0.193108
    2.600000    0.684979    0.146295    0.225039
    2.700000    1.028486    0.146162    0.253527
    2.800000    1.047900    0.177972    0.268384
    2.900000    0.708550    0.261314    0.387305
    3.000000    0.597188    0.348942    0.505924
    3.100000    0.942399    0.340127    0.473887
    3.200000    0.977278    0.272562    0.376659
    3.300000    0.849363    0.231718    0.327388
    3.400000    0.950704    0.196809    0.296808
    3.500000    1.092502    0.198880    0.328188
    3.600000    1.165158    0.240741    0.419605
    3.700000    1.184311    0.234813    0.419443
    3.800000    0.707134    0.233526    0.441225
    3.900000    0.503668    0.323490    0.599643
    4.000000    0.607836    0.436921    0.621700
    4.100000    0.739365    0.531526    0.589336
    4.200000    0.814791    0.550934    0.588868
    4.300000    0.833118    0.716997    0.701645
    4.400000    0.979282    1.035707    0.851120
    4.500000    1.137878    1.075106    0.837398
    4.600000    1.107781    0.835630    0.773276
    4.700000    1.086841    0.721585    0.631601
    4.800000    1.122865    0.736004    0.584493
    4.900000    1.102734    0.732463    0.601457
    5.000000    0.851658    0.611348    0.544396
    5.100000    0.657643    0.541936    0.481298
    5.200000    0.634599    0.554567    0.529493
    5.300000    0.719695    0.641769    0.703879
    5.400000    0.764133    0.795330    1.169864
    5.500000    0.891776    1.117652    1.568300
    5.600000    1.460177    1.144568    1.586298
    5.700000    1.855512    1.148095    1.423830
    5.800000    1.671465    1.391546    1.167805
    5.900000    1.544728    1.494198    1.113457
    6.000000    1.509890    1.543090    1.180261
    6.100000    1.484939    1.542863    1.242182
    6.200000    1.530601    1.392869    1.263886
    6.300000    1.667800    1.440856    1.294766
    6.400000    2.293032    1.719118    1.360569
    6.500000    2.417415    2.169970    1.302674
    6.600000    2.275346    2.598064    1.357520
    6.700000    2.526319    2.522177    1.356199
    6.800000    2.614363    2.853983    1.490559
    6.900000    2.756256    3.173339    1.907370
    7.000000    2.967543    3.153708    2.276184
    7.100000    3.211534    3.312420    2.295975
    7.200000    3.550764    3.731393    2.421327
    7.300000    3.895185    3.742951    2.887479
    7.400000    4.280483    4.095890    2.865897
    7.500000    4.192226    4.137181    2.692236
    7.600000    3.688928    3.735326    2.521013
    7.700000    3.487839    3.719098    2.389878
    7.800000    3.746225    4.071526    2.634390
    7.900000    4.408599    4.331523    3.033191
    8.000000    4.760476    4.521117    3.116931
    8.100000    4.373208    4.929118    2.933177
    8.200000    4.655953    5.449937    3.050965
    8.300000    5.214131    5.578868    3.328675
    8.400000    5.611992    5.517157    3.539406
    8.500000    5.488647    5.580926    4.193988
    8.600000    5.348593    5.310272    4.600583
    8.700000    5.107077    4.948577    4.608435
    8.800000    4.980447    4.716038    4.665905
    8.900000    4.935872    5.065684    4.879219
    9.000000    5.034673    5.463547    5.359866
    9.100000    4.911131    5.405572    5.574140
    9.200000    4.812736    5.143824    5.499256
    9.300000    4.793044    5.083942    5.294487
    9.400000    4.828169    5.169793    5.051492
    9.500000    4.849841    4.924157    4.854734
    9.600000    4.806610    4.736739    4.865202
    9.700000    4.821574    4.534804    4.892114
    9.800000    4.619041    4.203513    4.917687
    9.900000    4.492719    4.015774    4.802019
   10.000000    4.688338    4.330804    4.471635
   10.100000    4.932731    4.528222    4.585742
   10.200000    4.789734    4.467954    4.907431
   10.300000    4.392007    4.298226    4.989650
   10.400000    4.349654    4.212589    4.855451
   10.500000    4.519734    4.159134    4.713279
   10.600000    4.432767    4.125483    4.765449
   10.700000    4.357209    4.208257    4.824388
   10.800000    4.432985    4.076768    4.837798
   10.900000    4.445860    4.000456    4.933451
   11.000000    4.592146    3.998013    5.107901
   11.100000    4.921602    4.017109    5.185548
   11.200000    5.079828    4.078039    5.098679
   11.300000    5.032263    4.265002    5.169511
   11.500000    4.920216    4.640775    5.218030
   12.000000    4.260398    4.254964    4.241841
   12.500000    3.865376    3.908810    4.053175
   13.000000    3.333389    3.416352    3.422650
   13.500000    3.189776    3.118775    3.141137
   14.000000    2.706914    2.627203    2.803968
   14.500000    2.023250    2.249787    2.345075
   15.000000    1.814349    1.854269    1.750796
   15.500000    1.537680    1.591420    1.547824
   16.000000    1.445775    1.376652    1.548862
   16.500000    1.237655    1.220508    1.291084
   17.000000    1.103249    1.130889    1.194864
   17.500000    0.972750    1.082152    1.044719
   18.000000    0.885896    0.916429    1.033065
   18.500000    0.833340    0.886126    0.995547
   19.000000    0.738039    0.773605    0.816087
   19.500000    0.663047    0.657320    0.733303
   20.000000    0.647532    0.666234    0.686656
   20.500000    0.633653    0.615639    0.609871
   21.000000    0.477982    0.515784    0.526327
   21.500000    0.443202    0.486941    0.499925
   22.000000    0.437618    0.518720    0.471343
   22.500000    0.434101    0.428241    0.443151
   23.000000    0.334851    0.380259    0.393852
```

Every transition under 30 eV was moved up by the 0.964 eV that brings the gap to HSE06's, with its dipole kept, and ε₁ was found again. That takes the mean static permittivity from 3.85 to 3.55, with principal values from 3.35 to 3.72.

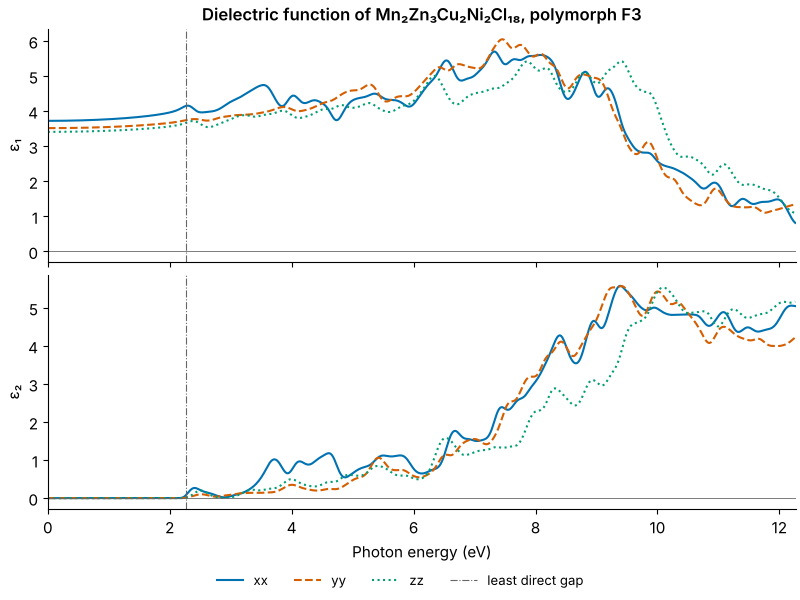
Ordering S1180 (P1). The real (top) and imaginary (bottom) diagonal parts of the dielectric tensor from independent transitions in r²SCAN+rVV10+U, moved up by 0.96 eV to HSE06's gap, smoothed by 0.05 eV.

The table gives the tensor that results, in the axes above, each value as a mean over 0.02 eV. The complex index is n + ik = √ε, the absorption coefficient is α = 4πk/λ, and the reflectance face on is |(√ε − 1)/(√ε + 1)|². In the table n, k and α are those of the mean of the tensor's diagonal, and R is the mean over its three principal polarisations.

| Energy (eV) | ε₁ xx | ε₁ yy | ε₁ zz | ε₁ xy | ε₁ xz | ε₁ yz | ε₂ xx | ε₂ yy | ε₂ zz | ε₂ xy | ε₂ xz | ε₂ yz | n | k | α (1/µm) | R (%) |
| --- | --- | --- | --- | --- | --- | --- | --- | --- | --- | --- | --- | --- | --- | --- | --- | --- |
| 0.0 | 3.72 | 3.52 | 3.41 | 0.00 | 0.00 | -0.10 | 0.00 | 0.00 | 0.00 | 0.00 | 0.00 | 0.00 | 1.884 | 0.000 | 0.00 | 9.4 |
| 0.5 | 3.74 | 3.52 | 3.42 | 0.00 | 0.00 | -0.10 | 0.00 | 0.00 | 0.00 | 0.00 | 0.00 | 0.00 | 1.887 | 0.000 | 0.00 | 9.4 |
| 1.0 | 3.77 | 3.55 | 3.44 | 0.00 | 0.00 | -0.11 | 0.00 | 0.00 | 0.00 | 0.00 | 0.00 | 0.00 | 1.894 | 0.000 | 0.00 | 9.5 |
| 1.3 | 3.81 | 3.57 | 3.47 | 0.00 | 0.00 | -0.11 | 0.00 | 0.00 | 0.00 | 0.00 | 0.00 | 0.00 | 1.901 | 0.000 | 0.00 | 9.6 |
| 1.4 | 3.82 | 3.58 | 3.48 | 0.00 | 0.00 | -0.12 | 0.00 | 0.00 | 0.00 | 0.00 | 0.00 | 0.00 | 1.904 | 0.000 | 0.00 | 9.7 |
| 1.5 | 3.84 | 3.59 | 3.49 | 0.00 | 0.00 | -0.12 | 0.00 | 0.00 | 0.00 | 0.00 | 0.00 | 0.00 | 1.907 | 0.000 | 0.00 | 9.7 |
| 1.6 | 3.85 | 3.60 | 3.50 | 0.00 | 0.00 | -0.12 | 0.00 | 0.00 | 0.00 | 0.00 | 0.00 | 0.00 | 1.911 | 0.000 | 0.00 | 9.8 |
| 1.7 | 3.87 | 3.62 | 3.51 | 0.00 | 0.00 | -0.12 | 0.00 | 0.00 | 0.00 | 0.00 | 0.00 | 0.00 | 1.915 | 0.000 | 0.00 | 9.8 |
| 1.8 | 3.90 | 3.63 | 3.53 | 0.00 | 0.00 | -0.13 | 0.00 | 0.00 | 0.00 | 0.00 | 0.00 | 0.00 | 1.920 | 0.000 | 0.00 | 9.9 |
| 1.9 | 3.93 | 3.65 | 3.54 | 0.00 | 0.00 | -0.13 | 0.00 | 0.00 | 0.00 | 0.00 | 0.00 | 0.00 | 1.925 | 0.000 | 0.00 | 10.0 |
| 2.0 | 3.96 | 3.67 | 3.57 | 0.00 | 0.00 | -0.14 | 0.00 | 0.00 | 0.00 | 0.00 | 0.00 | 0.00 | 1.932 | 0.000 | 0.00 | 10.1 |
| 2.1 | 4.01 | 3.69 | 3.59 | 0.00 | -0.01 | -0.15 | 0.00 | 0.00 | 0.00 | 0.00 | 0.00 | 0.00 | 1.940 | 0.000 | 0.00 | 10.2 |
| 2.2 | 4.09 | 3.72 | 3.63 | 0.00 | -0.01 | -0.16 | 0.00 | 0.00 | 0.00 | 0.00 | 0.00 | 0.00 | 1.953 | 0.000 | 0.00 | 10.4 |
| 2.3 | 4.19 | 3.76 | 3.69 | 0.00 | -0.01 | -0.19 | 0.15 | 0.02 | 0.02 | -0.01 | 0.00 | -0.01 | 1.969 | 0.016 | 0.38 | 10.6 |
| 2.4 | 4.05 | 3.78 | 3.74 | 0.02 | -0.01 | -0.21 | 0.30 | 0.07 | 0.12 | -0.02 | 0.00 | -0.07 | 1.964 | 0.042 | 1.01 | 10.6 |
| 2.5 | 3.95 | 3.76 | 3.64 | 0.02 | -0.02 | -0.14 | 0.20 | 0.11 | 0.22 | 0.00 | -0.01 | -0.12 | 1.946 | 0.046 | 1.15 | 10.3 |
| 2.6 | 3.98 | 3.72 | 3.54 | 0.00 | 0.00 | -0.09 | 0.15 | 0.09 | 0.15 | 0.00 | -0.02 | -0.06 | 1.936 | 0.034 | 0.89 | 10.2 |
| 2.7 | 3.99 | 3.75 | 3.56 | 0.01 | 0.00 | -0.11 | 0.11 | 0.04 | 0.05 | -0.01 | 0.00 | -0.01 | 1.940 | 0.017 | 0.48 | 10.2 |
| 2.8 | 4.04 | 3.81 | 3.63 | 0.03 | 0.00 | -0.14 | 0.04 | 0.04 | 0.01 | -0.01 | 0.00 | 0.00 | 1.957 | 0.008 | 0.21 | 10.5 |
| 2.9 | 4.16 | 3.84 | 3.70 | 0.03 | 0.00 | -0.17 | 0.01 | 0.07 | 0.00 | 0.01 | 0.00 | 0.00 | 1.975 | 0.007 | 0.21 | 10.7 |
| 3.0 | 4.27 | 3.87 | 3.77 | 0.02 | 0.00 | -0.20 | 0.05 | 0.08 | 0.01 | 0.01 | 0.00 | 0.00 | 1.993 | 0.012 | 0.37 | 11.0 |
| 3.1 | 4.35 | 3.89 | 3.85 | 0.01 | 0.00 | -0.24 | 0.10 | 0.12 | 0.06 | 0.00 | 0.01 | -0.03 | 2.007 | 0.023 | 0.72 | 11.2 |
| 3.2 | 4.45 | 3.89 | 3.89 | 0.03 | -0.03 | -0.25 | 0.13 | 0.13 | 0.14 | -0.01 | 0.01 | -0.08 | 2.019 | 0.033 | 1.08 | 11.4 |
| 3.3 | 4.55 | 3.91 | 3.88 | 0.05 | -0.04 | -0.24 | 0.22 | 0.14 | 0.22 | 0.02 | -0.02 | -0.12 | 2.028 | 0.048 | 1.59 | 11.5 |
| 3.4 | 4.66 | 3.92 | 3.83 | 0.03 | -0.02 | -0.20 | 0.34 | 0.14 | 0.22 | 0.05 | -0.04 | -0.12 | 2.035 | 0.057 | 1.95 | 11.6 |
| 3.5 | 4.74 | 3.96 | 3.88 | 0.02 | -0.01 | -0.23 | 0.53 | 0.14 | 0.20 | 0.04 | -0.04 | -0.11 | 2.049 | 0.070 | 2.50 | 11.9 |
| 3.6 | 4.74 | 3.99 | 3.91 | 0.02 | 0.00 | -0.24 | 0.83 | 0.14 | 0.24 | 0.05 | -0.06 | -0.14 | 2.055 | 0.099 | 3.61 | 12.0 |
| 3.7 | 4.45 | 4.04 | 3.93 | 0.00 | 0.03 | -0.25 | 1.06 | 0.15 | 0.25 | 0.07 | -0.05 | -0.16 | 2.038 | 0.119 | 4.48 | 11.9 |
| 3.8 | 4.13 | 4.11 | 4.01 | -0.04 | 0.04 | -0.30 | 0.95 | 0.20 | 0.30 | 0.06 | -0.03 | -0.21 | 2.024 | 0.119 | 4.58 | 11.7 |
| 3.9 | 4.17 | 4.13 | 4.02 | -0.05 | 0.05 | -0.28 | 0.62 | 0.30 | 0.44 | 0.03 | -0.03 | -0.34 | 2.029 | 0.112 | 4.41 | 11.7 |
| 4.0 | 4.49 | 4.05 | 3.88 | -0.05 | 0.08 | -0.13 | 0.71 | 0.37 | 0.52 | 0.02 | -0.01 | -0.42 | 2.039 | 0.131 | 5.30 | 11.9 |
| 4.1 | 4.37 | 3.99 | 3.79 | -0.05 | 0.08 | 0.00 | 1.00 | 0.31 | 0.43 | -0.02 | 0.06 | -0.33 | 2.018 | 0.144 | 6.00 | 11.7 |
| 4.2 | 4.20 | 4.02 | 3.83 | 0.00 | 0.00 | -0.02 | 0.91 | 0.25 | 0.35 | -0.03 | 0.07 | -0.24 | 2.008 | 0.126 | 5.36 | 11.5 |
| 4.3 | 4.28 | 4.06 | 3.88 | 0.00 | -0.01 | -0.04 | 0.86 | 0.22 | 0.32 | 0.01 | 0.03 | -0.21 | 2.022 | 0.115 | 5.03 | 11.6 |
| 4.4 | 4.33 | 4.14 | 3.97 | -0.03 | 0.01 | -0.07 | 1.00 | 0.19 | 0.30 | -0.02 | 0.05 | -0.21 | 2.039 | 0.122 | 5.43 | 11.9 |
| 4.5 | 4.23 | 4.23 | 4.06 | 0.03 | -0.06 | -0.10 | 1.10 | 0.21 | 0.36 | -0.03 | 0.04 | -0.25 | 2.047 | 0.135 | 6.17 | 12.1 |
| 4.6 | 4.09 | 4.27 | 4.06 | 0.01 | -0.03 | -0.05 | 1.21 | 0.25 | 0.44 | 0.02 | -0.03 | -0.30 | 2.040 | 0.155 | 7.23 | 12.1 |
| 4.7 | 3.71 | 4.33 | 4.08 | -0.01 | 0.01 | -0.01 | 1.07 | 0.23 | 0.41 | 0.00 | 0.00 | -0.26 | 2.015 | 0.141 | 6.71 | 11.7 |
| 4.8 | 3.81 | 4.46 | 4.19 | 0.01 | -0.03 | -0.03 | 0.58 | 0.26 | 0.50 | -0.01 | 0.03 | -0.28 | 2.041 | 0.110 | 5.33 | 11.9 |
| 4.9 | 4.16 | 4.56 | 4.14 | 0.02 | -0.04 | 0.03 | 0.53 | 0.36 | 0.63 | 0.02 | -0.01 | -0.31 | 2.073 | 0.122 | 6.08 | 12.4 |
| 5.0 | 4.32 | 4.60 | 4.09 | 0.00 | -0.01 | 0.06 | 0.66 | 0.48 | 0.60 | 0.05 | -0.04 | -0.27 | 2.087 | 0.139 | 7.03 | 12.6 |
| 5.1 | 4.38 | 4.59 | 4.12 | -0.04 | 0.02 | 0.05 | 0.76 | 0.54 | 0.58 | 0.02 | 0.00 | -0.24 | 2.094 | 0.150 | 7.75 | 12.7 |
| 5.2 | 4.40 | 4.70 | 4.21 | -0.01 | -0.02 | 0.02 | 0.82 | 0.58 | 0.61 | 0.00 | 0.01 | -0.27 | 2.112 | 0.159 | 8.39 | 13.0 |
| 5.3 | 4.48 | 4.80 | 4.25 | -0.01 | -0.03 | 0.10 | 0.87 | 0.83 | 0.77 | 0.01 | -0.02 | -0.34 | 2.132 | 0.193 | 10.36 | 13.4 |
| 5.4 | 4.51 | 4.58 | 4.11 | -0.02 | -0.01 | 0.17 | 1.06 | 1.10 | 0.86 | 0.03 | -0.05 | -0.23 | 2.111 | 0.239 | 13.06 | 13.3 |
| 5.5 | 4.37 | 4.27 | 4.02 | -0.05 | 0.04 | 0.11 | 1.13 | 0.99 | 0.82 | 0.01 | -0.04 | -0.23 | 2.067 | 0.238 | 13.25 | 12.7 |
| 5.6 | 4.32 | 4.28 | 3.96 | -0.04 | 0.03 | 0.16 | 1.09 | 0.77 | 0.72 | -0.03 | 0.00 | -0.24 | 2.057 | 0.209 | 11.87 | 12.4 |
| 5.7 | 4.32 | 4.39 | 4.03 | -0.03 | 0.05 | 0.20 | 1.10 | 0.73 | 0.60 | -0.04 | -0.01 | -0.21 | 2.070 | 0.196 | 11.32 | 12.5 |
| 5.8 | 4.26 | 4.44 | 4.14 | 0.00 | 0.03 | 0.21 | 1.14 | 0.75 | 0.59 | -0.06 | 0.07 | -0.16 | 2.078 | 0.199 | 11.69 | 12.7 |
| 5.9 | 4.11 | 4.41 | 4.18 | 0.03 | -0.06 | 0.22 | 1.03 | 0.69 | 0.60 | -0.01 | 0.01 | -0.13 | 2.066 | 0.187 | 11.18 | 12.5 |
| 6.0 | 4.18 | 4.53 | 4.27 | 0.00 | 0.00 | 0.22 | 0.75 | 0.57 | 0.51 | -0.01 | -0.03 | -0.07 | 2.085 | 0.146 | 8.89 | 12.6 |
| 6.1 | 4.44 | 4.71 | 4.49 | 0.01 | 0.01 | 0.18 | 0.64 | 0.53 | 0.49 | 0.00 | -0.02 | -0.04 | 2.136 | 0.130 | 8.04 | 13.3 |
| 6.2 | 4.68 | 4.91 | 4.73 | -0.01 | 0.05 | 0.17 | 0.66 | 0.59 | 0.56 | 0.01 | -0.01 | -0.03 | 2.190 | 0.137 | 8.64 | 14.1 |
| 6.3 | 4.86 | 5.10 | 5.02 | -0.01 | 0.04 | 0.13 | 0.75 | 0.68 | 0.85 | -0.03 | 0.04 | 0.04 | 2.241 | 0.170 | 10.86 | 14.9 |
| 6.4 | 5.09 | 5.28 | 4.99 | 0.02 | 0.00 | -0.04 | 0.77 | 0.91 | 1.35 | -0.03 | 0.05 | 0.01 | 2.273 | 0.222 | 14.42 | 15.6 |
| 6.5 | 5.47 | 5.19 | 4.62 | 0.04 | -0.01 | 0.01 | 1.07 | 1.18 | 1.62 | -0.02 | 0.03 | -0.22 | 2.274 | 0.283 | 18.65 | 15.8 |
| 6.6 | 5.40 | 5.15 | 4.30 | 0.06 | 0.00 | 0.20 | 1.68 | 1.09 | 1.54 | 0.01 | 0.04 | -0.12 | 2.247 | 0.319 | 21.37 | 15.6 |
| 6.7 | 4.95 | 5.36 | 4.16 | 0.02 | -0.04 | 0.06 | 1.81 | 1.23 | 1.32 | 0.06 | 0.04 | -0.02 | 2.220 | 0.327 | 22.23 | 15.2 |
| 6.8 | 4.85 | 5.33 | 4.28 | -0.03 | -0.05 | 0.05 | 1.56 | 1.44 | 1.12 | 0.04 | 0.01 | -0.17 | 2.217 | 0.310 | 21.35 | 15.1 |
| 6.9 | 4.94 | 5.26 | 4.44 | -0.03 | -0.04 | 0.15 | 1.57 | 1.52 | 1.15 | 0.00 | 0.01 | -0.18 | 2.232 | 0.317 | 22.14 | 15.3 |
| 7.0 | 5.00 | 5.23 | 4.51 | -0.01 | -0.06 | 0.19 | 1.49 | 1.57 | 1.21 | -0.01 | -0.02 | -0.14 | 2.239 | 0.318 | 22.53 | 15.4 |
| 7.1 | 5.18 | 5.20 | 4.54 | 0.00 | -0.03 | 0.23 | 1.52 | 1.49 | 1.26 | 0.00 | -0.05 | -0.10 | 2.252 | 0.316 | 22.73 | 15.6 |
| 7.2 | 5.39 | 5.43 | 4.58 | 0.01 | 0.00 | 0.23 | 1.55 | 1.38 | 1.26 | 0.01 | -0.02 | -0.05 | 2.286 | 0.305 | 22.27 | 16.0 |
| 7.3 | 5.76 | 5.77 | 4.66 | -0.01 | -0.03 | 0.23 | 1.85 | 1.53 | 1.33 | 0.04 | -0.03 | -0.03 | 2.347 | 0.335 | 24.79 | 17.0 |
| 7.4 | 5.58 | 6.01 | 4.65 | -0.05 | 0.01 | 0.23 | 2.43 | 1.84 | 1.34 | 0.01 | -0.07 | 0.00 | 2.360 | 0.396 | 29.73 | 17.5 |
| 7.5 | 5.27 | 6.07 | 4.77 | -0.03 | 0.06 | 0.22 | 2.33 | 2.38 | 1.32 | -0.02 | -0.01 | 0.04 | 2.356 | 0.426 | 32.40 | 17.6 |
| 7.6 | 5.47 | 5.74 | 4.88 | -0.03 | 0.03 | 0.19 | 2.33 | 2.56 | 1.36 | -0.02 | 0.02 | 0.05 | 2.357 | 0.442 | 34.04 | 17.7 |
| 7.7 | 5.47 | 5.88 | 5.09 | -0.01 | 0.01 | 0.21 | 2.60 | 2.58 | 1.36 | -0.04 | 0.03 | 0.05 | 2.385 | 0.458 | 35.72 | 18.2 |
| 7.8 | 5.47 | 5.89 | 5.40 | -0.01 | 0.00 | 0.21 | 2.61 | 3.00 | 1.62 | 0.00 | 0.04 | 0.16 | 2.416 | 0.499 | 39.44 | 18.9 |
| 7.9 | 5.59 | 5.60 | 5.43 | -0.07 | -0.05 | 0.02 | 2.87 | 3.23 | 2.08 | -0.06 | 0.05 | 0.19 | 2.419 | 0.563 | 45.05 | 19.5 |
| 8.0 | 5.57 | 5.54 | 5.19 | 0.00 | -0.06 | 0.00 | 3.05 | 3.15 | 2.31 | -0.13 | 0.01 | -0.01 | 2.405 | 0.590 | 47.85 | 19.4 |
| 8.1 | 5.62 | 5.70 | 5.15 | 0.09 | -0.08 | 0.14 | 3.32 | 3.45 | 2.28 | -0.11 | 0.01 | 0.02 | 2.424 | 0.623 | 51.12 | 19.9 |
| 8.2 | 5.55 | 5.41 | 5.29 | 0.13 | -0.11 | 0.08 | 3.65 | 3.78 | 2.59 | -0.04 | -0.06 | 0.09 | 2.427 | 0.688 | 57.15 | 20.6 |
| 8.3 | 5.38 | 5.32 | 4.93 | 0.10 | -0.06 | 0.04 | 4.05 | 3.85 | 2.94 | 0.03 | -0.13 | 0.02 | 2.403 | 0.752 | 63.23 | 20.8 |
| 8.4 | 4.82 | 5.03 | 4.61 | 0.07 | 0.03 | 0.07 | 4.37 | 4.17 | 2.81 | 0.05 | -0.11 | -0.02 | 2.340 | 0.809 | 68.85 | 20.7 |
| 8.5 | 4.28 | 4.61 | 4.53 | 0.01 | 0.03 | 0.13 | 3.99 | 4.01 | 2.64 | 0.01 | -0.07 | -0.03 | 2.257 | 0.786 | 67.71 | 19.6 |
| 8.6 | 4.42 | 4.72 | 4.61 | 0.11 | 0.03 | 0.11 | 3.58 | 3.66 | 2.45 | -0.01 | -0.07 | -0.02 | 2.257 | 0.715 | 62.34 | 18.9 |
| 8.7 | 4.82 | 5.05 | 4.94 | 0.07 | 0.07 | 0.20 | 3.51 | 3.87 | 2.43 | 0.11 | -0.08 | -0.13 | 2.329 | 0.701 | 61.84 | 19.6 |
| 8.8 | 5.19 | 5.05 | 5.16 | -0.04 | 0.09 | 0.41 | 3.95 | 4.15 | 2.78 | 0.08 | -0.03 | -0.03 | 2.390 | 0.759 | 67.73 | 20.8 |
| 8.9 | 4.97 | 4.98 | 4.97 | -0.01 | 0.06 | 0.45 | 4.63 | 4.44 | 3.14 | -0.10 | 0.01 | 0.22 | 2.388 | 0.852 | 76.86 | 21.7 |
| 9.0 | 4.35 | 4.95 | 4.74 | 0.21 | 0.06 | 0.29 | 4.65 | 4.66 | 3.06 | 0.04 | -0.01 | 0.36 | 2.336 | 0.882 | 80.47 | 21.6 |
| 9.1 | 4.51 | 4.84 | 4.92 | 0.05 | 0.06 | 0.24 | 4.37 | 5.11 | 2.91 | 0.17 | 0.06 | 0.34 | 2.351 | 0.878 | 80.97 | 21.7 |
| 9.2 | 4.72 | 4.39 | 5.19 | 0.00 | -0.02 | 0.21 | 4.87 | 5.52 | 3.15 | 0.09 | 0.04 | 0.49 | 2.380 | 0.949 | 88.45 | 22.9 |
| 9.3 | 4.39 | 3.87 | 5.25 | 0.05 | 0.00 | -0.01 | 5.41 | 5.52 | 3.38 | 0.09 | -0.02 | 0.56 | 2.352 | 1.014 | 95.59 | 23.6 |
| 9.4 | 3.68 | 3.56 | 5.49 | -0.02 | -0.01 | -0.16 | 5.64 | 5.60 | 3.78 | 0.18 | 0.00 | 0.46 | 2.325 | 1.077 | 102.62 | 24.4 |
| 9.5 | 3.27 | 3.05 | 5.25 | -0.07 | -0.01 | -0.26 | 5.40 | 5.47 | 4.40 | 0.08 | -0.08 | 0.38 | 2.264 | 1.125 | 108.30 | 24.5 |
| 9.6 | 2.98 | 2.79 | 4.81 | 0.01 | 0.10 | -0.31 | 5.27 | 5.19 | 4.60 | 0.13 | -0.08 | 0.20 | 2.198 | 1.142 | 111.10 | 24.2 |
| 9.7 | 2.84 | 2.77 | 4.62 | -0.16 | 0.10 | -0.19 | 5.04 | 4.81 | 4.63 | 0.23 | 0.02 | 0.03 | 2.159 | 1.118 | 109.93 | 23.4 |
| 9.8 | 2.81 | 3.11 | 4.53 | -0.25 | 0.08 | 0.06 | 4.91 | 4.78 | 4.71 | 0.01 | 0.01 | 0.17 | 2.170 | 1.106 | 109.88 | 23.2 |
| 9.9 | 2.81 | 3.12 | 4.54 | -0.17 | 0.08 | -0.13 | 5.00 | 5.26 | 5.06 | -0.04 | 0.07 | 0.37 | 2.199 | 1.161 | 116.51 | 24.3 |
| 10.0 | 2.54 | 2.63 | 4.10 | -0.14 | 0.00 | -0.21 | 4.99 | 5.47 | 5.46 | -0.14 | 0.02 | 0.25 | 2.148 | 1.236 | 125.24 | 25.1 |
| 10.1 | 2.45 | 2.22 | 3.57 | 0.03 | 0.11 | -0.20 | 4.87 | 5.33 | 5.56 | -0.14 | 0.00 | 0.32 | 2.083 | 1.261 | 129.13 | 25.0 |
| 10.2 | 2.40 | 2.09 | 3.11 | 0.08 | 0.09 | -0.38 | 4.81 | 5.06 | 5.44 | -0.01 | 0.08 | 0.34 | 2.029 | 1.258 | 130.02 | 24.6 |
| 10.3 | 2.34 | 2.06 | 2.80 | 0.00 | 0.09 | -0.46 | 4.82 | 5.16 | 5.22 | 0.08 | 0.12 | 0.12 | 2.001 | 1.266 | 132.18 | 24.7 |
| 10.4 | 2.26 | 1.68 | 2.67 | -0.06 | 0.02 | -0.38 | 4.82 | 5.10 | 4.95 | 0.02 | 0.22 | 0.09 | 1.953 | 1.269 | 133.72 | 24.5 |
| 10.5 | 2.14 | 1.51 | 2.73 | -0.01 | -0.16 | -0.43 | 4.83 | 4.85 | 4.84 | 0.06 | 0.18 | 0.01 | 1.926 | 1.257 | 133.83 | 24.3 |
| 10.6 | 2.03 | 1.39 | 2.66 | -0.13 | -0.20 | -0.34 | 4.82 | 4.67 | 4.89 | 0.09 | 0.02 | -0.06 | 1.901 | 1.261 | 135.45 | 24.2 |
| 10.7 | 1.82 | 1.30 | 2.56 | -0.18 | -0.15 | -0.32 | 4.78 | 4.43 | 4.88 | -0.01 | -0.09 | 0.00 | 1.865 | 1.259 | 136.55 | 24.1 |
| 10.8 | 1.78 | 1.39 | 2.36 | -0.16 | -0.04 | -0.34 | 4.52 | 4.09 | 4.94 | -0.08 | -0.17 | -0.03 | 1.834 | 1.231 | 134.78 | 23.3 |
| 10.9 | 1.98 | 1.78 | 2.12 | -0.10 | 0.15 | -0.33 | 4.54 | 4.08 | 4.67 | -0.17 | -0.10 | 0.01 | 1.845 | 1.201 | 132.68 | 22.7 |
| 11.0 | 1.94 | 1.78 | 2.36 | 0.03 | 0.08 | -0.47 | 4.80 | 4.45 | 4.45 | -0.13 | 0.05 | -0.02 | 1.874 | 1.218 | 135.81 | 23.2 |
| 11.1 | 1.58 | 1.51 | 2.54 | -0.03 | 0.09 | -0.50 | 4.94 | 4.52 | 4.70 | -0.04 | -0.01 | -0.14 | 1.865 | 1.266 | 142.42 | 24.2 |
| 11.2 | 1.24 | 1.31 | 2.32 | -0.06 | 0.13 | -0.53 | 4.64 | 4.41 | 4.98 | -0.09 | 0.13 | -0.26 | 1.813 | 1.290 | 146.42 | 24.6 |
| 11.3 | 1.38 | 1.26 | 2.01 | -0.05 | 0.01 | -0.43 | 4.33 | 4.26 | 4.95 | -0.15 | 0.19 | -0.42 | 1.778 | 1.269 | 145.37 | 23.9 |
| 11.4 | 1.54 | 1.26 | 1.87 | 0.06 | -0.12 | -0.32 | 4.43 | 4.20 | 4.78 | -0.18 | 0.18 | -0.44 | 1.773 | 1.259 | 145.50 | 23.6 |
| 11.5 | 1.40 | 1.25 | 1.93 | 0.10 | -0.19 | -0.26 | 4.52 | 4.14 | 4.72 | -0.09 | 0.01 | -0.48 | 1.766 | 1.262 | 147.09 | 23.6 |
| 11.6 | 1.34 | 1.29 | 1.89 | 0.08 | -0.05 | -0.16 | 4.37 | 4.17 | 4.79 | -0.09 | -0.03 | -0.52 | 1.761 | 1.262 | 148.43 | 23.6 |
| 11.7 | 1.42 | 1.13 | 1.81 | 0.15 | -0.07 | -0.05 | 4.39 | 4.19 | 4.84 | -0.08 | 0.02 | -0.47 | 1.755 | 1.275 | 151.17 | 23.8 |
| 11.8 | 1.41 | 1.10 | 1.76 | 0.15 | -0.09 | -0.04 | 4.43 | 4.01 | 4.85 | 0.02 | -0.03 | -0.47 | 1.744 | 1.272 | 152.09 | 23.7 |
| 11.9 | 1.46 | 1.18 | 1.72 | 0.09 | -0.03 | 0.07 | 4.47 | 4.00 | 5.00 | 0.05 | -0.04 | -0.44 | 1.756 | 1.278 | 154.19 | 23.8 |
| 12.0 | 1.51 | 1.21 | 1.54 | 0.08 | -0.08 | 0.07 | 4.70 | 3.99 | 5.13 | 0.04 | 0.00 | -0.34 | 1.766 | 1.305 | 158.68 | 24.4 |
| 12.1 | 1.30 | 1.26 | 1.27 | 0.08 | -0.09 | 0.05 | 5.00 | 4.03 | 5.17 | 0.07 | -0.10 | -0.37 | 1.758 | 1.347 | 165.18 | 25.2 |
| 12.2 | 0.93 | 1.33 | 1.15 | 0.05 | -0.01 | 0.09 | 5.07 | 4.13 | 5.12 | 0.12 | -0.15 | -0.35 | 1.738 | 1.373 | 169.82 | 25.8 |
| 12.5 | 0.32 | 0.99 | 0.49 | -0.11 | 0.14 | 0.22 | 4.93 | 4.77 | 5.22 | 0.06 | 0.04 | -0.35 | 1.674 | 1.485 | 188.09 | 28.4 |
| 13.0 | -0.39 | 0.15 | -0.12 | -0.06 | -0.03 | 0.20 | 4.15 | 4.29 | 4.24 | -0.06 | 0.02 | -0.12 | 1.433 | 1.475 | 194.31 | 29.2 |
| 13.5 | -0.66 | -0.29 | -0.46 | 0.03 | -0.04 | 0.15 | 3.82 | 3.90 | 4.01 | 0.08 | 0.01 | -0.01 | 1.316 | 1.485 | 203.13 | 30.5 |
| 14.0 | -0.83 | -0.58 | -0.58 | -0.07 | -0.08 | 0.13 | 3.29 | 3.40 | 3.40 | -0.06 | -0.03 | 0.06 | 1.176 | 1.430 | 202.96 | 30.7 |
| 14.5 | -0.99 | -0.73 | -0.81 | -0.02 | -0.03 | 0.13 | 3.17 | 3.10 | 3.10 | 0.01 | -0.02 | -0.22 | 1.094 | 1.428 | 209.90 | 31.9 |
| 15.0 | -1.24 | -1.24 | -0.92 | 0.02 | 0.05 | 0.20 | 2.67 | 2.52 | 2.77 | -0.08 | -0.04 | 0.06 | 0.937 | 1.418 | 215.55 | 35.1 |
| 15.5 | -1.09 | -1.03 | -1.37 | 0.03 | 0.10 | 0.13 | 2.00 | 2.23 | 2.26 | 0.05 | 0.04 | 0.10 | 0.804 | 1.346 | 211.43 | 36.6 |
| 16.0 | -0.92 | -0.88 | -0.87 | 0.03 | 0.01 | 0.06 | 1.77 | 1.85 | 1.76 | 0.01 | 0.08 | 0.18 | 0.746 | 1.203 | 195.07 | 33.8 |
| 16.5 | -0.82 | -0.93 | -0.73 | -0.01 | -0.08 | -0.07 | 1.52 | 1.54 | 1.55 | 0.00 | 0.05 | 0.08 | 0.678 | 1.134 | 189.68 | 33.8 |
| 17.0 | -0.74 | -0.75 | -0.57 | -0.01 | 0.02 | -0.04 | 1.44 | 1.35 | 1.55 | 0.03 | -0.08 | 0.00 | 0.677 | 1.070 | 184.40 | 31.7 |
| 17.5 | -0.68 | -0.58 | -0.76 | -0.06 | 0.07 | 0.04 | 1.23 | 1.21 | 1.23 | -0.01 | 0.05 | -0.05 | 0.602 | 1.017 | 180.40 | 33.2 |
| 18.0 | -0.61 | -0.44 | -0.44 | 0.00 | -0.02 | 0.03 | 1.10 | 1.14 | 1.22 | -0.05 | 0.04 | -0.02 | 0.617 | 0.936 | 170.70 | 29.4 |
| 18.5 | -0.52 | -0.48 | -0.44 | -0.01 | -0.03 | 0.06 | 0.95 | 1.07 | 1.04 | -0.02 | 0.02 | 0.03 | 0.569 | 0.897 | 168.14 | 30.4 |
| 19.0 | -0.44 | -0.41 | -0.32 | 0.01 | -0.03 | -0.02 | 0.87 | 0.90 | 1.02 | -0.01 | 0.01 | 0.03 | 0.556 | 0.838 | 161.28 | 28.9 |
| 19.5 | -0.37 | -0.34 | -0.38 | 0.00 | -0.02 | 0.04 | 0.83 | 0.88 | 0.99 | 0.01 | 0.00 | 0.00 | 0.552 | 0.817 | 161.50 | 28.3 |
| 20.0 | -0.33 | -0.35 | -0.37 | -0.02 | 0.01 | 0.01 | 0.73 | 0.76 | 0.79 | 0.00 | -0.04 | 0.01 | 0.493 | 0.768 | 155.77 | 30.1 |
| 20.5 | -0.23 | -0.21 | -0.28 | 0.01 | 0.01 | 0.03 | 0.67 | 0.66 | 0.72 | 0.01 | -0.02 | 0.02 | 0.493 | 0.693 | 144.02 | 27.2 |
| 21.0 | -0.17 | -0.13 | -0.23 | 0.00 | 0.02 | 0.03 | 0.64 | 0.67 | 0.68 | -0.01 | 0.00 | 0.01 | 0.506 | 0.657 | 139.91 | 25.1 |
| 21.5 | -0.26 | -0.18 | -0.17 | 0.03 | 0.01 | 0.04 | 0.60 | 0.60 | 0.60 | 0.00 | 0.00 | 0.03 | 0.465 | 0.647 | 141.02 | 27.6 |
| 22.0 | -0.14 | -0.10 | -0.12 | 0.01 | -0.01 | 0.01 | 0.47 | 0.51 | 0.52 | 0.02 | 0.00 | 0.05 | 0.445 | 0.564 | 125.86 | 26.2 |
| 22.5 | -0.04 | -0.02 | -0.08 | -0.01 | 0.01 | -0.03 | 0.44 | 0.49 | 0.50 | 0.01 | -0.02 | 0.04 | 0.464 | 0.513 | 116.95 | 22.8 |
| 23.0 | 0.00 | -0.02 | -0.03 | -0.01 | 0.01 | -0.02 | 0.44 | 0.52 | 0.47 | -0.01 | 0.00 | 0.02 | 0.479 | 0.497 | 115.94 | 21.3 |
| 23.5 | -0.05 | -0.04 | -0.04 | 0.00 | 0.01 | -0.02 | 0.42 | 0.42 | 0.43 | 0.02 | 0.00 | 0.00 | 0.438 | 0.487 | 115.94 | 24.0 |
| 24.0 | 0.01 | -0.01 | -0.01 | 0.00 | 0.00 | 0.01 | 0.33 | 0.37 | 0.39 | -0.01 | 0.01 | 0.01 | 0.425 | 0.429 | 104.37 | 23.3 |

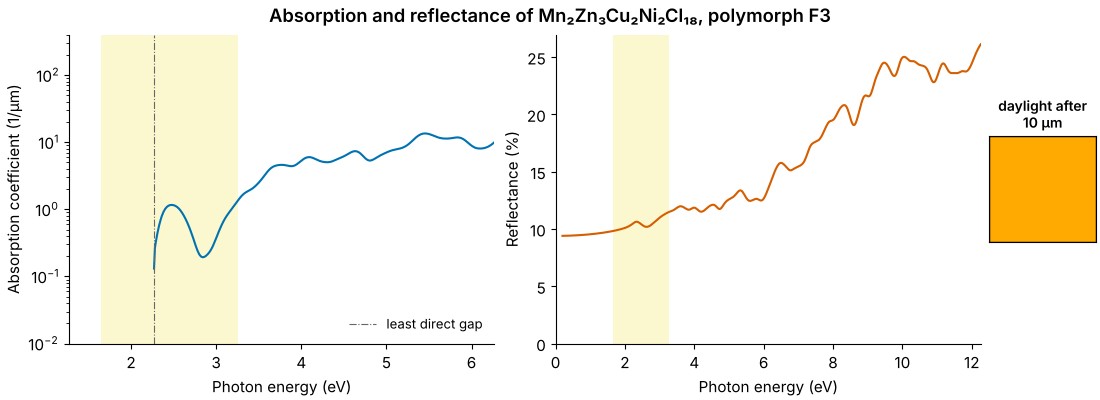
Ordering S1180 (P1). The absorption coefficient of the mean permittivity (left), and the reflectance face on as a mean over polarisations, smoothed by 0.05 eV (middle), moved up by 0.96 eV to HSE06's gap. Yellow marks the visible range. The square is the colour of daylight after 10 µm of the crystal, with no loss to reflection.

Daylight that has passed 10 µm of the crystal has the CIELAB coordinates L* 81, a* 38, b* 93, which is orange. With no shift it has L* 18, a* 48, b* 31, which is dark red. Daylight and the eye are the CIE's standards, D65 and the observer of 1931.

These are the most prominent peaks of the mean ε₂ between bands below 12 eV, after smoothing by 0.1 eV. The shares are those of the transitions within 0.25 eV of each, by the shells on which they start and end.

| Energy (eV) | ε₂ | Largest shares |
| --- | --- | --- |
| 5.46 | 0.95 | Cl p → Ni d 43%, Cu d → Cu d 9% and Cl p → Cu d 9% |
| 10.06 | 5.22 | Cl p → Cl p 11%, Cl p → Zn p 10% and Cl p → Cl s 8% |

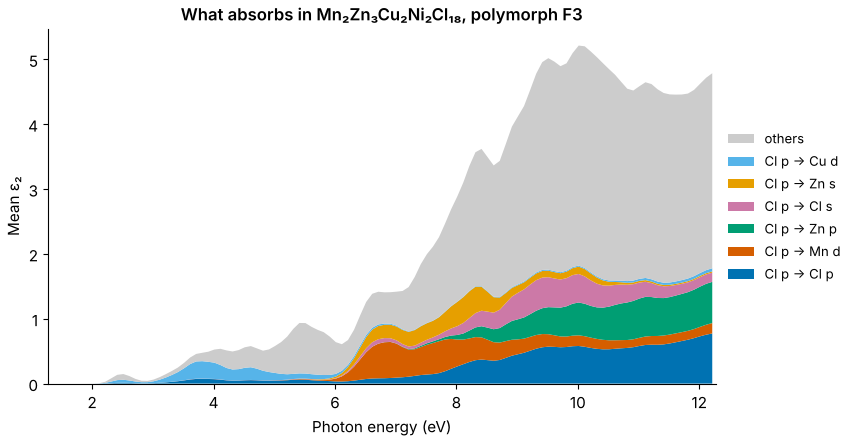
Ordering S1180 (P1). The mean ε₂, moved up by 0.96 eV to HSE06's gap, smoothed by 0.1 eV and split by the shells on which its transitions start and end. The shares are those at the coarser mesh's points, by the states' weights in the atoms' spheres.

#### Energy loss and films

A fast electron loses energy in proportion to −Im(1/ε), which peaks at a plasmon, where ε₁ passes through zero. A peak at which ε₁ stays far from zero comes from transitions between bands, and the main plasmon can lie above the range shown. Local fields, which are left out, move such peaks, and transitions above 30 eV count here only by their static part. The curve is highest near the end of its range, and isn't reliable there, since local fields can damp such a rise strongly and the calculated bands are running out.

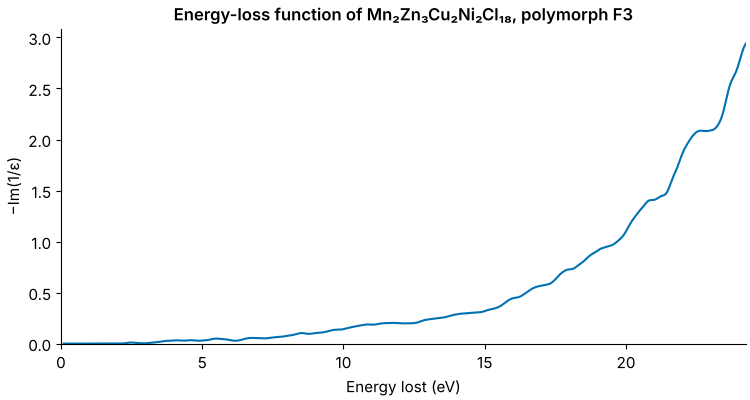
Ordering S1180 (P1). The loss function of the mean permittivity, as fast electrons would see it at small angles, moved up by 0.96 eV to HSE06's gap, smoothed by 0.1 eV.

A free-standing film of thickness d passes the share |(1 − r²) e^(iδ) / (1 − r² e^(2iδ))|² of the light, with r = (√ε − 1)/(√ε + 1) and δ = 2π √ε d/λ. The table gives it in %, for the mean permittivity.

| Wavelength (nm) | 50 nm | 200 nm | 1000 nm |
| --- | --- | --- | --- |
| 193 | 34.1 | 3.3 | 0.0 |
| 248 | 60.8 | 18.0 | 0.1 |
| 355 | 57.9 | 44.7 | 6.6 |
| 405 | 62.5 | 86.6 | 49.1 |
| 486 | 65.3 | 57.4 | 30.2 |
| 589 | 72.7 | 73.6 | 68.1 |
| 656 | 76.1 | 88.3 | 92.6 |
| 1064 | 88.3 | 77.6 | 69.0 |
| 1550 | 93.9 | 68.4 | 69.1 |
| 2500 | 97.5 | 76.7 | 68.5 |

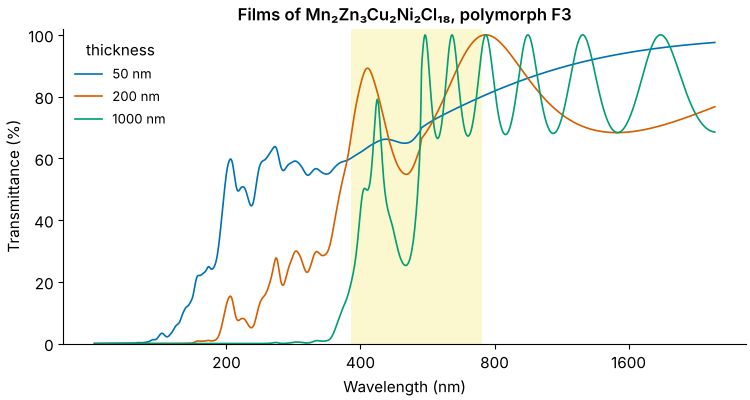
Ordering S1180 (P1). The transmittance of free-standing films of fine grains, with their interference fringes, moved up by 0.96 eV to HSE06's gap. Yellow marks the visible range.

#### Refractive index

Under the gap the principal indices are the roots of the tensor's eigenvalues, and the birefringence is the greatest less the least. The lattice's part, which lowers the index in the infrared, is left out.

| Wavelength (nm) | Least | Middle | Greatest | Mean | Birefringence |
| --- | --- | --- | --- | --- | --- |
| 589 | 1.866 | 1.949 | 2.003 | 1.939 | 0.137 |
| 656 | 1.858 | 1.933 | 1.981 | 1.924 | 0.123 |
| 1064 | 1.840 | 1.905 | 1.946 | 1.897 | 0.107 |
| 1550 | 1.835 | 1.898 | 1.937 | 1.890 | 0.103 |
| 2500 | 1.832 | 1.894 | 1.933 | 1.886 | 0.101 |
| 5000 | 1.830 | 1.892 | 1.931 | 1.884 | 0.100 |

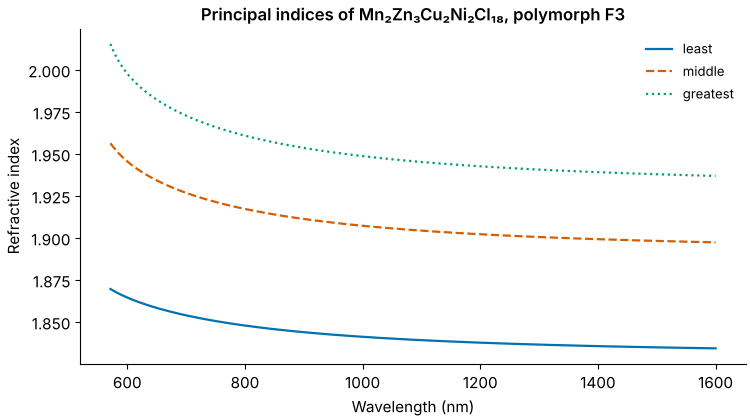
Ordering S1180 (P1). The three principal refractive indices where the crystal doesn't absorb by direct transitions, moved up by 0.96 eV to HSE06's gap. The lattice's part is left out.

Up to 1.70 eV the mean permittivity fits Sellmeier's form n² = 2.8608 + 0.6897 λ²/(λ² − 0.07729), with λ in µm, and misses by 9.2e-05 as a root mean square. From it come the group index, n − λ dn/dλ, and the dispersion of the group velocity, λ³/(2πc²) d²n/dλ². The lattice's part, which turns the dispersion negative in the infrared, is left out.

| Wavelength (nm) | Index | Group index | Dispersion (fs²/mm) |
| --- | --- | --- | --- |
| 1064 | 1.898 | 1.926 | 177 |
| 1550 | 1.890 | 1.903 | 108 |
| 2500 | 1.887 | 1.891 | 63 |

#### As a solar absorber

A film of thickness d with a mirror behind it absorbs the share 1 − exp(−2αd) of each energy in the standard spectrum AM1.5G (ASTM G173, 1000 W/m²), which gives its short-circuit current J. Its dark current is taken as the emission of a perfect absorber with its gap of 2.2587 eV, without spin–orbit coupling, at 300 K: J₀ = 2πq (kT)³ (x² + 2x + 2) exp(−x)/(h³c²) = 2.43e-32 mA/cm², with q the electron's charge and x the gap over kT. So a weak edge lowers the current, and isn't allowed to raise the open-circuit voltage, V = kT ln(J/J₀ + 1)/q. The efficiency is the greatest power on the diode's curve, J × V × the fill factor, over the sunlight's. All the sunlight above the gap would give 9.6 mA/cm² and 17.3%, which is Shockley and Queisser's limit. Defects, reflection and transport are left out.

| Thickness (nm) | J (mA/cm²) | Share of the light above the gap (%) | V (V) | Fill factor | Efficiency (%) |
| --- | --- | --- | --- | --- | --- |
| 50 | 0.78 | 8 | 1.876 | 0.928 | 1.4 |
| 100 | 1.46 | 15 | 1.892 | 0.928 | 2.6 |
| 200 | 2.57 | 27 | 1.906 | 0.929 | 4.6 |
| 500 | 4.79 | 50 | 1.922 | 0.929 | 8.6 |
| 1000 | 6.71 | 70 | 1.931 | 0.930 | 12.0 |
| 2000 | 8.23 | 86 | 1.936 | 0.930 | 14.8 |
| 5000 | 9.21 | 96 | 1.939 | 0.930 | 16.6 |

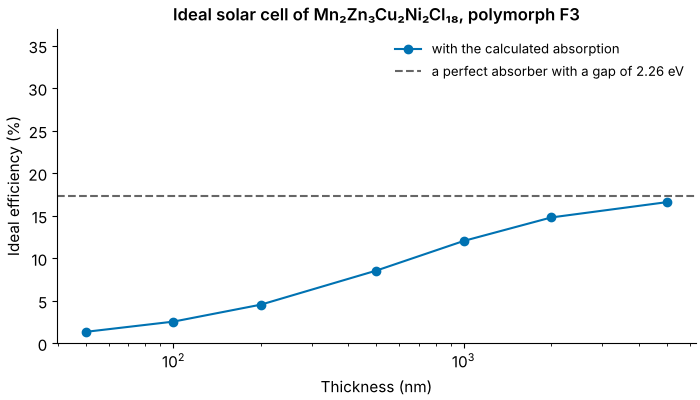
Ordering S1180 (P1). An ideal solar cell's efficiency against the film's thickness, with two passes of the light and a perfect absorber's dark current.

#### Error bars

Each value was found again from the coarser mesh's spectrum, and with the gap raised by its own error bar. Its error bar is the root of the sum of the two changes' squares. That covers the sampling of the Brillouin zone alone, and not along a₃, where both meshes have the same count. The last column has each value with r²SCAN+rVV10+U's own gap. Neither covers excitons, local fields or the lattice's motion.

|  | Finer mesh | Coarser mesh | Gap raised by its error bar | ± | With no shift |
| --- | --- | --- | --- | --- | --- |
| Mean electronic permittivity after the shift | 3.550 | 3.715 | 3.540 | 0.165 | 3.850 |
| Least principal permittivity | 3.349 | 3.416 | 3.340 | 0.067 | 3.595 |
| Greatest principal permittivity | 3.724 | 3.937 | 3.713 | 0.213 | 4.070 |
| Mean index at 589 nm | 1.9395 | 1.9845 | 1.9342 | 0.0453 | – |
| Birefringence at 589 nm without local fields | 0.1368 | 0.1624 | 0.1330 | 0.0258 | – |
| Energy at which absorption first reaches 1 per µm (eV) | 2.398 | 2.382 | 2.433 | 0.039 | 2.308 |
| Absorption 0.5 eV above the least direct gap (1/µm) | 0.26 | 0.21 | 0.27 | 0.05 | 0.17 |
| Absorption 1 eV above the least direct gap (1/µm) | 1.43 | 1.04 | 1.45 | 0.40 | 0.99 |
| Ideal solar efficiency of a 500 nm film (%) | 8.56 | 8.39 | 8.24 | 0.36 | 15.06 |
| Ideal solar efficiency of a 2 µm film (%) | 14.80 | 14.89 | 14.17 | 0.64 | 26.42 |
| Solar limit of a perfect absorber with the same gap (%) | 17.35 | 17.35 | 16.55 | 0.80 | 33.07 |
| Reflectance at 589 nm (%) | 10.22 | 10.88 | 10.14 | 0.67 | 11.75 |

The error bar of HSE06's gaps is the 0.0388 eV between its two meshes, and covers the mesh alone.

### Ordering F3-898 (P1)

#### Set-up

The cell has 54 atoms, and these vectors in Å, which fix the axes x, y and z and all fractional coordinates: a₁ = (10.4602, -0.0140, 0.0083); a₂ = (-5.2079, 9.3522, 0.0379); a₃ = (-3.5049, -3.8682, 11.5327). The ground state is that of r²SCAN+rVV10 in VASP, at 600 eV on a 2×2×2 mesh, with 532 valence electrons. A Hubbard U − J of 1.7 eV on the d shell of Mn, 2.3 eV on the d shell of Ni and 3.3 eV on the d shell of Cu is added, as calculated in VASP for this composition (for Mn chosen within the range tried to match half of HSE06's gap; for Ni and Cu chosen within the range tried to match HSE06's moment), and the structure is kept as it was relaxed, without a U and with the relaxation's own spins. The spins are parallel, as in the relaxation, which need not be the lowest order.

```
       N       E                     dE             d eps       ncg     rms          rms(c)
DAV:   1     0.130775301945E+05    0.13078E+05   -0.22023E+05 15840   0.308E+03
DAV:   2     0.368743761674E+04   -0.93901E+04   -0.85060E+04 15255   0.122E+03
DAV:   3     0.455842349401E+03   -0.32316E+04   -0.29812E+04 18990   0.711E+02
DAV:   4    -0.384614772856E+03   -0.84046E+03   -0.74499E+03 22080   0.469E+02
DAV:   5    -0.563239240261E+03   -0.17862E+03   -0.16574E+03 21900   0.282E+02
DAV:   6    -0.608066100030E+03   -0.44827E+02   -0.43828E+02 22080   0.156E+02    0.613E+01
DAV:   7    -0.472497087604E+03    0.13557E+03   -0.43285E+02 20820   0.236E+02    0.631E+01
DAV:   8    -0.460731701977E+03    0.11765E+02   -0.83535E+01 20475   0.158E+02    0.215E+01
DAV:   9    -0.466699809018E+03   -0.59681E+01   -0.27009E+01 22020   0.552E+01    0.152E+01
DAV:  10    -0.468447143084E+03   -0.17473E+01   -0.11350E+01 21990   0.581E+01    0.816E+00
DAV:  11    -0.469140763627E+03   -0.69362E+00   -0.85945E+00 21720   0.290E+01    0.497E+00
DAV:  12    -0.469585019756E+03   -0.44426E+00   -0.26884E+00 20340   0.263E+01    0.295E+00
DAV:  13    -0.469705511469E+03   -0.12049E+00   -0.62330E-01 21750   0.770E+00    0.176E+00
DAV:  14    -0.469707976288E+03   -0.24648E-02   -0.16614E-01 22035   0.377E+00    0.990E-01
DAV:  15    -0.469712941640E+03   -0.49654E-02   -0.66383E-02 22080   0.222E+00    0.514E-01
DAV:  16    -0.469712812350E+03    0.12929E-03   -0.20935E-02 21300   0.258E+00    0.271E-01
DAV:  17    -0.469712934757E+03   -0.12241E-03   -0.80641E-03 21915   0.127E+00    0.158E-01
DAV:  18    -0.469713064495E+03   -0.12974E-03   -0.28183E-03 21675   0.591E-01    0.103E-01
DAV:  19    -0.469712945902E+03    0.11859E-03   -0.96300E-04 20880   0.266E-01    0.578E-02
DAV:  20    -0.469712992992E+03   -0.47090E-04   -0.42818E-04 18525   0.318E-01    0.293E-02
DAV:  21    -0.469713019282E+03   -0.26291E-04   -0.12719E-04 13185   0.116E-01    0.210E-02
DAV:  22    -0.469713061466E+03   -0.42183E-04   -0.43119E-05 10365   0.989E-02    0.135E-02
DAV:  23    -0.469713096637E+03   -0.35171E-04   -0.30471E-05 10530   0.712E-02    0.100E-02
DAV:  24    -0.469713124681E+03   -0.28044E-04   -0.21925E-05 10155   0.716E-02    0.768E-03
DAV:  25    -0.469713125742E+03   -0.10611E-05   -0.21396E-05  9960   0.548E-02
   1 F= -.46971313E+03 E0= -.46971313E+03  d E =-.309714E-14  mag=    32.0001
```

Its density was then held while many empty bands were found on other meshes. ε₂ is the sum of the squared dipoles of all the vertical transitions at each energy, broadened by Gaussians of 0.1 eV, since tetrahedra need too much memory in so large a cell. This treats electrons and holes as independent, so it has no excitons, no local fields and no transitions that need a phonon. These are the optical run's main settings.

```
ENCUT = 600
NBANDS = 596
ISMEAR = 0
SIGMA = 0.1
ISPIN = 2
LDAU = True
LDAUL = -1 2 2 2 -1
LDAUU = 0.0 1.7 2.3 3.3 0.0
METAGGA = R2SCAN
LUSE_VDW = True
BPARAM = 11.95
CPARAM = 0.0093
ICHARG = 11
LOPTICS = True
OMEGAMAX = 120
NEDOS = 12001
CSHIFT = 1e-06
```

#### Convergence

On the 1×1×1 mesh VASP's real part begins with the static tensor:

```
  frequency dependent      REAL DIELECTRIC FUNCTION (independent particle, no local field effects) density-density
     E(ev)        X           Y           Z
    0.000000    4.265843    4.075027    3.675254
```

On the 2×2×1 mesh VASP's real part begins with the static tensor:

```
  frequency dependent      REAL DIELECTRIC FUNCTION (independent particle, no local field effects) density-density
     E(ev)        X           Y           Z
    0.000000    4.026670    3.797539    3.642231
```

| Mesh | Distinct points | Bands | Complete to (eV) | Least direct gap (eV) | ε₁(0) along x | Along y | Along z | Mean |
| --- | --- | --- | --- | --- | --- | --- | --- | --- |
| 1×1×1 | 1 | 600 | 23.59 | 1.799 | 4.266 | 4.075 | 3.675 | 4.005 |
| 2×2×1 | 4 | 600 | 23.02 | 1.799 | 4.026 | 3.797 | 3.642 | 3.822 |

A run is complete up to its top band's lowest level, measured from the valence top. VASP rounds the number of bands up to suit its processors, so two meshes can have unlike numbers. The finer mesh is the one used from here on. As a check, the static limit was also summed directly from the dipoles at the mesh's points, as ε = 1 + (8π e²/V) Σ w r²/ΔE, where r² is the squared dipole as a mean over x, y and z, with e² = 14.400 eV Å, V = 1129.32 Å³ and w each point's weight with its spins. That gives 3.822, against 3.822 from VASP. Up to 21 eV, where both runs are complete, this sum is 3.955 on the coarser mesh and 3.765 on the finer. The table shows how this sum and the oscillator strengths build up with the transitions' energy.

| Up to (eV) | ε₁(0) so far | Electrons' worth of strength |
| --- | --- | --- |
| 2 | 1.001 | 0.00 |
| 3 | 1.069 | 0.40 |
| 4 | 1.166 | 1.38 |
| 5 | 1.281 | 3.26 |
| 6 | 1.399 | 6.26 |
| 7 | 1.586 | 12.85 |
| 8 | 1.880 | 26.48 |
| 9 | 2.239 | 47.76 |
| 10 | 2.564 | 71.68 |
| 12 | 3.101 | 124.84 |
| 14 | 3.445 | 171.86 |
| 16 | 3.608 | 201.36 |
| 18 | 3.693 | 221.48 |
| 20 | 3.746 | 237.01 |
| 22 | 3.779 | 248.83 |
| 24 | 3.800 | 257.77 |
| 26 | 3.811 | 263.13 |
| 28 | 3.815 | 265.52 |
| 30 | 3.816 | 266.01 |
| all | 3.822 | 282.27 |

A complete set of bands would give about the cell's 532 electrons, so 250 are missing, all in transitions above 23.02 eV. One electron's strength at the energy ΔE adds (4π e² ħ²/mV)/ΔE² = 1.22 eV²/ΔE² to the static permittivity. So the permittivity here is too low, by at most 250 × 1.22/23.02² = 0.58, and by less as far as those transitions lie higher.

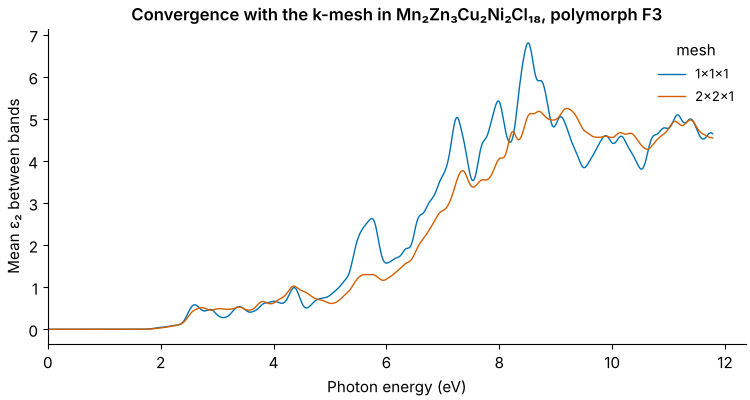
Ordering F3-898 (P1). The mean ε₂ of transitions between bands on each k-mesh, as calculated, with no shift and no further smoothing.

#### The gap

The band edges were sought on the finer mesh and in a further run at the held density, at Γ and at the points where the band edges lay without a U. These are VASP's levels in eV round the gap, where the edges and the least direct gap lie.

```
 spin component 1
 k-point     1 :       0.0000    0.0000    0.0000
  band No.  band energies     occupation
    281       2.3483      1.00000
    282       2.4922      1.00000
    283       6.6234      0.00000
    284       7.0311      0.00000
 spin component 2
 k-point     4 :       0.5000    0.5000    0.0000
  band No.  band energies     occupation
    249       1.6027      1.00000
    250       1.6233      1.00000
    251       3.4716      0.00000
    252       3.5833      0.00000
 spin component 2
 k-point     1 :       0.0000    0.0000    0.0000
  band No.  band energies     occupation
    249       1.6307      1.00000
    250       1.7277      1.00000
    251       3.5270      0.00000
    252       3.6266      0.00000
```

So r²SCAN+rVV10+U has the valence top at Γ, spin 1 and the conduction bottom at (0.5, 0.5, 0), spin 2, and its gap is 3.4716 − 2.4922 = 0.979 eV. The least direct gap is 1.799 eV, at Γ, spin 2.

A semilocal functional tends to make gaps too narrow, so the levels were calculated again in the hybrid HSE06, with no U. A gap needs fewer k-points than a spectrum does. It was run at 500 eV on a 2×2×1 mesh, with the points where the band edges lay without a U added at no weight where the mesh lacks them. r²SCAN+U was run first with the same settings and no rVV10, to give the starting orbitals and a gap to compare with.

```
 spin component 1
 k-point     1 :       0.0000    0.0000    0.0000
  band No.  band energies     occupation
    281       2.3516      1.00000
    282       2.4945      1.00000
    283       6.6770      0.00000
    284       7.0597      0.00000
 k-point     2 :       0.5000    0.0000    0.0000
  band No.  band energies     occupation
    281       2.2203      1.00000
    282       2.4023      1.00000
    283       6.8852      0.00000
    284       7.0702      0.00000
 k-point     3 :       0.0000    0.5000    0.0000
  band No.  band energies     occupation
    281       2.3415      1.00000
    282       2.4890      1.00000
    283       7.0095      0.00000
    284       7.0493      0.00000
 k-point     4 :       0.5000    0.5000    0.0000
  band No.  band energies     occupation
    281       2.2714      1.00000
    282       2.3858      1.00000
    283       6.8968      0.00000
    284       7.0618      0.00000
 k-point     5 :      -0.3333    0.3333    0.5000
  band No.  band energies     occupation
    281       2.2869      1.00000
    282       2.4024      1.00000
    283       6.9557      0.00000
    284       7.0074      0.00000
 spin component 2
 k-point     1 :       0.0000    0.0000    0.0000
  band No.  band energies     occupation
    249       1.6374      1.00000
    250       1.7339      1.00000
    251       3.5263      0.00000
    252       3.6255      0.00000
 k-point     2 :       0.5000    0.0000    0.0000
  band No.  band energies     occupation
    249       1.5660      1.00000
    250       1.6733      1.00000
    251       3.4863      0.00000
    252       3.5866      0.00000
 k-point     3 :       0.0000    0.5000    0.0000
  band No.  band energies     occupation
    249       1.5085      1.00000
    250       1.5531      1.00000
    251       3.5230      0.00000
    252       3.6251      0.00000
 k-point     4 :       0.5000    0.5000    0.0000
  band No.  band energies     occupation
    249       1.6095      1.00000
    250       1.6305      1.00000
    251       3.4721      0.00000
    252       3.5831      0.00000
 k-point     5 :      -0.3333    0.3333    0.5000
  band No.  band energies     occupation
    249       1.6005      1.00000
    250       1.6707      1.00000
    251       3.4829      0.00000
    252       3.5950      0.00000
```

Its gap is 3.4721 − 2.4945 = 0.978 eV, and its least direct gap among these few points 1.792 eV. The hybrid then took these settings and cycles.

```
ENCUT = 500
NBANDS = 304
ISPIN = 2
GGA = PE
LHFCALC = True
HFSCREEN = 0.20787
PRECFOCK = Fast
```

```
       N       E                     dE             d eps       ncg     rms          rms(c)
DAV:   1    -0.257634530582E+03   -0.25763E+03   -0.47517E+00 10096   0.400E+01    0.326E+00
DAV:   2    -0.257848682654E+03   -0.21415E+00   -0.22489E+00 12032   0.102E+01    0.359E+00
DAV:   3    -0.257850002930E+03   -0.13203E-02   -0.19177E-01 10432   0.764E+00    0.316E+00
DAV:   4    -0.257862765491E+03   -0.12763E-01   -0.10913E-01 10480   0.257E+00    0.247E+00
DAV:   5    -0.257863402582E+03   -0.63709E-03   -0.17962E-02  9008   0.224E+00    0.183E+00
DAV:   6    -0.257862441310E+03    0.96127E-03   -0.49114E-03  5664   0.168E+00    0.137E+00
DAV:   7    -0.257862383240E+03    0.58070E-04   -0.31193E-03  5008   0.676E-01
   1 F= -.25786238E+03 E0= -.25786238E+03  d E =-.192795-106  mag=    32.0000
```

These are its levels at every point that was run.

```
 spin component 1
 k-point     1 :       0.0000    0.0000    0.0000
  band No.  band energies     occupation
    281       1.7101      1.00000
    282       1.8648      1.00000
    283       6.9331      0.00000
    284       7.4404      0.00000
 k-point     2 :       0.5000    0.0000    0.0000
  band No.  band energies     occupation
    281       1.5729      1.00000
    282       1.7513      1.00000
    283       7.2578      0.00000
    284       7.4603      0.00000
 k-point     3 :       0.0000    0.5000    0.0000
  band No.  band energies     occupation
    281       1.7007      1.00000
    282       1.8598      1.00000
    283       7.3736      0.00000
    284       7.4175      0.00000
 k-point     4 :       0.5000    0.5000    0.0000
  band No.  band energies     occupation
    281       1.6203      1.00000
    282       1.7325      1.00000
    283       7.2671      0.00000
    284       7.4527      0.00000
 k-point     5 :      -0.3333    0.3333    0.5000
  band No.  band energies     occupation
    281       1.6388      1.00000
    282       1.7542      1.00000
    283       7.3308      0.00000
    284       7.3867      0.00000
 spin component 2
 k-point     1 :       0.0000    0.0000    0.0000
  band No.  band energies     occupation
    249       1.0486      1.00000
    250       1.1425      1.00000
    251       3.8560      0.00000
    252       3.9745      0.00000
 k-point     2 :       0.5000    0.0000    0.0000
  band No.  band energies     occupation
    249       0.9767      1.00000
    250       1.0819      1.00000
    251       3.8116      0.00000
    252       3.9316      0.00000
 k-point     3 :       0.0000    0.5000    0.0000
  band No.  band energies     occupation
    249       0.9025      1.00000
    250       0.9496      1.00000
    251       3.8530      0.00000
    252       3.9738      0.00000
 k-point     4 :       0.5000    0.5000    0.0000
  band No.  band energies     occupation
    249       1.0184      1.00000
    250       1.0439      1.00000
    251       3.7983      0.00000
    252       3.9279      0.00000
 k-point     5 :      -0.3333    0.3333    0.5000
  band No.  band energies     occupation
    249       1.0068      1.00000
    250       1.0827      1.00000
    251       3.8091      0.00000
    252       3.9408      0.00000
```

The valence top lies at Γ in spin 1 and the conduction bottom at (0.5, 0.5, 0) in spin 2, so the gap is 3.7983 − 1.8648 = 1.933 eV. Among these points the least direct gap is 2.713 eV, at Γ. At the same settings the hybrid thus changes the gap by +0.956 eV. Those settings, with no rVV10, a lower cutoff and fewer points, take the gap from r²SCAN+rVV10+U's 0.979 to 0.978 eV, which no error bar here covers. Against the gap of the spectrum's own bands, HSE06's lies 1.9335 − 0.9794 = 0.9541 eV higher. Moving all their empty levels up by that puts their least direct gap at 1.799 + 0.954 = 2.75 eV.

HSE06's gap in this composition was used in choosing U, so the two gaps aren't independent.

These are the gaps within each spin, from the levels of those two runs.

| Spin | r²SCAN+U (eV) | HSE06 (eV) | Change |
| --- | --- | --- | --- |
| 1 | 4.182 | 5.068 | +0.886 |
| 2 | 1.739 | 2.655 | +0.916 |

For an error bar both were run again on a 1×1×1 mesh. First r²SCAN+U, then HSE06:

```
 spin component 1
 k-point     1 :       0.0000    0.0000    0.0000
  band No.  band energies     occupation
    281       2.3600      1.00000
    282       2.5064      1.00000
    283       6.6826      0.00000
    284       7.0615      0.00000
 spin component 2
 k-point     2 :      -0.3333    0.3333    0.5000
  band No.  band energies     occupation
    249       1.6250      1.00000
    250       1.6936      1.00000
    251       3.4900      0.00000
    252       3.5995      0.00000
```

```
 spin component 1
 k-point     1 :       0.0000    0.0000    0.0000
  band No.  band energies     occupation
    281       1.7121      1.00000
    282       1.8648      1.00000
    283       6.9548      0.00000
    284       7.4507      0.00000
 spin component 2
 k-point     2 :      -0.3333    0.3333    0.5000
  band No.  band energies     occupation
    249       1.0248      1.00000
    250       1.0983      1.00000
    251       3.8109      0.00000
    252       3.9427      0.00000
```

Here the gaps are 3.4900 − 2.5064 = 0.984 eV and 3.8109 − 1.8648 = 1.946 eV, so the hybrid's change is +0.962 eV. HSE06's gaps on the two meshes differ by |1.9335 − 1.9461| = 0.0126 eV.

Spin–orbit coupling was left out, since without a U no p, d or f shell of arsenic or a heavier element makes up 5% of either band edge.

#### Which transitions are allowed

A transition's oscillator strength along an axis is f = ΔE |r|² / (ħ²/2m), with r the dipole between its two states, read from VASP's file WAVEDER. It is added up over degenerate levels, for one spin. ħ²/2m is 3.810 eV Å². Here and below, physical constants are CODATA's. V1 is the highest filled band and C1 the lowest empty one. Here a transition counts as allowed if f reaches 0.05 along some axis, as forbidden if it stays under 0.001, and as weak in between. These are the lowest at the points of the further run, among those from at most the 11 highest filled bands to at most the 7 lowest empty ones, with r²SCAN+rVV10+U's own energies.

At Γ:

| ΔE (eV) | Spin | From | To | r² along x, y, z (Å²) | f along x | f along y | f along z | Kind |
| --- | --- | --- | --- | --- | --- | --- | --- | --- |
| 1.799 | 2 | V1 (Cl p 55% and Cu d 38%) | C1 (Cu d 79% and Cl p 19%) | 0.0006, 0.0018, 0.0001 | 0.0003 | 0.0008 | 0.0001 | forbidden |
| 1.896 | 2 | V2 (Cl p 55% and Cu d 39%) | C1 (Cu d 79% and Cl p 19%) | 0.0000, 0.0003, 0.0003 | 0.0000 | 0.0001 | 0.0002 | forbidden |
| 1.899 | 2 | V1 (Cl p 55% and Cu d 38%) | C2 (Cu d 79% and Cl p 19%) | 0.0012, 0.0104, 0.0005 | 0.0006 | 0.0052 | 0.0003 | weak |
| 1.932 | 2 | V3 (Cl p 56% and Cu d 37%) | C1 (Cu d 79% and Cl p 19%) | 0.0003, 0.0007, 0.0003 | 0.0001 | 0.0004 | 0.0001 | forbidden |
| 1.960 | 2 | V1 (Cl p 55% and Cu d 38%) | C3 (Cu d 79% and Cl p 19%) | 0.0014, 0.0110, 0.0002 | 0.0007 | 0.0056 | 0.0001 | weak |
| 1.996 | 2 | V2 (Cl p 55% and Cu d 39%) | C2 (Cu d 79% and Cl p 19%) | 0.0031, 0.0001, 0.0005 | 0.0016 | 0.0001 | 0.0002 | weak |
| 2.031 | 2 | V3 (Cl p 56% and Cu d 37%) | C2 (Cu d 79% and Cl p 19%) | 0.0004, 0.0001, 0.0000 | 0.0002 | 0.0001 | 0.0000 | forbidden |
| 2.049 | 2 | V1 (Cl p 55% and Cu d 38%) | C4 (Cu d 79% and Cl p 20%) | 0.0008, 0.0224, 0.0004 | 0.0004 | 0.0120 | 0.0002 | weak |
| 2.057 | 2 | V2 (Cl p 55% and Cu d 39%) | C3 (Cu d 79% and Cl p 19%) | 0.0007, 0.0016, 0.0014 | 0.0004 | 0.0009 | 0.0008 | forbidden |
| 2.060 | 2 | V4 (Cl p 53% and Cu d 41%) | C1 (Cu d 79% and Cl p 19%) | 0.0002, 0.0003, 0.0000 | 0.0001 | 0.0001 | 0.0000 | forbidden |
| 2.093 | 2 | V3 (Cl p 56% and Cu d 37%) | C3 (Cu d 79% and Cl p 19%) | 0.0008, 0.0009, 0.0002 | 0.0004 | 0.0005 | 0.0001 | forbidden |
| 2.146 | 2 | V2 (Cl p 55% and Cu d 39%) | C4 (Cu d 79% and Cl p 20%) | 0.0020, 0.0064, 0.0000 | 0.0011 | 0.0036 | 0.0000 | weak |

At (-0.333, 0.333, 0.5):

| ΔE (eV) | Spin | From | To | r² along x, y, z (Å²) | f along x | f along y | f along z | Kind |
| --- | --- | --- | --- | --- | --- | --- | --- | --- |
| 1.819 | 2 | V1 (Cl p 56% and Cu d 38%) | C1 (Cu d 81% and Cl p 17%) | 0.0001, 0.0006, 0.0007 | 0.0001 | 0.0003 | 0.0003 | forbidden |
| 1.890 | 2 | V2 (Cl p 54% and Cu d 40%) | C1 (Cu d 81% and Cl p 17%) | 0.0005, 0.0040, 0.0013 | 0.0003 | 0.0020 | 0.0007 | weak |
| 1.928 | 2 | V3 (Cl p 54% and Cu d 41%) | C1 (Cu d 81% and Cl p 17%) | 0.0007, 0.0007, 0.0001 | 0.0003 | 0.0003 | 0.0001 | forbidden |
| 1.931 | 2 | V1 (Cl p 56% and Cu d 38%) | C2 (Cu d 80% and Cl p 18%) | 0.0026, 0.0062, 0.0000 | 0.0013 | 0.0032 | 0.0000 | weak |
| 1.996 | 2 | V1 (Cl p 56% and Cu d 38%) | C3 (Cu d 80% and Cl p 19%) | 0.0051, 0.0084, 0.0002 | 0.0027 | 0.0044 | 0.0001 | weak |
| 2.002 | 2 | V2 (Cl p 54% and Cu d 40%) | C2 (Cu d 80% and Cl p 18%) | 0.0027, 0.0021, 0.0001 | 0.0014 | 0.0011 | 0.0001 | weak |
| 2.022 | 2 | V4 (Cl p 52% and Cu d 42%) | C1 (Cu d 81% and Cl p 17%) | 0.0002, 0.0027, 0.0008 | 0.0001 | 0.0014 | 0.0004 | weak |
| 2.041 | 2 | V3 (Cl p 54% and Cu d 41%) | C2 (Cu d 80% and Cl p 18%) | 0.0003, 0.0006, 0.0016 | 0.0002 | 0.0003 | 0.0008 | forbidden |
| 2.067 | 2 | V2 (Cl p 54% and Cu d 40%) | C3 (Cu d 80% and Cl p 19%) | 0.0026, 0.0009, 0.0003 | 0.0014 | 0.0005 | 0.0001 | weak |
| 2.087 | 2 | V1 (Cl p 56% and Cu d 38%) | C4 (Cu d 79% and Cl p 19%) | 0.0061, 0.0155, 0.0001 | 0.0033 | 0.0085 | 0.0000 | weak |
| 2.106 | 2 | V3 (Cl p 54% and Cu d 41%) | C3 (Cu d 80% and Cl p 19%) | 0.0019, 0.0053, 0.0001 | 0.0010 | 0.0029 | 0.0001 | weak |
| 2.135 | 2 | V4 (Cl p 52% and Cu d 42%) | C2 (Cu d 80% and Cl p 18%) | 0.0040, 0.0039, 0.0003 | 0.0023 | 0.0022 | 0.0002 | weak |

The lowest transition, at Γ, goes from Cl p 55% and Cu d 38% to Cu d 79% and Cl p 19%. It is forbidden. None of the transitions listed is allowed.

#### The spectrum

These are rows of VASP's imaginary part, every 0.1 eV and then every 0.5, on the 2×2×1 mesh, from just under the gap, before any shift.

```
  frequency dependent IMAGINARY DIELECTRIC FUNCTION (independent particle, no local field effects) density-density
     E(ev)      X         Y         Z
    1.500000    0.000000    0.000000    0.000000
    1.600000    0.000009    0.000029    0.000026
    1.700000    0.000245    0.000882    0.000773
    1.800000    0.001796    0.008365    0.003900
    1.900000    0.008289    0.028838    0.008756
    2.000000    0.028394    0.049995    0.017424
    2.100000    0.067773    0.071840    0.018349
    2.200000    0.104146    0.087519    0.031948
    2.300000    0.124787    0.103055    0.065929
    2.400000    0.276142    0.104661    0.103749
    2.500000    0.616673    0.174497    0.175842
    2.600000    0.889049    0.249403    0.224552
    2.700000    0.914390    0.311876    0.284897
    2.800000    0.748797    0.363176    0.353514
    2.900000    0.638730    0.361932    0.372086
    3.000000    0.736914    0.340724    0.400532
    3.100000    0.818579    0.275138    0.353844
    3.200000    0.846560    0.237081    0.344589
    3.300000    0.908421    0.232244    0.340445
    3.400000    1.024916    0.232857    0.317791
    3.500000    0.804738    0.262836    0.335976
    3.600000    0.650899    0.311305    0.417209
    3.700000    0.831593    0.346437    0.507255
    3.800000    1.045663    0.372092    0.575723
    3.900000    0.930425    0.390868    0.524605
    4.000000    0.918002    0.477029    0.474912
    4.100000    0.941415    0.647928    0.537560
    4.200000    1.011182    0.750618    0.639240
    4.300000    1.207573    0.881804    0.844942
    4.400000    1.163309    0.932305    0.921737
    4.500000    1.021126    0.919970    0.806731
    4.600000    0.952760    0.872385    0.737225
    4.700000    0.942707    0.706381    0.626169
    4.800000    0.923795    0.587570    0.598393
    4.900000    0.834133    0.617077    0.563698
    5.000000    0.740452    0.599895    0.492469
    5.100000    0.761892    0.600471    0.540849
    5.200000    0.797479    0.680846    0.729119
    5.300000    0.892242    0.825433    0.862936
    5.400000    1.018745    1.048591    1.013119
    5.500000    1.122106    1.317476    1.246459
    5.600000    1.278763    1.453131    1.201261
    5.700000    1.648185    1.268580    0.956029
    5.800000    1.682402    1.233495    0.897340
    5.900000    1.349190    1.196288    0.989861
    6.000000    1.273919    1.283904    1.012751
    6.100000    1.356305    1.367057    1.123293
    6.200000    1.514313    1.314345    1.347207
    6.300000    1.738523    1.317840    1.529121
    6.400000    1.853206    1.444965    1.517057
    6.500000    2.042341    1.966591    1.350642
    6.600000    2.313243    2.544711    1.312021
    6.700000    2.531683    2.789104    1.409891
    6.800000    2.773122    2.884320    1.704198
    6.900000    2.855013    3.019368    2.205647
    7.000000    2.908973    3.061211    2.485501
    7.100000    3.121773    3.253553    2.516756
    7.200000    3.601342    3.641856    2.725638
    7.300000    4.184839    4.153078    2.828900
    7.400000    4.283369    4.063304    2.754685
    7.500000    3.939069    3.673920    2.587181
    7.600000    3.976381    3.684651    2.631082
    7.700000    4.126906    3.895956    2.668994
    7.800000    3.871609    4.112125    2.737178
    7.900000    4.026666    4.420095    2.860873
    8.000000    4.679011    4.478481    2.965609
    8.100000    5.019336    4.435606    2.919787
    8.200000    5.619217    5.251509    2.947141
    8.300000    5.239822    5.495696    2.970615
    8.400000    5.216823    5.292790    3.340632
    8.500000    5.800844    5.460586    3.937040
    8.600000    5.612410    5.376114    4.431202
    8.700000    5.307719    5.254098    4.928247
    8.800000    4.983367    5.265606    4.969944
    8.900000    4.562368    5.224320    5.169405
    9.000000    4.498963    5.146957    5.263627
    9.100000    4.675401    5.405301    5.336778
    9.200000    4.821668    5.301282    5.626422
    9.300000    4.926913    5.100009    5.490807
    9.400000    4.716217    4.888807    5.359282
    9.500000    4.426999    4.652000    5.086534
    9.600000    4.462477    4.597435    4.857088
    9.700000    4.407162    4.517148    4.817730
    9.800000    4.536741    4.573198    4.579350
    9.900000    4.749251    4.567564    4.417814
   10.000000    4.677317    4.590927    4.393893
   10.100000    4.771291    4.629273    4.536101
   10.200000    4.927986    4.351467    4.705654
   10.300000    4.794135    4.212775    4.959519
   10.400000    4.625789    4.136122    5.009321
   10.500000    4.346373    4.036777    4.794072
   10.600000    4.204220    3.942831    4.719575
   10.700000    4.323282    3.964169    4.780353
   10.800000    4.484587    4.054278    4.983413
   10.900000    4.608823    4.056297    5.202615
   11.000000    4.868509    4.207681    5.251679
   11.100000    5.074221    4.360687    5.401610
   11.200000    4.982145    4.399388    5.205147
   11.300000    5.003492    4.517394    5.137820
   11.400000    5.084183    4.639197    5.195822
   11.500000    4.891397    4.505881    4.995070
   11.600000    4.787266    4.423106    4.733362
   11.700000    4.608672    4.457068    4.653820
   12.000000    4.080215    4.082585    4.383426
   12.500000    3.785998    3.951587    3.932748
   13.000000    3.372208    3.514823    3.342132
   13.500000    3.111442    3.078843    3.108266
   14.000000    2.635214    2.668463    3.096923
   14.500000    2.063676    2.297763    2.287940
   15.000000    1.769880    1.794318    1.684381
   15.500000    1.598678    1.548748    1.558376
   16.000000    1.411457    1.323967    1.542728
   16.500000    1.223635    1.210150    1.273683
   17.000000    1.041012    1.094717    1.151308
   17.500000    0.988991    1.042009    1.065817
   18.000000    0.902720    0.910167    0.975456
   18.500000    0.811042    0.894767    0.965698
   19.000000    0.744478    0.777958    0.799324
   19.500000    0.676245    0.663603    0.753239
   20.000000    0.634386    0.664752    0.672245
   20.500000    0.625930    0.597422    0.610818
   21.000000    0.458160    0.513128    0.557339
   21.500000    0.442058    0.494023    0.503747
   22.000000    0.439634    0.510320    0.470341
   22.500000    0.456402    0.438436    0.435829
   23.000000    0.332419    0.379277    0.392877
```

Every transition under 30 eV was moved up by the 0.954 eV that brings the gap to HSE06's, with its dipole kept, and ε₁ was found again. That takes the mean static permittivity from 3.82 to 3.54, with principal values from 3.34 to 3.70.

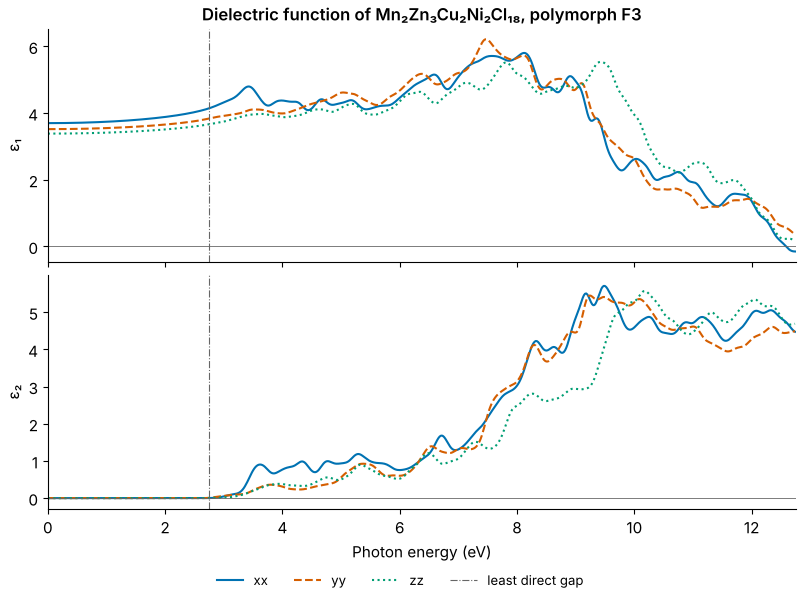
Ordering F3-898 (P1). The real (top) and imaginary (bottom) diagonal parts of the dielectric tensor from independent transitions in r²SCAN+rVV10+U, moved up by 0.95 eV to HSE06's gap, smoothed by 0.05 eV.

The table gives the tensor that results, in the axes above, each value as a mean over 0.02 eV. The complex index is n + ik = √ε, the absorption coefficient is α = 4πk/λ, and the reflectance face on is |(√ε − 1)/(√ε + 1)|². In the table n, k and α are those of the mean of the tensor's diagonal, and R is the mean over its three principal polarisations.

| Energy (eV) | ε₁ xx | ε₁ yy | ε₁ zz | ε₁ xy | ε₁ xz | ε₁ yz | ε₂ xx | ε₂ yy | ε₂ zz | ε₂ xy | ε₂ xz | ε₂ yz | n | k | α (1/µm) | R (%) |
| --- | --- | --- | --- | --- | --- | --- | --- | --- | --- | --- | --- | --- | --- | --- | --- | --- |
| 0.0 | 3.70 | 3.52 | 3.39 | 0.00 | 0.00 | -0.09 | 0.00 | 0.00 | 0.00 | 0.00 | 0.00 | 0.00 | 1.880 | 0.000 | 0.00 | 9.3 |
| 0.5 | 3.71 | 3.53 | 3.39 | 0.00 | 0.00 | -0.10 | 0.00 | 0.00 | 0.00 | 0.00 | 0.00 | 0.00 | 1.883 | 0.000 | 0.00 | 9.4 |
| 1.0 | 3.74 | 3.55 | 3.41 | 0.00 | 0.00 | -0.10 | 0.00 | 0.00 | 0.00 | 0.00 | 0.00 | 0.00 | 1.889 | 0.000 | 0.00 | 9.5 |
| 1.5 | 3.80 | 3.59 | 3.45 | 0.00 | 0.00 | -0.11 | 0.00 | 0.00 | 0.00 | 0.00 | 0.00 | 0.00 | 1.901 | 0.000 | 0.00 | 9.6 |
| 1.8 | 3.85 | 3.63 | 3.48 | 0.00 | 0.00 | -0.11 | 0.00 | 0.00 | 0.00 | 0.00 | 0.00 | 0.00 | 1.911 | 0.000 | 0.00 | 9.8 |
| 1.9 | 3.86 | 3.64 | 3.50 | 0.00 | 0.00 | -0.12 | 0.00 | 0.00 | 0.00 | 0.00 | 0.00 | 0.00 | 1.915 | 0.000 | 0.00 | 9.8 |
| 2.0 | 3.89 | 3.66 | 3.51 | 0.00 | 0.00 | -0.12 | 0.00 | 0.00 | 0.00 | 0.00 | 0.00 | 0.00 | 1.920 | 0.000 | 0.00 | 9.9 |
| 2.1 | 3.91 | 3.67 | 3.53 | 0.00 | 0.00 | -0.12 | 0.00 | 0.00 | 0.00 | 0.00 | 0.00 | 0.00 | 1.924 | 0.000 | 0.00 | 10.0 |
| 2.2 | 3.93 | 3.69 | 3.54 | 0.00 | 0.00 | -0.13 | 0.00 | 0.00 | 0.00 | 0.00 | 0.00 | 0.00 | 1.929 | 0.000 | 0.00 | 10.1 |
| 2.3 | 3.96 | 3.71 | 3.56 | 0.00 | 0.00 | -0.13 | 0.00 | 0.00 | 0.00 | 0.00 | 0.00 | 0.00 | 1.935 | 0.000 | 0.00 | 10.1 |
| 2.4 | 3.99 | 3.73 | 3.58 | 0.00 | 0.00 | -0.14 | 0.00 | 0.00 | 0.00 | 0.00 | 0.00 | 0.00 | 1.941 | 0.000 | 0.00 | 10.2 |
| 2.5 | 4.03 | 3.76 | 3.60 | 0.00 | 0.00 | -0.14 | 0.00 | 0.00 | 0.00 | 0.00 | 0.00 | 0.00 | 1.948 | 0.000 | 0.00 | 10.3 |
| 2.6 | 4.07 | 3.79 | 3.62 | 0.00 | 0.00 | -0.15 | 0.00 | 0.00 | 0.00 | 0.00 | 0.00 | 0.00 | 1.956 | 0.000 | 0.00 | 10.4 |
| 2.7 | 4.12 | 3.82 | 3.65 | 0.00 | -0.01 | -0.16 | 0.00 | 0.00 | 0.00 | 0.00 | 0.00 | 0.00 | 1.965 | 0.000 | 0.00 | 10.6 |
| 2.8 | 4.17 | 3.86 | 3.68 | 0.00 | -0.01 | -0.17 | 0.00 | 0.02 | 0.01 | 0.00 | 0.00 | 0.00 | 1.976 | 0.002 | 0.06 | 10.7 |
| 2.9 | 4.24 | 3.89 | 3.71 | 0.00 | -0.01 | -0.18 | 0.02 | 0.04 | 0.01 | 0.00 | 0.00 | 0.00 | 1.988 | 0.006 | 0.17 | 10.9 |
| 3.0 | 4.32 | 3.92 | 3.75 | 0.00 | -0.01 | -0.19 | 0.04 | 0.06 | 0.02 | -0.01 | 0.00 | 0.00 | 1.999 | 0.010 | 0.31 | 11.1 |
| 3.1 | 4.40 | 3.94 | 3.79 | 0.02 | -0.03 | -0.22 | 0.09 | 0.08 | 0.02 | -0.01 | -0.01 | 0.00 | 2.011 | 0.016 | 0.49 | 11.3 |
| 3.2 | 4.48 | 3.97 | 3.85 | 0.02 | -0.03 | -0.24 | 0.11 | 0.09 | 0.05 | 0.01 | -0.03 | -0.02 | 2.025 | 0.021 | 0.67 | 11.5 |
| 3.3 | 4.65 | 4.00 | 3.89 | 0.01 | 0.00 | -0.26 | 0.17 | 0.10 | 0.08 | 0.01 | -0.05 | -0.04 | 2.045 | 0.029 | 0.96 | 11.8 |
| 3.4 | 4.82 | 4.08 | 3.94 | 0.04 | 0.02 | -0.30 | 0.42 | 0.12 | 0.13 | 0.02 | -0.04 | -0.06 | 2.070 | 0.054 | 1.87 | 12.1 |
| 3.5 | 4.75 | 4.12 | 3.96 | 0.01 | 0.02 | -0.32 | 0.77 | 0.22 | 0.20 | 0.06 | -0.02 | -0.12 | 2.070 | 0.096 | 3.41 | 12.2 |
| 3.6 | 4.48 | 4.11 | 3.98 | -0.01 | 0.01 | -0.33 | 0.92 | 0.28 | 0.25 | 0.05 | -0.04 | -0.17 | 2.050 | 0.118 | 4.30 | 12.0 |
| 3.7 | 4.24 | 4.09 | 3.98 | -0.03 | 0.05 | -0.32 | 0.86 | 0.34 | 0.33 | 0.09 | -0.07 | -0.25 | 2.029 | 0.126 | 4.73 | 11.7 |
| 3.8 | 4.22 | 4.03 | 3.93 | -0.11 | 0.11 | -0.25 | 0.66 | 0.37 | 0.36 | 0.06 | -0.03 | -0.31 | 2.019 | 0.115 | 4.41 | 11.6 |
| 3.9 | 4.37 | 4.00 | 3.92 | -0.13 | 0.12 | -0.18 | 0.68 | 0.35 | 0.38 | -0.04 | 0.06 | -0.33 | 2.027 | 0.115 | 4.56 | 11.7 |
| 4.0 | 4.38 | 3.98 | 3.88 | -0.04 | 0.03 | -0.11 | 0.77 | 0.31 | 0.39 | -0.09 | 0.10 | -0.32 | 2.024 | 0.121 | 4.91 | 11.7 |
| 4.1 | 4.35 | 4.02 | 3.89 | -0.02 | 0.00 | -0.08 | 0.84 | 0.25 | 0.34 | -0.04 | 0.05 | -0.27 | 2.024 | 0.118 | 4.90 | 11.7 |
| 4.2 | 4.35 | 4.08 | 3.91 | -0.05 | 0.03 | -0.09 | 0.85 | 0.24 | 0.35 | -0.07 | 0.06 | -0.25 | 2.032 | 0.118 | 5.02 | 11.8 |
| 4.3 | 4.31 | 4.14 | 3.94 | 0.01 | -0.01 | -0.09 | 1.00 | 0.23 | 0.33 | -0.12 | 0.11 | -0.24 | 2.037 | 0.127 | 5.54 | 11.9 |
| 4.4 | 4.07 | 4.22 | 4.01 | 0.10 | -0.08 | -0.10 | 0.95 | 0.25 | 0.32 | -0.07 | 0.07 | -0.25 | 2.029 | 0.125 | 5.59 | 11.8 |
| 4.5 | 4.11 | 4.28 | 4.09 | 0.09 | -0.07 | -0.10 | 0.71 | 0.29 | 0.37 | 0.03 | 0.00 | -0.28 | 2.043 | 0.112 | 5.09 | 11.9 |
| 4.6 | 4.37 | 4.33 | 4.12 | 0.03 | -0.04 | -0.09 | 0.69 | 0.33 | 0.46 | 0.05 | -0.01 | -0.30 | 2.070 | 0.118 | 5.52 | 12.3 |
| 4.7 | 4.44 | 4.37 | 4.11 | -0.01 | -0.03 | -0.06 | 0.96 | 0.35 | 0.54 | 0.04 | -0.02 | -0.33 | 2.081 | 0.149 | 7.08 | 12.6 |
| 4.8 | 4.25 | 4.43 | 4.04 | -0.02 | -0.03 | 0.01 | 1.00 | 0.38 | 0.57 | 0.01 | -0.01 | -0.35 | 2.065 | 0.158 | 7.67 | 12.4 |
| 4.9 | 4.26 | 4.53 | 4.05 | 0.00 | -0.02 | 0.06 | 0.91 | 0.42 | 0.49 | 0.02 | -0.05 | -0.30 | 2.073 | 0.146 | 7.26 | 12.5 |
| 5.0 | 4.30 | 4.63 | 4.16 | -0.03 | 0.01 | 0.04 | 0.94 | 0.56 | 0.49 | 0.02 | -0.04 | -0.26 | 2.096 | 0.158 | 8.00 | 12.8 |
| 5.1 | 4.35 | 4.60 | 4.24 | -0.05 | 0.04 | 0.02 | 0.95 | 0.71 | 0.58 | -0.01 | -0.02 | -0.26 | 2.105 | 0.177 | 9.16 | 13.0 |
| 5.2 | 4.41 | 4.59 | 4.30 | -0.01 | 0.02 | -0.01 | 1.10 | 0.80 | 0.72 | -0.07 | 0.04 | -0.31 | 2.116 | 0.206 | 10.87 | 13.3 |
| 5.3 | 4.23 | 4.51 | 4.18 | 0.06 | -0.04 | 0.08 | 1.22 | 0.92 | 0.92 | 0.01 | -0.02 | -0.40 | 2.089 | 0.245 | 13.14 | 13.1 |
| 5.4 | 4.10 | 4.39 | 3.99 | -0.03 | 0.07 | 0.20 | 1.09 | 0.92 | 0.86 | 0.05 | -0.07 | -0.34 | 2.053 | 0.234 | 12.80 | 12.5 |
| 5.5 | 4.13 | 4.31 | 3.96 | -0.06 | 0.09 | 0.25 | 0.98 | 0.92 | 0.78 | -0.02 | 0.07 | -0.26 | 2.045 | 0.218 | 12.17 | 12.3 |
| 5.6 | 4.19 | 4.23 | 3.95 | -0.03 | 0.00 | 0.22 | 0.94 | 0.80 | 0.69 | -0.05 | 0.08 | -0.18 | 2.040 | 0.199 | 11.28 | 12.1 |
| 5.7 | 4.23 | 4.29 | 4.03 | 0.01 | -0.03 | 0.18 | 0.94 | 0.64 | 0.60 | -0.06 | 0.05 | -0.15 | 2.052 | 0.177 | 10.24 | 12.2 |
| 5.8 | 4.22 | 4.46 | 4.09 | 0.02 | -0.03 | 0.17 | 0.90 | 0.59 | 0.59 | -0.03 | 0.01 | -0.19 | 2.071 | 0.167 | 9.83 | 12.4 |
| 5.9 | 4.30 | 4.55 | 4.17 | 0.03 | 0.00 | 0.22 | 0.78 | 0.62 | 0.52 | -0.02 | 0.01 | -0.18 | 2.089 | 0.153 | 9.18 | 12.7 |
| 6.0 | 4.47 | 4.67 | 4.35 | 0.02 | -0.01 | 0.25 | 0.75 | 0.59 | 0.51 | 0.00 | 0.02 | -0.13 | 2.125 | 0.145 | 8.81 | 13.2 |
| 6.1 | 4.61 | 4.85 | 4.54 | 0.00 | -0.01 | 0.25 | 0.77 | 0.63 | 0.62 | 0.01 | 0.01 | -0.05 | 2.166 | 0.155 | 9.61 | 13.8 |
| 6.2 | 4.77 | 5.02 | 4.59 | -0.02 | 0.00 | 0.19 | 0.83 | 0.74 | 0.81 | -0.02 | 0.03 | 0.02 | 2.197 | 0.181 | 11.38 | 14.3 |
| 6.3 | 4.89 | 5.15 | 4.63 | 0.01 | -0.03 | 0.10 | 0.95 | 0.92 | 0.90 | -0.05 | 0.05 | 0.00 | 2.222 | 0.208 | 13.28 | 14.7 |
| 6.4 | 4.97 | 5.20 | 4.63 | 0.05 | -0.07 | 0.08 | 1.06 | 1.17 | 1.15 | -0.03 | 0.02 | -0.01 | 2.235 | 0.252 | 16.36 | 15.1 |
| 6.5 | 5.08 | 5.06 | 4.42 | 0.05 | -0.06 | 0.00 | 1.17 | 1.41 | 1.23 | 0.00 | -0.02 | -0.07 | 2.221 | 0.286 | 18.86 | 15.0 |
| 6.6 | 5.20 | 4.85 | 4.26 | 0.03 | -0.03 | 0.06 | 1.43 | 1.37 | 1.10 | 0.03 | -0.02 | -0.20 | 2.204 | 0.295 | 19.75 | 14.8 |
| 6.7 | 4.97 | 4.88 | 4.38 | -0.01 | -0.05 | 0.17 | 1.75 | 1.25 | 0.90 | 0.03 | -0.02 | -0.14 | 2.198 | 0.296 | 20.08 | 14.8 |
| 6.8 | 4.66 | 4.96 | 4.57 | -0.03 | -0.03 | 0.13 | 1.54 | 1.22 | 0.95 | -0.01 | -0.06 | -0.10 | 2.193 | 0.282 | 19.43 | 14.6 |
| 6.9 | 4.83 | 5.12 | 4.65 | 0.01 | 0.03 | 0.15 | 1.28 | 1.21 | 1.00 | -0.04 | -0.03 | -0.16 | 2.222 | 0.262 | 18.33 | 14.9 |
| 7.0 | 5.10 | 5.21 | 4.79 | 0.04 | 0.00 | 0.24 | 1.30 | 1.34 | 1.05 | 0.00 | 0.00 | -0.13 | 2.260 | 0.272 | 19.31 | 15.5 |
| 7.1 | 5.30 | 5.24 | 4.92 | 0.01 | 0.00 | 0.22 | 1.41 | 1.35 | 1.23 | 0.03 | -0.01 | -0.06 | 2.289 | 0.291 | 20.91 | 16.0 |
| 7.2 | 5.46 | 5.41 | 4.90 | -0.04 | -0.02 | 0.23 | 1.59 | 1.30 | 1.45 | -0.02 | 0.03 | -0.07 | 2.314 | 0.313 | 22.81 | 16.5 |
| 7.3 | 5.53 | 5.72 | 4.76 | 0.05 | -0.06 | 0.25 | 1.80 | 1.35 | 1.54 | -0.08 | -0.03 | -0.03 | 2.334 | 0.336 | 24.84 | 16.8 |
| 7.4 | 5.62 | 6.14 | 4.68 | 0.11 | -0.01 | 0.24 | 1.92 | 1.63 | 1.43 | 0.05 | -0.05 | 0.02 | 2.367 | 0.351 | 26.33 | 17.3 |
| 7.5 | 5.71 | 6.25 | 4.83 | 0.01 | -0.01 | 0.18 | 2.18 | 2.29 | 1.32 | 0.05 | -0.04 | 0.04 | 2.400 | 0.402 | 30.53 | 18.0 |
| 7.6 | 5.72 | 5.99 | 5.08 | 0.08 | 0.01 | 0.21 | 2.41 | 2.66 | 1.34 | 0.06 | -0.07 | -0.02 | 2.407 | 0.445 | 34.25 | 18.4 |
| 7.7 | 5.70 | 5.78 | 5.36 | -0.02 | 0.08 | 0.25 | 2.64 | 2.84 | 1.52 | 0.19 | -0.03 | 0.05 | 2.418 | 0.483 | 37.67 | 18.9 |
| 7.8 | 5.58 | 5.68 | 5.56 | -0.19 | 0.04 | 0.25 | 2.82 | 2.94 | 1.91 | 0.06 | 0.08 | 0.07 | 2.426 | 0.527 | 41.67 | 19.3 |
| 7.9 | 5.56 | 5.59 | 5.41 | -0.12 | -0.05 | 0.23 | 2.88 | 3.04 | 2.39 | -0.07 | 0.03 | 0.17 | 2.418 | 0.573 | 45.87 | 19.5 |
| 8.0 | 5.68 | 5.65 | 5.15 | -0.07 | -0.02 | 0.10 | 3.00 | 3.11 | 2.47 | -0.07 | -0.01 | 0.17 | 2.418 | 0.592 | 48.02 | 19.6 |
| 8.1 | 5.83 | 5.74 | 5.12 | -0.07 | 0.00 | 0.11 | 3.32 | 3.39 | 2.62 | -0.12 | 0.02 | 0.08 | 2.443 | 0.636 | 52.25 | 20.3 |
| 8.2 | 5.75 | 5.66 | 4.92 | 0.02 | -0.04 | 0.12 | 3.86 | 3.92 | 2.80 | -0.18 | 0.02 | 0.10 | 2.442 | 0.722 | 60.04 | 21.0 |
| 8.3 | 5.27 | 5.04 | 4.68 | 0.16 | -0.08 | 0.12 | 4.29 | 4.20 | 2.82 | -0.13 | 0.02 | 0.09 | 2.373 | 0.794 | 66.81 | 20.9 |
| 8.4 | 4.74 | 4.64 | 4.55 | 0.21 | -0.11 | 0.10 | 4.11 | 3.87 | 2.67 | 0.05 | -0.07 | 0.07 | 2.290 | 0.775 | 65.98 | 19.8 |
| 8.5 | 4.78 | 4.81 | 4.66 | 0.06 | -0.05 | 0.18 | 3.93 | 3.63 | 2.59 | 0.19 | -0.11 | 0.03 | 2.300 | 0.735 | 63.33 | 19.5 |
| 8.6 | 4.77 | 4.99 | 4.69 | -0.13 | 0.00 | 0.23 | 4.09 | 3.77 | 2.66 | 0.11 | -0.11 | 0.11 | 2.321 | 0.755 | 65.81 | 20.0 |
| 8.7 | 4.55 | 5.03 | 4.75 | -0.16 | 0.01 | 0.25 | 4.00 | 3.98 | 2.68 | -0.08 | -0.08 | 0.14 | 2.316 | 0.766 | 67.59 | 20.1 |
| 8.8 | 4.86 | 5.01 | 4.82 | -0.02 | -0.01 | 0.27 | 3.85 | 4.27 | 2.79 | -0.23 | -0.13 | 0.29 | 2.345 | 0.775 | 69.15 | 20.4 |
| 8.9 | 5.19 | 4.77 | 4.81 | 0.19 | 0.08 | 0.11 | 4.35 | 4.51 | 2.93 | -0.16 | -0.17 | 0.39 | 2.369 | 0.830 | 74.85 | 21.3 |
| 9.0 | 4.94 | 4.63 | 4.73 | 0.24 | 0.19 | -0.03 | 4.87 | 4.40 | 2.94 | -0.04 | -0.11 | 0.29 | 2.349 | 0.866 | 79.03 | 21.5 |
| 9.1 | 4.76 | 5.04 | 4.84 | 0.28 | 0.16 | 0.10 | 5.30 | 4.74 | 2.92 | 0.14 | 0.02 | 0.18 | 2.387 | 0.905 | 83.46 | 22.3 |
| 9.2 | 3.88 | 4.50 | 4.99 | 0.06 | 0.17 | 0.12 | 5.61 | 5.52 | 2.94 | 0.24 | -0.01 | 0.45 | 2.338 | 1.004 | 93.58 | 23.3 |
| 9.3 | 3.76 | 3.88 | 5.34 | 0.03 | 0.17 | -0.18 | 5.04 | 5.38 | 3.10 | 0.11 | 0.15 | 0.42 | 2.299 | 0.980 | 92.36 | 22.9 |
| 9.4 | 3.89 | 3.76 | 5.57 | 0.04 | 0.01 | -0.19 | 5.51 | 5.33 | 3.62 | 0.22 | 0.19 | 0.25 | 2.338 | 1.031 | 98.20 | 23.9 |
| 9.5 | 3.15 | 3.40 | 5.50 | -0.08 | -0.12 | -0.17 | 5.79 | 5.45 | 4.13 | 0.17 | 0.08 | 0.21 | 2.294 | 1.117 | 107.52 | 24.8 |
| 9.6 | 2.67 | 3.16 | 5.32 | -0.07 | -0.05 | -0.15 | 5.45 | 5.29 | 4.70 | 0.17 | -0.08 | 0.17 | 2.243 | 1.146 | 111.55 | 24.7 |
| 9.7 | 2.38 | 3.03 | 4.76 | -0.16 | 0.08 | -0.05 | 5.21 | 5.26 | 4.99 | 0.13 | -0.02 | 0.20 | 2.186 | 1.178 | 115.86 | 24.7 |
| 9.8 | 2.24 | 2.85 | 4.52 | -0.17 | 0.05 | -0.14 | 4.75 | 5.27 | 5.04 | 0.07 | 0.03 | 0.41 | 2.140 | 1.173 | 116.50 | 24.2 |
| 9.9 | 2.47 | 2.69 | 4.23 | -0.16 | 0.04 | -0.45 | 4.50 | 5.15 | 5.27 | 0.04 | 0.03 | 0.27 | 2.122 | 1.172 | 117.58 | 23.9 |
| 10.0 | 2.64 | 2.68 | 3.93 | -0.21 | 0.05 | -0.36 | 4.58 | 5.27 | 5.26 | 0.00 | 0.03 | 0.01 | 2.120 | 1.187 | 120.35 | 24.0 |
| 10.1 | 2.60 | 2.30 | 3.76 | -0.19 | 0.08 | -0.21 | 4.77 | 5.39 | 5.49 | -0.09 | 0.07 | -0.01 | 2.103 | 1.240 | 126.98 | 24.8 |
| 10.2 | 2.44 | 1.98 | 3.19 | -0.13 | 0.01 | -0.20 | 4.85 | 5.22 | 5.61 | -0.17 | 0.13 | 0.04 | 2.043 | 1.279 | 132.27 | 25.1 |
| 10.3 | 2.11 | 1.76 | 2.83 | -0.02 | -0.05 | -0.09 | 4.89 | 5.01 | 5.39 | -0.20 | 0.10 | 0.01 | 1.975 | 1.291 | 134.73 | 25.0 |
| 10.4 | 1.96 | 1.69 | 2.55 | 0.06 | -0.07 | -0.08 | 4.53 | 4.75 | 5.25 | -0.10 | 0.07 | 0.21 | 1.915 | 1.265 | 133.37 | 24.2 |
| 10.5 | 2.10 | 1.73 | 2.37 | 0.03 | -0.09 | -0.25 | 4.45 | 4.64 | 4.95 | -0.08 | 0.01 | 0.30 | 1.896 | 1.235 | 131.42 | 23.5 |
| 10.6 | 2.11 | 1.69 | 2.38 | 0.08 | -0.06 | -0.45 | 4.42 | 4.54 | 4.82 | -0.08 | 0.01 | 0.21 | 1.883 | 1.219 | 131.02 | 23.3 |
| 10.7 | 2.23 | 1.76 | 2.23 | 0.14 | -0.13 | -0.45 | 4.43 | 4.53 | 4.74 | 0.01 | -0.04 | 0.01 | 1.882 | 1.212 | 131.49 | 23.1 |
| 10.8 | 2.24 | 1.68 | 2.22 | 0.06 | -0.04 | -0.35 | 4.67 | 4.58 | 4.50 | 0.12 | -0.21 | -0.05 | 1.879 | 1.219 | 133.40 | 23.2 |
| 10.9 | 1.98 | 1.60 | 2.35 | -0.05 | 0.21 | -0.32 | 4.76 | 4.57 | 4.39 | 0.12 | -0.16 | 0.05 | 1.865 | 1.226 | 135.39 | 23.3 |
| 11.0 | 1.94 | 1.48 | 2.51 | -0.11 | 0.23 | -0.50 | 4.67 | 4.64 | 4.45 | 0.08 | 0.10 | 0.07 | 1.867 | 1.229 | 136.98 | 23.5 |
| 11.1 | 1.84 | 1.18 | 2.53 | -0.16 | 0.09 | -0.61 | 4.87 | 4.53 | 4.62 | 0.03 | 0.15 | -0.11 | 1.854 | 1.260 | 141.81 | 24.2 |
| 11.2 | 1.53 | 1.16 | 2.50 | -0.16 | 0.03 | -0.54 | 4.87 | 4.24 | 4.80 | -0.08 | 0.20 | -0.34 | 1.828 | 1.268 | 143.99 | 24.2 |
| 11.3 | 1.33 | 1.20 | 2.23 | -0.14 | -0.11 | -0.36 | 4.73 | 4.18 | 5.05 | -0.11 | 0.16 | -0.38 | 1.803 | 1.291 | 147.82 | 24.4 |
| 11.4 | 1.18 | 1.19 | 1.92 | -0.12 | -0.09 | -0.39 | 4.52 | 4.10 | 4.90 | -0.26 | 0.05 | -0.34 | 1.754 | 1.284 | 148.32 | 24.1 |
| 11.5 | 1.27 | 1.20 | 1.89 | 0.13 | -0.11 | -0.32 | 4.24 | 4.00 | 4.76 | -0.29 | 0.09 | -0.50 | 1.736 | 1.249 | 145.55 | 23.2 |
| 11.6 | 1.51 | 1.31 | 1.95 | 0.22 | -0.16 | -0.17 | 4.23 | 3.92 | 4.72 | -0.08 | 0.00 | -0.46 | 1.755 | 1.222 | 143.64 | 22.7 |
| 11.7 | 1.60 | 1.40 | 2.01 | 0.13 | -0.10 | -0.18 | 4.41 | 4.01 | 4.86 | 0.02 | -0.08 | -0.46 | 1.789 | 1.237 | 146.70 | 23.1 |
| 11.8 | 1.56 | 1.37 | 1.91 | 0.06 | -0.03 | -0.03 | 4.54 | 4.07 | 5.10 | 0.00 | -0.02 | -0.47 | 1.797 | 1.271 | 152.06 | 23.8 |
| 11.9 | 1.56 | 1.43 | 1.64 | 0.09 | -0.17 | -0.10 | 4.71 | 4.10 | 5.22 | -0.02 | -0.03 | -0.34 | 1.799 | 1.300 | 156.75 | 24.4 |
| 12.0 | 1.39 | 1.41 | 1.46 | 0.08 | -0.08 | -0.13 | 4.98 | 4.30 | 5.32 | 0.04 | -0.24 | -0.52 | 1.801 | 1.351 | 164.33 | 25.4 |
| 12.1 | 1.01 | 1.27 | 1.06 | 0.03 | 0.14 | 0.06 | 5.07 | 4.37 | 5.35 | 0.05 | -0.18 | -0.53 | 1.756 | 1.403 | 172.09 | 26.4 |
| 12.2 | 0.85 | 1.20 | 0.89 | 0.00 | 0.18 | 0.09 | 4.95 | 4.44 | 5.15 | 0.01 | -0.03 | -0.43 | 1.721 | 1.408 | 174.06 | 26.6 |
| 12.3 | 0.69 | 1.05 | 0.77 | 0.05 | 0.15 | 0.07 | 5.08 | 4.60 | 5.18 | -0.03 | 0.08 | -0.51 | 1.711 | 1.446 | 180.32 | 27.4 |
| 12.4 | 0.32 | 0.74 | 0.44 | 0.08 | 0.05 | 0.28 | 5.01 | 4.61 | 5.14 | 0.03 | 0.16 | -0.51 | 1.650 | 1.491 | 187.36 | 28.5 |
| 12.5 | 0.16 | 0.61 | 0.22 | 0.05 | -0.07 | 0.31 | 4.83 | 4.44 | 4.87 | 0.06 | 0.11 | -0.35 | 1.590 | 1.482 | 187.75 | 28.5 |
| 12.6 | -0.03 | 0.56 | 0.23 | 0.03 | -0.08 | 0.33 | 4.74 | 4.44 | 4.66 | 0.10 | 0.03 | -0.32 | 1.562 | 1.478 | 188.70 | 28.6 |
| 12.7 | -0.16 | 0.42 | 0.22 | -0.07 | -0.05 | 0.34 | 4.50 | 4.49 | 4.69 | 0.11 | -0.03 | -0.23 | 1.536 | 1.483 | 190.92 | 28.9 |
| 13.0 | -0.39 | 0.15 | -0.18 | -0.01 | -0.02 | 0.25 | 3.93 | 4.06 | 4.29 | 0.02 | 0.04 | 0.00 | 1.406 | 1.455 | 191.75 | 29.0 |
| 13.5 | -0.59 | -0.37 | -0.54 | -0.03 | -0.07 | 0.18 | 3.73 | 3.95 | 3.88 | 0.05 | 0.05 | -0.02 | 1.301 | 1.480 | 202.52 | 30.5 |
| 14.0 | -0.86 | -0.76 | -0.50 | 0.01 | -0.08 | 0.13 | 3.28 | 3.44 | 3.33 | -0.08 | -0.13 | 0.03 | 1.166 | 1.437 | 203.89 | 31.0 |
| 14.5 | -0.87 | -0.68 | -0.67 | -0.06 | 0.07 | 0.22 | 3.07 | 3.07 | 3.07 | 0.01 | -0.08 | -0.17 | 1.099 | 1.397 | 205.28 | 30.8 |
| 15.0 | -1.33 | -1.19 | -1.17 | 0.04 | 0.11 | 0.11 | 2.54 | 2.58 | 2.98 | -0.01 | -0.04 | 0.09 | 0.931 | 1.449 | 220.28 | 36.2 |
| 15.5 | -1.11 | -1.06 | -1.31 | 0.02 | 0.09 | 0.15 | 2.03 | 2.27 | 2.21 | 0.03 | 0.03 | 0.15 | 0.807 | 1.345 | 211.36 | 36.6 |
| 16.0 | -0.82 | -0.88 | -0.94 | 0.03 | 0.04 | 0.07 | 1.80 | 1.81 | 1.68 | 0.06 | 0.11 | 0.20 | 0.738 | 1.192 | 193.37 | 33.9 |
| 16.5 | -0.87 | -0.82 | -0.71 | -0.02 | -0.09 | -0.06 | 1.57 | 1.55 | 1.55 | -0.03 | 0.00 | 0.10 | 0.690 | 1.129 | 188.77 | 33.2 |
| 17.0 | -0.69 | -0.80 | -0.68 | -0.03 | 0.05 | -0.06 | 1.43 | 1.26 | 1.52 | 0.07 | -0.07 | 0.01 | 0.654 | 1.073 | 184.91 | 32.8 |
| 17.5 | -0.69 | -0.59 | -0.67 | -0.07 | 0.05 | 0.03 | 1.22 | 1.20 | 1.26 | -0.01 | 0.04 | -0.07 | 0.607 | 1.010 | 179.12 | 32.6 |
| 18.0 | -0.58 | -0.41 | -0.49 | -0.01 | -0.01 | 0.04 | 1.03 | 1.12 | 1.14 | -0.07 | 0.04 | -0.03 | 0.595 | 0.921 | 167.96 | 29.9 |
| 18.5 | -0.50 | -0.47 | -0.45 | -0.01 | -0.03 | 0.06 | 0.97 | 1.01 | 1.04 | 0.01 | 0.03 | 0.03 | 0.566 | 0.891 | 167.14 | 30.3 |
| 19.0 | -0.43 | -0.38 | -0.32 | 0.00 | -0.05 | 0.00 | 0.88 | 0.91 | 0.97 | -0.02 | -0.01 | 0.05 | 0.556 | 0.828 | 159.39 | 28.5 |
| 19.5 | -0.40 | -0.33 | -0.38 | 0.01 | -0.02 | 0.03 | 0.79 | 0.90 | 0.95 | -0.03 | -0.01 | 0.02 | 0.540 | 0.812 | 160.50 | 28.8 |
| 20.0 | -0.31 | -0.35 | -0.30 | 0.01 | 0.00 | 0.00 | 0.73 | 0.76 | 0.79 | 0.00 | -0.01 | 0.01 | 0.502 | 0.756 | 153.15 | 29.0 |
| 20.5 | -0.22 | -0.23 | -0.25 | 0.02 | 0.00 | 0.03 | 0.67 | 0.65 | 0.75 | 0.01 | -0.03 | 0.02 | 0.497 | 0.694 | 144.24 | 27.0 |
| 21.0 | -0.15 | -0.14 | -0.21 | 0.01 | 0.01 | 0.01 | 0.65 | 0.66 | 0.67 | 0.00 | 0.00 | 0.01 | 0.507 | 0.652 | 138.85 | 24.8 |
| 21.5 | -0.24 | -0.18 | -0.16 | 0.03 | 0.00 | 0.05 | 0.60 | 0.59 | 0.61 | -0.01 | 0.01 | 0.03 | 0.466 | 0.640 | 139.49 | 27.2 |
| 22.0 | -0.12 | -0.11 | -0.14 | 0.02 | -0.01 | 0.01 | 0.45 | 0.51 | 0.54 | 0.02 | -0.02 | 0.03 | 0.444 | 0.564 | 125.81 | 26.2 |
| 22.5 | -0.07 | -0.01 | -0.09 | -0.02 | 0.01 | -0.04 | 0.44 | 0.50 | 0.49 | 0.01 | -0.01 | 0.05 | 0.460 | 0.519 | 118.34 | 23.4 |
| 23.0 | 0.00 | -0.03 | -0.03 | -0.01 | 0.02 | -0.02 | 0.44 | 0.51 | 0.47 | 0.00 | -0.01 | 0.02 | 0.476 | 0.497 | 115.85 | 21.5 |
| 23.5 | -0.05 | -0.03 | -0.03 | -0.01 | 0.00 | 0.00 | 0.45 | 0.43 | 0.42 | 0.00 | 0.01 | 0.00 | 0.448 | 0.486 | 115.84 | 23.2 |

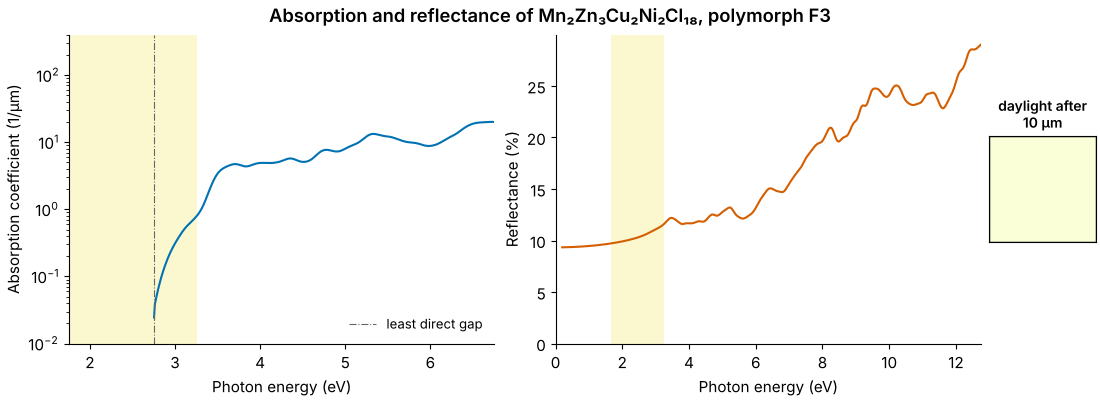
Ordering F3-898 (P1). The absorption coefficient of the mean permittivity (left), and the reflectance face on as a mean over polarisations, smoothed by 0.05 eV (middle), moved up by 0.95 eV to HSE06's gap. Yellow marks the visible range. The square is the colour of daylight after 10 µm of the crystal, with no loss to reflection.

Daylight that has passed 10 µm of the crystal has the CIELAB coordinates L* 100, a* -10, b* 20, which is yellow-green. With no shift it has L* 27, a* 52, b* 46, which is dark red. Daylight and the eye are the CIE's standards, D65 and the observer of 1931.

These are the most prominent peaks of the mean ε₂ between bands below 13 eV, after smoothing by 0.1 eV. The shares are those of the transitions within 0.25 eV of each, by the shells on which they start and end.

| Energy (eV) | ε₂ | Largest shares |
| --- | --- | --- |
| 5.34 | 0.96 | Cl p → Ni d 44%, Cl p → Cu d 12% and Cu d → Cu d 12% |
| 10.16 | 5.17 | Cl p → Cl p 11% and Cl p → Zn p 10% |

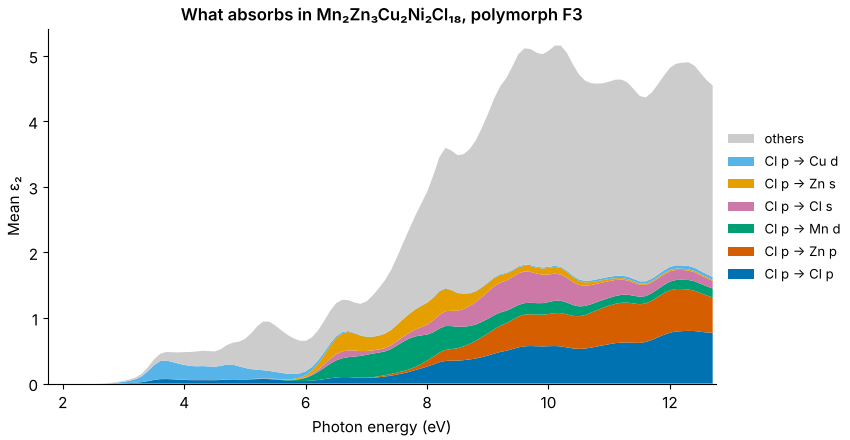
Ordering F3-898 (P1). The mean ε₂, moved up by 0.95 eV to HSE06's gap, smoothed by 0.1 eV and split by the shells on which its transitions start and end. The shares are those at the coarser mesh's points, by the states' weights in the atoms' spheres.

#### Energy loss and films

A fast electron loses energy in proportion to −Im(1/ε), which peaks at a plasmon, where ε₁ passes through zero. A peak at which ε₁ stays far from zero comes from transitions between bands, and the main plasmon can lie above the range shown. Local fields, which are left out, move such peaks, and transitions above 30 eV count here only by their static part. The curve is highest near the end of its range, and isn't reliable there, since local fields can damp such a rise strongly and the calculated bands are running out.

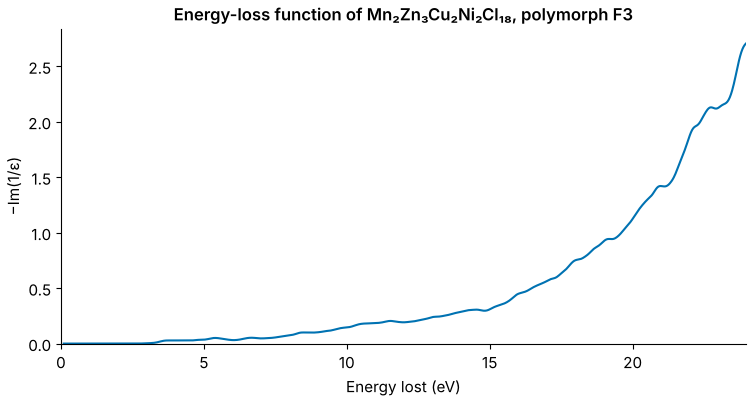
Ordering F3-898 (P1). The loss function of the mean permittivity, as fast electrons would see it at small angles, moved up by 0.95 eV to HSE06's gap, smoothed by 0.1 eV.

A free-standing film of thickness d passes the share |(1 − r²) e^(iδ) / (1 − r² e^(2iδ))|² of the light, with r = (√ε − 1)/(√ε + 1) and δ = 2π √ε d/λ. The table gives it in %, for the mean permittivity.

| Wavelength (nm) | 50 nm | 200 nm | 1000 nm |
| --- | --- | --- | --- |
| 193 | 32.3 | 2.4 | 0.0 |
| 248 | 57.9 | 14.8 | 0.0 |
| 355 | 55.5 | 36.9 | 2.8 |
| 405 | 62.7 | 90.1 | 59.1 |
| 486 | 68.0 | 68.4 | 99.4 |
| 589 | 73.5 | 75.0 | 67.2 |
| 656 | 76.6 | 89.1 | 89.7 |
| 1064 | 88.4 | 77.6 | 69.0 |
| 1550 | 94.0 | 68.6 | 69.5 |
| 2500 | 97.6 | 76.9 | 68.7 |

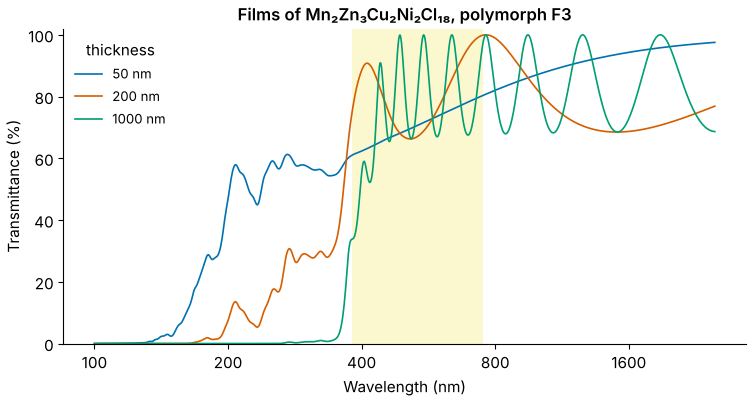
Ordering F3-898 (P1). The transmittance of free-standing films of fine grains, with their interference fringes, moved up by 0.95 eV to HSE06's gap. Yellow marks the visible range.

#### Refractive index

Under the gap the principal indices are the roots of the tensor's eigenvalues, and the birefringence is the greatest less the least. The lattice's part, which lowers the index in the infrared, is left out.

| Wavelength (nm) | Least | Middle | Greatest | Mean | Birefringence |
| --- | --- | --- | --- | --- | --- |
| 486 | 1.878 | 1.964 | 2.012 | 1.951 | 0.134 |
| 589 | 1.859 | 1.935 | 1.977 | 1.924 | 0.118 |
| 656 | 1.852 | 1.925 | 1.965 | 1.914 | 0.113 |
| 1064 | 1.836 | 1.902 | 1.938 | 1.892 | 0.102 |
| 1550 | 1.831 | 1.895 | 1.930 | 1.886 | 0.099 |
| 2500 | 1.828 | 1.891 | 1.926 | 1.882 | 0.098 |
| 5000 | 1.827 | 1.890 | 1.924 | 1.880 | 0.097 |

The Abbe number is (n₅₈₉ − 1)/(n₄₈₆ − n₆₅₆) = 0.9239/0.03702 = 25. Infrared phonons and excitons, which are missing, would both lower it.

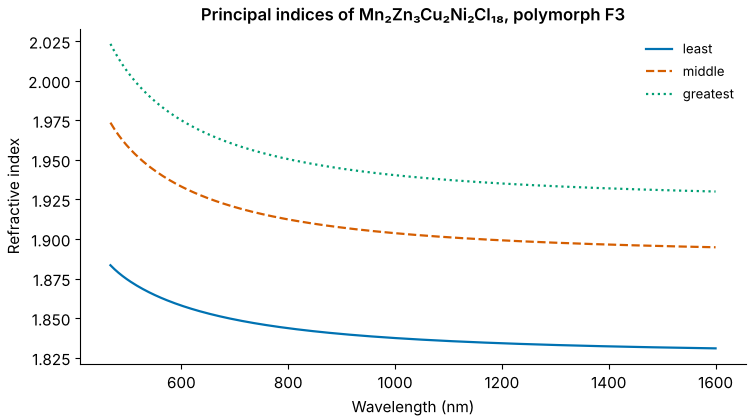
Ordering F3-898 (P1). The three principal refractive indices where the crystal doesn't absorb by direct transitions, moved up by 0.95 eV to HSE06's gap. The lattice's part is left out.

Up to 2.07 eV the mean permittivity fits Sellmeier's form n² = 2.5393 + 0.9965 λ²/(λ² − 0.04992), with λ in µm, and misses by 6.6e-05 as a root mean square. From it come the group index, n − λ dn/dλ, and the dispersion of the group velocity, λ³/(2πc²) d²n/dλ². The lattice's part, which turns the dispersion negative in the infrared, is left out.

| Wavelength (nm) | Index | Group index | Dispersion (fs²/mm) |
| --- | --- | --- | --- |
| 656 | 1.915 | 1.992 | 313 |
| 1064 | 1.893 | 1.918 | 152 |
| 1550 | 1.886 | 1.897 | 97 |
| 2500 | 1.883 | 1.887 | 58 |

#### As a solar absorber

A film of thickness d with a mirror behind it absorbs the share 1 − exp(−2αd) of each energy in the standard spectrum AM1.5G (ASTM G173, 1000 W/m²), which gives its short-circuit current J. Its dark current is taken as the emission of a perfect absorber with its gap of 1.9335 eV, without spin–orbit coupling, at 300 K: J₀ = 2πq (kT)³ (x² + 2x + 2) exp(−x)/(h³c²) = 5.19e-27 mA/cm², with q the electron's charge and x the gap over kT. So a weak edge lowers the current, and isn't allowed to raise the open-circuit voltage, V = kT ln(J/J₀ + 1)/q. The efficiency is the greatest power on the diode's curve, J × V × the fill factor, over the sunlight's. All the sunlight above the gap would give 16.1 mA/cm² and 24.3%, which is Shockley and Queisser's limit. Defects, reflection and transport are left out.

| Thickness (nm) | J (mA/cm²) | Share of the light above the gap (%) | V (V) | Fill factor | Efficiency (%) |
| --- | --- | --- | --- | --- | --- |
| 50 | 0.30 | 2 | 1.533 | 0.915 | 0.4 |
| 100 | 0.52 | 3 | 1.548 | 0.916 | 0.7 |
| 200 | 0.84 | 5 | 1.560 | 0.917 | 1.2 |
| 500 | 1.37 | 9 | 1.573 | 0.917 | 2.0 |
| 1000 | 1.85 | 11 | 1.580 | 0.917 | 2.7 |
| 2000 | 2.36 | 15 | 1.587 | 0.918 | 3.4 |
| 5000 | 2.94 | 18 | 1.593 | 0.918 | 4.3 |

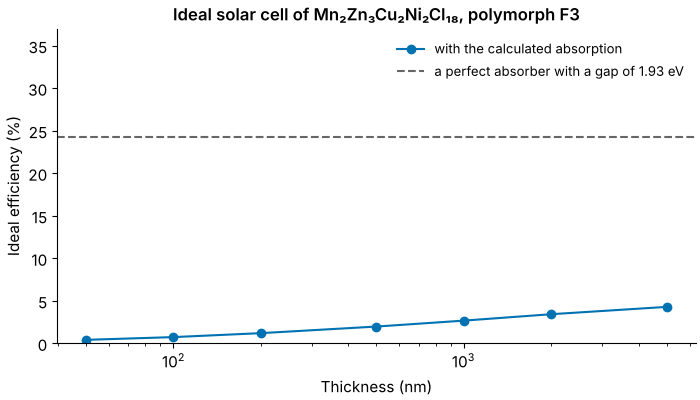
Ordering F3-898 (P1). An ideal solar cell's efficiency against the film's thickness, with two passes of the light and a perfect absorber's dark current.

#### Error bars

Each value was found again from the coarser mesh's spectrum, and with the gap raised by its own error bar. Its error bar is the root of the sum of the two changes' squares. That covers the sampling of the Brillouin zone alone, and not along a₃, where both meshes have the same count. The last column has each value with r²SCAN+rVV10+U's own gap. Neither covers excitons, local fields or the lattice's motion.

|  | Finer mesh | Coarser mesh | Gap raised by its error bar | ± | With no shift |
| --- | --- | --- | --- | --- | --- |
| Mean electronic permittivity after the shift | 3.536 | 3.702 | 3.532 | 0.166 | 3.822 |
| Least principal permittivity | 3.337 | 3.395 | 3.334 | 0.057 | 3.576 |
| Greatest principal permittivity | 3.701 | 3.922 | 3.697 | 0.221 | 4.026 |
| Mean index at 589 nm | 1.9239 | 1.9698 | 1.9227 | 0.0460 | – |
| Birefringence at 589 nm without local fields | 0.1181 | 0.1563 | 0.1177 | 0.0382 | – |
| Abbe number | 25.0 | 24.7 | 25.2 | 0.4 | – |
| Energy at which absorption first reaches 1 per µm (eV) | 3.308 | 3.308 | 3.320 | 0.012 | 2.409 |
| Absorption 0.5 eV above the least direct gap (1/µm) | 0.79 | 0.81 | 0.79 | 0.02 | 0.55 |
| Absorption 1 eV above the least direct gap (1/µm) | 4.61 | 4.06 | 4.63 | 0.55 | 3.38 |
| Ideal solar efficiency of a 500 nm film (%) | 1.98 | 2.16 | 1.93 | 0.19 | 5.68 |
| Ideal solar efficiency of a 2 µm film (%) | 3.43 | 3.77 | 3.34 | 0.35 | 8.53 |
| Solar limit of a perfect absorber with the same gap (%) | 24.28 | 24.28 | 23.99 | 0.28 | 31.40 |
| Reflectance at 589 nm (%) | 9.99 | 10.66 | 9.97 | 0.68 | 11.78 |

The error bar of HSE06's gaps is the 0.0126 eV between its two meshes, and covers the mesh alone.

### Means over the orderings

The weights are scaled to add to one: 0.576, 0.213 and 0.210. The spread is the weighted standard deviation, and the error bar is the weighted mean of the orderings' own.

|  | F3-279 (P1) | S1180 (P1) | F3-898 (P1) | Weighted mean | Spread |
| --- | --- | --- | --- | --- | --- |
| Gap in r²SCAN+rVV10+U (eV) | 1.13 | 1.29 | 0.98 | 1.13 | 0.10 |
| Least direct gap in r²SCAN+rVV10+U (eV) | 1.81 | 1.31 | 1.80 | 1.70 | 0.21 |
| Gap in HSE06 (eV) | 2.10 | 2.26 | 1.93 | 2.10 ± 0.02 | 0.11 |
| Least direct gap after the shift (eV) | 2.78 | 2.27 | 2.75 | 2.67 ± 0.02 | 0.21 |
| Mean electronic permittivity after the shift | 3.53 | 3.55 | 3.54 | 3.53 ± 0.17 | 0.01 |
| Most that the missing bands could add to it, by the sum rule | 0.57 | 0.56 | 0.58 | 0.57 | 0.00 |
| Least principal permittivity | 3.33 | 3.35 | 3.34 | 3.34 ± 0.06 | 0.01 |
| Greatest principal permittivity | 3.69 | 3.72 | 3.70 | 3.70 ± 0.22 | 0.01 |
| Mean permittivity with no shift | 3.82 | 3.85 | 3.82 | 3.82 | 0.01 |
| Mean index at 589 nm | 1.921 | 1.939 | 1.924 | 1.925 ± 0.046 | 0.008 |
| Birefringence at 589 nm without local fields | 0.116 | 0.137 | 0.118 | 0.121 ± 0.036 | 0.008 |
| Energy at which absorption first reaches 1 per µm (eV) | 3.36 | 2.40 | 3.31 | 3.15 ± 0.02 | 0.39 |
| Absorption 0.5 eV above the least direct gap (1/µm) | 0.7 | 0.3 | 0.8 | 0.6 ± 0.1 | 0.2 |
| Absorption 1 eV above the least direct gap (1/µm) | 5.1 | 1.4 | 4.6 | 4.2 ± 1.1 | 1.5 |
| Ideal solar efficiency of a 500 nm film (%) | 1.8 | 8.6 | 2.0 | 3.3 ± 0.2 | 2.7 |
| Ideal solar efficiency of a 2 µm film (%) | 3.1 | 14.8 | 3.4 | 5.7 ± 0.3 | 4.8 |
| Solar limit of a perfect absorber with the same gap (%) | 20.7 | 17.3 | 24.3 | 20.7 ± 0.3 | 2.3 |
| Reflectance at 589 nm (%) | 9.9 | 10.2 | 10.0 | 10.0 ± 0.7 | 0.1 |

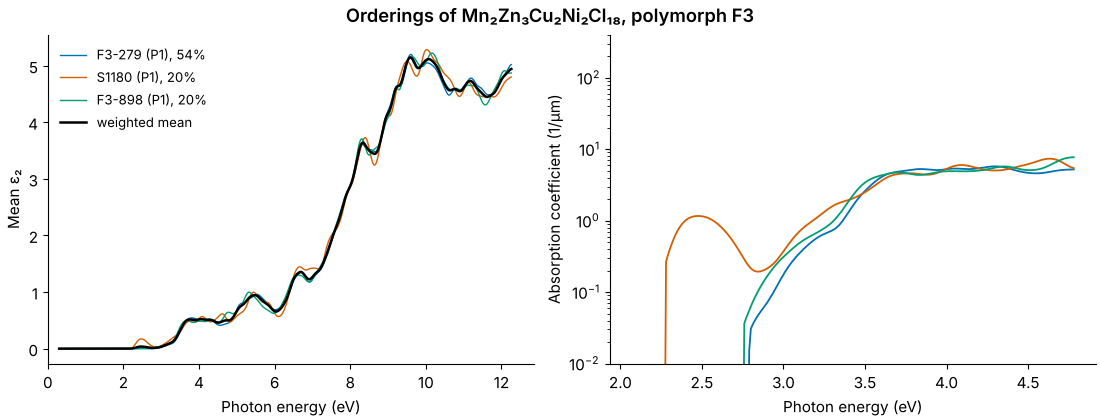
The mean ε₂ of each ordering, with the weight that it stands for at 300 K, and their weighted mean, smoothed by 0.05 eV (left), and each one's absorption near its edge (right). Any shift is each ordering's own.

### Limits

The least gap is 0.68 eV under the least direct one, and absorption between the two, which needs a phonon, a turned spin or both, is left out.

HSE06's own direct gap in ordering F3-279 (P1) is as low as 2.73 eV at its few points, so the single shift's 2.78 eV is too high.

HSE06's own direct gap in ordering F3-898 (P1) is as low as 2.71 eV at its few points, so the single shift's 2.75 eV is too high.

The shift rests on HSE06. Another hybrid can give another gap, which the error bars don't cover.

Local fields differ between the axes, so they can change the birefringence by far more than its error bar here. A self-consistent response to a field includes them, and this spectrum doesn't.

Gaussians at a few k-points give the absorption just above the edge as separate bumps, and what they spill under the least direct gap is cut from ε₂ but kept in ε₁. So the onset and any thin film's efficiency are rough.

Transitions within an open shell (d–d or f–f), which are weak but can set a crystal's colour, aren't described by independent electrons. Nor are the multiplets and the pull of a hole left in such a shell, so an edge that starts on one is rough.



Further known sources of error: the limited number of empty bands.

## Carrier masses of Mn2Zn3Cu2Ni2Cl18 (F3)

The bands are VASP's, in r²SCAN, with a Hubbard U where the polymorph has one.

The values are those of one ordering, F3-279, which stands for 54% of the polymorph at 300 K. The other orderings are left out, and so is the scattering by disorder.

### The bands

The cell, in Å, is the one relaxed in r²SCAN+rVV10, with 54 atoms. Tensors below are in its Cartesian frame, directions in square brackets are the nearest short multiples of its vectors, within 8°, and k-points are fractions of its reciprocal vectors.

```
   10.4630     0.0023    -0.0004
    5.2161     9.3420     0.0095
    3.4786     3.8110    11.5681
```

The density was found in r²SCAN+U without spin–orbit coupling, in VASP 6.6.1 (patched build r8), with plane waves to 500 eV on a 3×3×3 mesh. rVV10, which serves the forces, is left out. U − J is 1.7 eV on Mn d, as fixed by matching half of HSE06's gap in polymorph F2; 2.3 eV on Ni d, as fixed by matching HSE06's moment in polymorph F2; 3.3 eV on Cu d, as fixed by matching HSE06's moment in polymorph F2. The moments were started parallel, though in the cell of this polymorph's magnetic study opposed moments lie lower (by our DFT code's r²SCAN+U), and the cell ended with 32.0 μB. That state is kept at every temperature. That parts the two spins' edges by 649 meV for holes and over 1.2 eV for electrons. Once heat disorders the moments both spins would count alike, which can double a band's effective density of states and add up to (k/e) ln 2 to the size of its Seebeck coefficient.

VASP printed these iterations, with the energy, its change and the residuals:

```
       N       E                     dE             d eps       ncg     rms          rms(c)
DAV:   1     0.117456041302E+05    0.11746E+05   -0.20323E+05 26370   0.245E+03
DAV:   2     0.279780693418E+04   -0.89478E+04   -0.82730E+04 27315   0.103E+03
DAV:   3     0.142059981406E+03   -0.26557E+04   -0.24284E+04 34485   0.611E+02
DAV:   4    -0.485666513429E+03   -0.62773E+03   -0.56686E+03 38565   0.380E+02
DAV:   5    -0.601019088737E+03   -0.11535E+03   -0.10921E+03 38145   0.211E+02
DAV:   6    -0.630233692538E+03   -0.29215E+02   -0.28665E+02 38640   0.113E+02    0.606E+01
DAV:   7    -0.490638459586E+03    0.13960E+03   -0.38838E+02 36135   0.213E+02    0.691E+01
DAV:   8    -0.476575838049E+03    0.14063E+02   -0.60648E+01 35670   0.155E+02    0.217E+01
DAV:   9    -0.482736927256E+03   -0.61611E+01   -0.24193E+01 38190   0.483E+01    0.155E+01
DAV:  10    -0.484629727775E+03   -0.18928E+01   -0.10408E+01 38010   0.510E+01    0.807E+00
DAV:  11    -0.485425545838E+03   -0.79582E+00   -0.78224E+00 38010   0.235E+01    0.535E+00
DAV:  12    -0.485816550081E+03   -0.39100E+00   -0.16893E+00 36015   0.174E+01    0.330E+00
DAV:  13    -0.485922688815E+03   -0.10614E+00   -0.40740E-01 38100   0.689E+00    0.166E+00
DAV:  14    -0.485918096392E+03    0.45924E-02   -0.14927E-01 37110   0.346E+00    0.717E-01
DAV:  15    -0.485923109303E+03   -0.50129E-02   -0.50998E-02 38565   0.182E+00    0.429E-01
DAV:  16    -0.485922607563E+03    0.50174E-03   -0.12521E-02 36825   0.120E+00    0.285E-01
DAV:  17    -0.485921568810E+03    0.10388E-02   -0.34699E-03 28050   0.960E-01    0.104E-01
DAV:  18    -0.485921976846E+03   -0.40804E-03   -0.25978E-03 29430   0.450E-01    0.821E-02
DAV:  19    -0.485921927498E+03    0.49348E-04   -0.35048E-04 18615   0.223E-01    0.618E-02
DAV:  20    -0.485921880811E+03    0.46687E-04   -0.15232E-04 17220   0.268E-01    0.221E-02
DAV:  21    -0.485921935539E+03   -0.54728E-04   -0.14870E-04 17220   0.137E-01    0.143E-02
DAV:  22    -0.485921981493E+03   -0.45955E-04   -0.11880E-04 16920   0.130E-01    0.109E-02
DAV:  23    -0.485922003043E+03   -0.21549E-04   -0.80225E-05 16560   0.129E-01    0.891E-03
DAV:  24    -0.485922010293E+03   -0.72500E-05   -0.63511E-05 16260   0.102E-01
   1 F= -.48592201E+03 E0= -.48592201E+03  d E =-.568809E-38  mag=    32.0003
```

Transport needs the bands' slopes within a few kT of each edge, which a uniform mesh smooths over where a valley is narrow. So the levels were found on a 6×6×4 mesh. No band bends sharply enough near an edge to need a finer spacing there. The mesh has 76 distinct k-points. 32 valence and 4 conduction levels come within 1.2 eV of the edges, and BoltzTraP2 fitted each by a Fourier series that reaches 101 Å in real space. The density, the levels and the fit took 23027 s on 60 CPUs (Intel Xeon).

These are the levels in eV that VASP returned at those k-points, beginning with the nearest to either edge. V1 is the highest valence level and C1 the lowest conduction level.

| k | V3 | V2 | V1 | C1 | C2 | C3 |
| --- | --- | --- | --- | --- | --- | --- |
| (0.5, 0.5, 0) | 2.1790 | 2.2807 | 2.2912 | 3.5117 | 3.6612 | 3.6969 |
| (0, 0, 0.5) | 2.2715 | 2.3269 | 2.3871 | 3.5451 | 3.6979 | 3.7159 |
| (0.5, 0.5, 0.25) | 2.1833 | 2.2651 | 2.2908 | 3.5123 | 3.6591 | 3.6951 |
| (0.5, 0.333, 0) | 2.1807 | 2.2611 | 2.2921 | 3.5128 | 3.6634 | 3.6970 |
| (0.5, 0.5, 0.5) | 2.1939 | 2.2403 | 2.2915 | 3.5129 | 3.6569 | 3.6937 |
| (0.5, 0.333, 0.25) | 2.1830 | 2.2464 | 2.2908 | 3.5131 | 3.6611 | 3.6955 |
| (0, 0, 0.25) | 2.2771 | 2.3170 | 2.3849 | 3.5431 | 3.6964 | 3.7252 |
| (0.5, 0.333, −0.25) | 2.1844 | 2.2493 | 2.2900 | 3.5140 | 3.6626 | 3.6963 |
| (0, 0.167, 0.5) | 2.2639 | 2.3277 | 2.3848 | 3.5439 | 3.6989 | 3.7189 |
| (0.5, 0.333, 0.5) | 2.1822 | 2.2299 | 2.2897 | 3.5143 | 3.6602 | 3.6948 |
| (0.5, 0.167, 0) | 2.1884 | 2.2227 | 2.3057 | 3.5151 | 3.6674 | 3.6962 |
| (0.5, 0.167, 0.25) | 2.1784 | 2.2177 | 2.3047 | 3.5157 | 3.6661 | 3.6952 |
| (0, 0, 0) | 2.2827 | 2.3059 | 2.3825 | 3.5410 | 3.6966 | 3.7357 |
| (0.5, 0, 0) | 2.1972 | 2.2079 | 2.3160 | 3.5164 | 3.6692 | 3.6956 |
| (0, 0.167, −0.25) | 2.2687 | 2.3188 | 2.3824 | 3.5417 | 3.6993 | 3.7288 |
| (0.5, 0.167, −0.25) | 2.1850 | 2.2127 | 2.3054 | 3.5166 | 3.6678 | 3.6949 |
| (0, 0.167, 0.25) | 2.2694 | 2.3192 | 2.3819 | 3.5426 | 3.6962 | 3.7259 |
| (0.5, 0.167, 0.5) | 2.1673 | 2.2094 | 2.3049 | 3.5172 | 3.6665 | 3.6940 |
| (0.5, 0, 0.25) | 2.1872 | 2.2046 | 2.3170 | 3.5175 | 3.6693 | 3.6943 |
| (0.333, 0.5, 0) | 2.1918 | 2.2816 | 2.3051 | 3.5179 | 3.6716 | 3.7059 |
| (0, 0.333, 0.5) | 2.2547 | 2.3270 | 2.3805 | 3.5415 | 3.7013 | 3.7250 |
| (0.333, 0.333, 0) | 2.2010 | 2.2804 | 2.3107 | 3.5185 | 3.6704 | 3.7075 |
| (0.333, 0.5, −0.25) | 2.1916 | 2.2858 | 2.3056 | 3.5186 | 3.6705 | 3.7040 |
| (0.5, 0, 0.5) | 2.1832 | 2.2005 | 2.3183 | 3.5187 | 3.6696 | 3.6930 |
| (0.333, 0.5, 0.25) | 2.1987 | 2.2573 | 2.3056 | 3.5193 | 3.6688 | 3.7026 |
| (0.333, −0.333, 0) | 2.1910 | 2.2557 | 2.3116 | 3.5194 | 3.6752 | 3.7067 |
| (0, 0.167, 0) | 2.2743 | 2.3090 | 2.3793 | 3.5403 | 3.6979 | 3.7369 |
| (0.333, 0.333, 0.25) | 2.2048 | 2.2555 | 2.3116 | 3.5197 | 3.6668 | 3.7028 |
| (0.333, −0.333, −0.25) | 2.1888 | 2.2617 | 2.3113 | 3.5197 | 3.6741 | 3.7038 |
| (0.333, 0.333, −0.25) | 2.2018 | 2.2858 | 2.3116 | 3.5200 | 3.6702 | 3.7009 |
| (0.333, 0.5, 0.5) | 2.1977 | 2.2621 | 2.3059 | 3.5200 | 3.6676 | 3.7025 |
| (0, 0.5, 0.5) | 2.2524 | 2.3261 | 2.3783 | 3.5403 | 3.7027 | 3.7282 |
| (0.333, 0.167, 0) | 2.2090 | 2.2495 | 2.3172 | 3.5209 | 3.6729 | 3.7053 |
| (0.333, −0.333, 0.25) | 2.1878 | 2.2373 | 2.3109 | 3.5211 | 3.6748 | 3.7067 |
| (0.333, 0.333, 0.5) | 2.2081 | 2.2636 | 2.3120 | 3.5212 | 3.6663 | 3.6996 |
| (0.333, −0.333, 0.5) | 2.1822 | 2.2443 | 2.3106 | 3.5213 | 3.6737 | 3.7044 |
| (0, 0.333, −0.25) | 2.2575 | 2.3198 | 2.3775 | 3.5398 | 3.7024 | 3.7329 |
| (0.333, −0.167, 0) | 2.2009 | 2.2344 | 2.3254 | 3.5218 | 3.6772 | 3.7069 |
| (0, 0.333, 0.25) | 2.2604 | 2.3195 | 2.3768 | 3.5407 | 3.6991 | 3.7286 |
| (0.333, 0.167, 0.25) | 2.1973 | 2.2360 | 2.3175 | 3.5222 | 3.6703 | 3.7041 |
| (0.333, −0.167, −0.25) | 2.1937 | 2.2426 | 2.3264 | 3.5223 | 3.6769 | 3.7014 |
| (0.333, 0.167, −0.25) | 2.2098 | 2.2579 | 2.3185 | 3.5225 | 3.6735 | 3.6979 |
| (0.333, 0, 0) | 2.2103 | 2.2285 | 2.3284 | 3.5226 | 3.6761 | 3.7053 |
| (0.333, −0.167, 0.25) | 2.1907 | 2.2223 | 2.3262 | 3.5235 | 3.6780 | 3.7081 |
| (0.333, 0, −0.25) | 2.2031 | 2.2372 | 2.3311 | 3.5237 | 3.6768 | 3.6983 |
| (0.333, 0.167, 0.5) | 2.2112 | 2.2431 | 2.3188 | 3.5238 | 3.6707 | 3.6981 |
| (0.333, −0.167, 0.5) | 2.1858 | 2.2303 | 2.3273 | 3.5239 | 3.6779 | 3.7018 |
| (0, 0.5, 0.25) | 2.2558 | 2.3193 | 2.3749 | 3.5392 | 3.7025 | 3.7313 |
| (0.333, 0, 0.25) | 2.1975 | 2.2247 | 2.3297 | 3.5241 | 3.6757 | 3.7056 |
| (0, 0.333, 0) | 2.2633 | 2.3107 | 2.3740 | 3.5388 | 3.7010 | 3.7363 |
| (0.333, 0, 0.5) | 2.1985 | 2.2288 | 2.3323 | 3.5252 | 3.6764 | 3.6986 |
| (0, 0.5, 0) | 2.2592 | 2.3108 | 2.3718 | 3.5380 | 3.7029 | 3.7339 |
| (0.167, 0.5, 0) | 2.2275 | 2.2957 | 2.3477 | 3.5310 | 3.6924 | 3.7248 |
| (0.167, 0.333, 0) | 2.2395 | 2.3007 | 2.3499 | 3.5314 | 3.6890 | 3.7276 |
| (0.167, 0.5, −0.25) | 2.2275 | 2.3103 | 2.3498 | 3.5318 | 3.6924 | 3.7223 |
| (0.167, 0, 0.5) | 2.2486 | 2.2918 | 2.3664 | 3.5384 | 3.6905 | 3.7103 |
| (0.167, 0.333, −0.25) | 2.2356 | 2.3158 | 2.3527 | 3.5326 | 3.6901 | 3.7200 |
| (0.167, −0.167, 0.5) | 2.2354 | 2.2900 | 2.3662 | 3.5371 | 3.6941 | 3.7146 |
| (0.167, −0.333, 0) | 2.2274 | 2.2853 | 2.3535 | 3.5327 | 3.6942 | 3.7259 |
| (0.167, 0.5, 0.25) | 2.2326 | 2.2889 | 2.3493 | 3.5330 | 3.6902 | 3.7216 |
| (0.167, 0.167, 0) | 2.2529 | 2.2893 | 2.3564 | 3.5332 | 3.6880 | 3.7263 |
| (0.167, −0.333, −0.25) | 2.2292 | 2.2993 | 2.3553 | 3.5333 | 3.6935 | 3.7204 |
| (0.167, 0.333, 0.25) | 2.2434 | 2.2941 | 2.3515 | 3.5337 | 3.6853 | 3.7201 |
| (0.167, 0.5, 0.5) | 2.2307 | 2.3038 | 2.3513 | 3.5337 | 3.6908 | 3.7194 |
| (0.167, −0.333, 0.25) | 2.2279 | 2.2806 | 2.3557 | 3.5342 | 3.6947 | 3.7252 |
| (0.167, 0, −0.25) | 2.2488 | 2.2920 | 2.3643 | 3.5366 | 3.6905 | 3.7137 |
| (0.167, −0.333, 0.5) | 2.2285 | 2.2945 | 2.3576 | 3.5347 | 3.6944 | 3.7194 |
| (0.167, −0.167, 0) | 2.2377 | 2.2794 | 2.3607 | 3.5347 | 3.6926 | 3.7267 |
| (0.167, 0, 0) | 2.2505 | 2.2778 | 2.3612 | 3.5349 | 3.6898 | 3.7253 |
| (0.167, 0.167, −0.25) | 2.2496 | 2.3064 | 2.3586 | 3.5350 | 3.6893 | 3.7150 |
| (0.167, 0.333, 0.5) | 2.2381 | 2.3106 | 2.3539 | 3.5350 | 3.6869 | 3.7149 |
| (0.167, 0, 0.25) | 2.2513 | 2.2767 | 2.3638 | 3.5367 | 3.6891 | 3.7209 |
| (0.167, −0.167, −0.25) | 2.2374 | 2.2924 | 2.3636 | 3.5358 | 3.6923 | 3.7168 |
| (0.167, −0.167, 0.25) | 2.2355 | 2.2766 | 2.3635 | 3.5360 | 3.6938 | 3.7248 |
| (0.167, 0.167, 0.25) | 2.2545 | 2.2861 | 2.3584 | 3.5355 | 3.6851 | 3.7194 |
| (0.167, 0.167, 0.5) | 2.2504 | 2.3043 | 2.3602 | 3.5373 | 3.6868 | 3.7106 |

BoltzTraP2 returned 2.3871 eV for the valence band's top and 3.5117 eV for the conduction band's bottom. Their difference is a gap of 1.125 eV, against 0.249 eV in the run that relaxed the cell, which had rVV10 and other settings, and no Hubbard term. The gap is left as it is, with no hybrid's correction.

A series can swing between its points, so 40 further k-points beside the edges were calculated and kept out of the fit:

| k | V1 calculated | V1 fitted | C1 calculated | C1 fitted |
| --- | --- | --- | --- | --- |
| (0.007, 0.012, −0.007) | 2.3824 | 2.3824 | 3.5410 | 3.5410 |
| (−0.019, 0.009, 0.039) | 2.3823 | 2.3822 | 3.5410 | 3.5410 |
| (0.047, −0.032, 0.024) | 2.3805 | 2.3804 | 3.5406 | 3.5405 |
| (−0.038, −0.059, 0.102) | 2.3812 | 2.3811 | 3.5408 | 3.5408 |
| (0.007, 0.012, 0.243) | 2.3848 | 2.3847 | 3.5430 | 3.5430 |
| (−0.019, 0.009, 0.289) | 2.3852 | 2.3851 | 3.5435 | 3.5435 |
| (0.047, −0.032, 0.274) | 2.3834 | 2.3833 | 3.5427 | 3.5427 |
| (−0.038, −0.059, 0.352) | 2.3845 | 2.3843 | 3.5436 | 3.5436 |
| (0.007, 0.012, 0.493) | 2.3870 | 2.3870 | 3.5450 | 3.5451 |
| (−0.019, 0.009, −0.461) | 2.3867 | 2.3867 | 3.5449 | 3.5449 |
| (0.047, −0.032, −0.476) | 2.3853 | 2.3852 | 3.5444 | 3.5444 |
| (−0.038, −0.059, −0.398) | 2.3848 | 2.3847 | 3.5443 | 3.5443 |
| (0.007, 0.178, 0.243) | 2.3812 | 2.3812 | 3.5424 | 3.5424 |
| (−0.019, 0.175, 0.289) | 2.3823 | 2.3823 | 3.5429 | 3.5428 |
| (0.047, 0.135, 0.274) | 2.3807 | 2.3807 | 3.5425 | 3.5425 |
| (−0.038, 0.108, 0.352) | 2.3843 | 2.3842 | 3.5437 | 3.5436 |
| (0.007, 0.178, 0.493) | 2.3843 | 2.3843 | 3.5437 | 3.5438 |
| (−0.019, 0.175, −0.461) | 2.3847 | 2.3846 | 3.5435 | 3.5435 |
| (0.047, 0.135, −0.476) | 2.3829 | 2.3828 | 3.5436 | 3.5437 |
| (−0.038, 0.108, −0.398) | 2.3849 | 2.3849 | 3.5436 | 3.5436 |
| (−0.493, 0.345, −0.007) | 2.2916 | 2.2916 | 3.5127 | 3.5127 |
| (0.481, 0.342, 0.039) | 2.2922 | 2.2922 | 3.5127 | 3.5127 |
| (−0.453, 0.301, 0.024) | 2.2958 | 2.2956 | 3.5138 | 3.5138 |
| (0.462, 0.274, 0.102) | 2.2954 | 2.2954 | 3.5137 | 3.5137 |
| (−0.493, 0.345, 0.243) | 2.2905 | 2.2905 | 3.5130 | 3.5129 |
| (0.481, 0.342, 0.289) | 2.2910 | 2.2910 | 3.5133 | 3.5133 |
| (−0.453, 0.301, 0.274) | 2.2940 | 2.2940 | 3.5143 | 3.5143 |
| (0.462, 0.274, 0.352) | 2.2940 | 2.2942 | 3.5149 | 3.5149 |
| (−0.493, −0.488, −0.007) | 2.2912 | 2.2912 | 3.5117 | 3.5117 |
| (0.481, −0.491, 0.039) | 2.2909 | 2.2911 | 3.5118 | 3.5118 |
| (−0.453, 0.468, 0.024) | 2.2910 | 2.2915 | 3.5123 | 3.5123 |
| (0.462, 0.441, 0.102) | 2.2921 | 2.2920 | 3.5122 | 3.5122 |
| (−0.493, −0.488, 0.243) | 2.2907 | 2.2908 | 3.5123 | 3.5123 |
| (0.481, −0.491, 0.289) | 2.2908 | 2.2908 | 3.5126 | 3.5126 |
| (−0.453, 0.468, 0.274) | 2.2913 | 2.2912 | 3.5129 | 3.5129 |
| (0.462, 0.441, 0.352) | 2.2926 | 2.2922 | 3.5131 | 3.5131 |
| (−0.493, −0.488, 0.493) | 2.2915 | 2.2915 | 3.5129 | 3.5129 |
| (0.481, −0.491, −0.461) | 2.2915 | 2.2914 | 3.5130 | 3.5130 |
| (−0.453, 0.468, −0.476) | 2.2914 | 2.2914 | 3.5136 | 3.5136 |
| (0.462, 0.441, −0.398) | 2.2922 | 2.2918 | 3.5134 | 3.5135 |

Over all the bands, weighted by how near each level is to its edge, the root mean square miss is 0.3 meV, or 1% of kT at 300 K. The series doesn't overshoot the calculated edges.

### Valleys and band edges

A valley is a minimum of a band's distance from the gap. Minima with a barrier of under 15 meV between them count as one valley, which is placed at a point of symmetry if it holds one, and its depth is that of its lowest point. These lie within 0.3 eV of their edge. Copies are those that symmetry makes, less any that are joined in that way, and more copies or bands hold more carriers at the same energy. Each band here holds one electron to a cell, since the two spins are counted apart.

| Carriers | k | Depth (eV) | Copies | Bands |
| --- | --- | --- | --- | --- |
| holes | (0, 0, 0.5) | 0.000 | 1 | 1 |
| holes | (0, 0, 0.5) | 0.058 | 1 | 1 |
| holes | (0, 0, 0) | 0.104 | 1 | 1 |
| holes | (0, 0, 0) | 0.137 | 1 | 1 |
| holes | (0, 0, 0) | 0.190 | 1 | 1 |
| holes | (0, 0, 0) | 0.234 | 1 | 1 |
| electrons | (0.5, 0.5, 0) | 0.000 | 1 | 1 |
| electrons | (0.5, 0.5, 0.5) | 0.145 | 1 | 1 |
| electrons | (0.5, 0, 0.5) | 0.181 | 1 | 1 |
| electrons | (0.5, 0.5, 0) | 0.187 | 1 | 1 |

The highest valence band is 0.10 eV wide among the calculated points, and the lowest conduction band 0.03 eV.

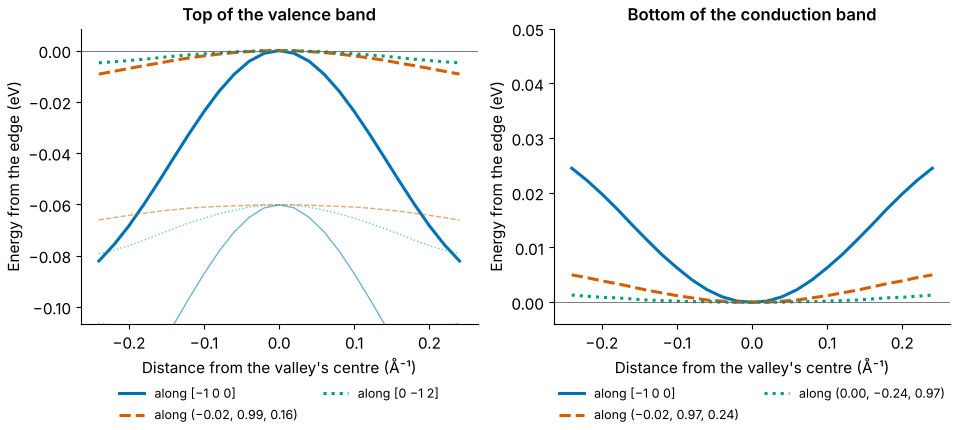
The interpolated bands of Mn2Zn3Cu2Ni2Cl18 (F3) near each edge, in r²SCAN+U, along the three principal axes of that side's conductivity. Thick lines are the band at the edge, and thin ones any of the next three that come into view. The two panels have their own scales.

The band at the holes' edge, in eV from that edge, through k = (0, 0, 0.5):

| Distance (Å⁻¹) | Along [−1 0 0] | Along (−0.02, 0.99, 0.16) | Along [0 −1 2] |
| --- | --- | --- | --- |
| −0.24 | −0.0821 | −0.0092 | −0.0048 |
| −0.22 | −0.0758 | −0.0081 | −0.0044 |
| −0.20 | −0.0684 | −0.0070 | −0.0039 |
| −0.18 | −0.0600 | −0.0059 | −0.0034 |
| −0.16 | −0.0510 | −0.0049 | −0.0028 |
| −0.14 | −0.0417 | −0.0038 | −0.0022 |
| −0.12 | −0.0325 | −0.0029 | −0.0017 |
| −0.10 | −0.0238 | −0.0021 | −0.0013 |
| −0.08 | −0.0159 | −0.0014 | −0.0009 |
| −0.06 | −0.0093 | −0.0008 | −0.0005 |
| −0.04 | −0.0042 | −0.0004 | −0.0003 |
| −0.02 | −0.0011 | −0.0001 | −0.0001 |
| 0.00 | 0.0000 | 0.0000 | 0.0000 |
| 0.02 | −0.0011 | −0.0001 | −0.0001 |
| 0.04 | −0.0042 | −0.0004 | −0.0003 |
| 0.06 | −0.0093 | −0.0008 | −0.0005 |
| 0.08 | −0.0159 | −0.0014 | −0.0009 |
| 0.10 | −0.0238 | −0.0021 | −0.0013 |
| 0.12 | −0.0325 | −0.0029 | −0.0017 |
| 0.14 | −0.0417 | −0.0038 | −0.0022 |
| 0.16 | −0.0510 | −0.0049 | −0.0028 |
| 0.18 | −0.0600 | −0.0059 | −0.0034 |
| 0.20 | −0.0684 | −0.0070 | −0.0039 |
| 0.22 | −0.0758 | −0.0081 | −0.0044 |
| 0.24 | −0.0821 | −0.0092 | −0.0048 |

Its rise is its mean move away from the gap at ±0.04 Å⁻¹, and a parabola has m/mₑ = 3.81 eV Å² × k² over that rise. These masses are the fitted series' at this one point, and the next section's average over all the warm carriers. A rise that is smaller than the fit's miss of 0.3 meV gives only a rough one.

| Along | Rise (meV) | Mass (mₑ) |
| --- | --- | --- |
| [−1 0 0] | 4.20 | 1.5 |
| (−0.02, 0.99, 0.16) | 0.40 | 15 |
| [0 −1 2] | 0.30 | 20 |

The band at the electrons' edge, in eV from that edge, through k = (0.5, 0.5, 0):

| Distance (Å⁻¹) | Along [−1 0 0] | Along (−0.02, 0.97, 0.24) | Along (0.00, −0.24, 0.97) |
| --- | --- | --- | --- |
| −0.24 | 0.0245 | 0.0050 | 0.0013 |
| −0.22 | 0.0223 | 0.0045 | 0.0011 |
| −0.20 | 0.0198 | 0.0039 | 0.0009 |
| −0.18 | 0.0171 | 0.0034 | 0.0008 |
| −0.16 | 0.0142 | 0.0028 | 0.0006 |
| −0.14 | 0.0114 | 0.0022 | 0.0004 |
| −0.12 | 0.0087 | 0.0017 | 0.0003 |
| −0.10 | 0.0063 | 0.0012 | 0.0002 |
| −0.08 | 0.0041 | 0.0008 | 0.0001 |
| −0.06 | 0.0023 | 0.0004 | 0.0001 |
| −0.04 | 0.0010 | 0.0002 | 0.0000 |
| −0.02 | 0.0002 | 0.0000 | 0.0000 |
| 0.00 | 0.0000 | 0.0000 | 0.0000 |
| 0.02 | 0.0002 | 0.0000 | 0.0000 |
| 0.04 | 0.0010 | 0.0002 | 0.0000 |
| 0.06 | 0.0023 | 0.0004 | 0.0001 |
| 0.08 | 0.0041 | 0.0008 | 0.0001 |
| 0.10 | 0.0063 | 0.0012 | 0.0002 |
| 0.12 | 0.0087 | 0.0017 | 0.0003 |
| 0.14 | 0.0114 | 0.0022 | 0.0004 |
| 0.16 | 0.0142 | 0.0028 | 0.0006 |
| 0.18 | 0.0171 | 0.0034 | 0.0008 |
| 0.20 | 0.0198 | 0.0039 | 0.0009 |
| 0.22 | 0.0223 | 0.0045 | 0.0011 |
| 0.24 | 0.0245 | 0.0050 | 0.0013 |

Its rises and masses are found in the same way.

| Along | Rise (meV) | Mass (mₑ) |
| --- | --- | --- |
| [−1 0 0] | 1.00 | 6.1 |
| (−0.02, 0.97, 0.24) | 0.20 | flat |
| (0.00, −0.24, 0.97) | 0.00 | flat |

### Effective masses

The mass that counts for conduction averages over every valley and band that the carriers occupy. With one time τ between collisions, σ = ne²τ/m, so the calculated σ/τ and n give the tensor 1/m without any knowledge of τ.

For holes at 300 K, BoltzTraP2 returned these densities and conductivities, with σ/τ in 10¹⁶ S/(m s):

| Fermi level into the band (eV) | Holes per cm³ | xx | xy | xz | yy | yz | zz |
| --- | --- | --- | --- | --- | --- | --- | --- |
| −0.260 | 1.11×10¹⁶ | 0.0119 | 0.0002 | 0.0000 | 0.0005 | 0.0001 | 0.0002 |
| −0.240 | 2.40×10¹⁶ | 0.0259 | 0.0004 | −0.0001 | 0.0010 | 0.0001 | 0.0004 |
| −0.220 | 5.21×10¹⁶ | 0.0560 | 0.0010 | −0.0002 | 0.0023 | 0.0002 | 0.0008 |
| −0.200 | 1.13×10¹⁷ | 0.1214 | 0.0021 | −0.0005 | 0.0049 | 0.0005 | 0.0017 |
| −0.180 | 2.45×10¹⁷ | 0.2632 | 0.0045 | −0.0011 | 0.0107 | 0.0011 | 0.0036 |
| −0.160 | 5.30×10¹⁷ | 0.5700 | 0.0098 | −0.0023 | 0.0232 | 0.0024 | 0.0079 |
| −0.140 | 1.15×10¹⁸ | 1.2337 | 0.0212 | −0.0050 | 0.0503 | 0.0053 | 0.0171 |
| −0.120 | 2.48×10¹⁸ | 2.6655 | 0.0456 | −0.0108 | 0.1088 | 0.0114 | 0.0370 |
| −0.100 | 5.35×10¹⁸ | 5.7369 | 0.0978 | −0.0234 | 0.2346 | 0.0246 | 0.0798 |
| −0.080 | 1.15×10¹⁹ | 12.2482 | 0.2072 | −0.0509 | 0.5025 | 0.0527 | 0.1711 |
| −0.060 | 2.43×10¹⁹ | 25.7130 | 0.4281 | −0.1114 | 1.0625 | 0.1115 | 0.3625 |
| −0.040 | 5.02×10¹⁹ | 52.2002 | 0.8414 | −0.2449 | 2.1916 | 0.2308 | 0.7512 |
| −0.020 | 9.94×10¹⁹ | 99.6509 | 1.5132 | −0.5401 | 4.3310 | 0.4599 | 1.5017 |

Between those rows, the 1.0×10¹⁷ holes per cm³ of a net doping of 10¹⁷ have this σ/τ, in the same unit:

```
    0.107615     0.001846    -0.000431
    0.001846     0.004384     0.000460
   -0.000431     0.000460     0.001492
```

Dividing by ne²/mₑ = 0.2818, also in that unit, gives 1/m in 1/mₑ:

```
    0.38189     0.00655    -0.00153
    0.00655     0.01556     0.00163
   -0.00153     0.00163     0.00529
```

Its principal masses are 2.6 along [1 0 0], over 30 along (−0.02, 0.99, 0.16) and over 30 along [0 −1 2]. The conductivity mass of grains side by side is their harmonic mean, 7.45 mₑ. The Fermi level lies 0.203 eV from the edge, inside the gap, where one parabolic band of free electrons would hold 9.71×10¹⁵ per cm³. The density-of-states mass is therefore (1.00×10¹⁷/9.71×10¹⁵)^(2/3) = 4.73 mₑ.

With four different tenths of the k-points left out of the fit, though never the two at the edges, the conductivity mass is 7.470, 7.450, 7.465 and 7.473. Its largest change, 0.024 mₑ, is taken as the error from the sampling.

For electrons at 300 K, BoltzTraP2 returned these densities and conductivities, with σ/τ in 10¹⁶ S/(m s):

| Fermi level into the band (eV) | Electrons per cm³ | xx | xy | xz | yy | yz | zz |
| --- | --- | --- | --- | --- | --- | --- | --- |
| −0.275 | 1.23×10¹⁶ | 0.0016 | 0.0000 | 0.0000 | 0.0000 | 0.0000 | 0.0000 |
| −0.255 | 2.67×10¹⁶ | 0.0035 | 0.0001 | 0.0000 | 0.0001 | 0.0000 | 0.0000 |
| −0.235 | 5.79×10¹⁶ | 0.0077 | 0.0001 | 0.0000 | 0.0002 | 0.0000 | 0.0001 |
| −0.215 | 1.26×10¹⁷ | 0.0166 | 0.0002 | 0.0001 | 0.0005 | 0.0001 | 0.0002 |
| −0.195 | 2.72×10¹⁷ | 0.0360 | 0.0005 | 0.0001 | 0.0011 | 0.0002 | 0.0005 |
| −0.175 | 5.89×10¹⁷ | 0.0780 | 0.0011 | 0.0002 | 0.0023 | 0.0003 | 0.0010 |
| −0.155 | 1.28×10¹⁸ | 0.1688 | 0.0025 | 0.0005 | 0.0050 | 0.0007 | 0.0022 |
| −0.135 | 2.76×10¹⁸ | 0.3646 | 0.0053 | 0.0011 | 0.0108 | 0.0016 | 0.0047 |
| −0.115 | 5.96×10¹⁸ | 0.7845 | 0.0115 | 0.0024 | 0.0233 | 0.0035 | 0.0102 |
| −0.095 | 1.28×10¹⁹ | 1.6736 | 0.0244 | 0.0052 | 0.0496 | 0.0074 | 0.0218 |
| −0.075 | 2.73×10¹⁹ | 3.5058 | 0.0510 | 0.0111 | 0.1034 | 0.0156 | 0.0457 |
| −0.055 | 5.68×10¹⁹ | 7.0733 | 0.1025 | 0.0226 | 0.2071 | 0.0316 | 0.0926 |

Between those rows, the 1.0×10¹⁷ electrons per cm³ of a net doping of 10¹⁷ have this σ/τ, in the same unit:

```
    0.013238     0.000193     0.000041
    0.000193     0.000393     0.000059
    0.000041     0.000059     0.000172
```

Dividing by ne²/mₑ = 0.2818, also in that unit, gives 1/m in 1/mₑ:

```
    0.04698     0.00069     0.00015
    0.00069     0.00140     0.00021
    0.00015     0.00021     0.00061
```

Its principal masses are 21 along [1 0 0], over 30 along (−0.02, 0.97, 0.24) and over 30 along (0.00, −0.24, 0.97). The conductivity mass of grains side by side is their harmonic mean, 61.2 mₑ, which says only that the band is flat and its carriers are localised. The Fermi level lies 0.221 eV from the edge, inside the gap, where one parabolic band of free electrons would hold 4.96×10¹⁵ per cm³. The density-of-states mass is therefore (1.00×10¹⁷/4.96×10¹⁵)^(2/3) = 7.41 mₑ.

With four different tenths of the k-points left out of the fit, though never the two at the edges, the conductivity mass is 61.32, 61.33, 61.32 and 61.27. Its largest change, 0.087 mₑ, is taken as the error from the sampling. BoltzTraP2's four fits and sums, for both carriers, took 24 s on 4 CPUs (Intel Xeon).

Hotter carriers reach further from the edge, where a band is no longer a parabola and other valleys begin:

| Carriers | T (K) | Lightest | Middle | Heaviest | Conductivity mass | Density-of-states mass |
| --- | --- | --- | --- | --- | --- | --- |
| holes | 300 | 2.62 | over 30 | over 30 | 7.45 | 4.73 |
| holes | 600 | 4.44 | over 30 | over 30 | 12.1 | 4.14 |
| holes | 900 | 6.59 | over 30 | over 30 | 17.1 | 3.85 |
| electrons | 300 | 21.3 | over 30 | over 30 | over 30 | 7.41 |
| electrons | 600 | over 30 | over 30 | over 30 | over 30 | 4.70 |
| electrons | 900 | over 30 | over 30 | over 30 | over 30 | 3.74 |

### The undoped crystal

A band holds carriers as N = 2(m kT/2πħ²)^(3/2) levels at its edge would, with m the density-of-states mass above. Heat then excites nᵢ = √(N_c N_v) exp(−E_g/2kT) of each kind. The gap is 1.125 eV, as these bands have it, and is kept at its value for atoms at rest.

| T (K) | N_c (per cm³) | N_v (per cm³) | E_g/2kT | nᵢ (per cm³) | Fermi level above the valence top (eV) |
| --- | --- | --- | --- | --- | --- |
| 300 | 5.06×10²⁰ | 2.58×10²⁰ | 21.75 | 1.29×10¹¹ | 0.554 |
| 600 | 7.23×10²⁰ | 5.97×10²⁰ | 10.88 | 1.24×10¹⁶ | 0.557 |
| 900 | 9.43×10²⁰ | 9.84×10²⁰ | 7.25 | 6.84×10¹⁷ | 0.564 |

### Limits

A mass's error bar is its largest change when a tenth of the k-points is left out of the fit. That covers the sampling alone, and not the functional or the model. Any open shell's filling is the one in which the run settled, and wasn't compared with others. Ordering S1180 was tried too, and gave no values. The calculation did not end in the time allowed. No Boltzmann mobility is given. Moments that heat has disordered would scatter the carriers and change their bands, which this calculation leaves out. Whether the crystal can be doped is a question for its defects.

## Thermoelectric transport in Mn2Zn3Cu2Ni2Cl18 (F3)

The bands are VASP's, in r²SCAN, with a Hubbard U where the polymorph has one.

The values are those of one ordering, F3-279, which stands for 54% of the polymorph at 300 K. The other orderings are left out, and so is the scattering by disorder. The bands, and any rates of scattering, are those of the calculation of the carriers.

### From the bands alone

The Seebeck coefficient S is the mean entropy that a carrier takes with it, over its charge. It depends on how the time between collisions changes with energy, and not on its size, so with few carriers, all of one kind, the bands nearly settle it. Rigid bands are filled to each doping. Two simple models show how much it hangs on the scattering: one time for all carriers, and a rate in proportion to the density of states, as sound waves give. σ/τ is the conductivity for each second of that one time. A mean S is tr(σS)/tr σ, in which each direction counts by its conductivity, so off-diagonal terms can put it outside the three entries shown. The second model's rate can turn the sign of S, which is that model's doing and no prediction. Where heat excites about as many carriers as the doping gives, electrons and holes cancel in S, which then hangs on the gap and on the ratio of their times.

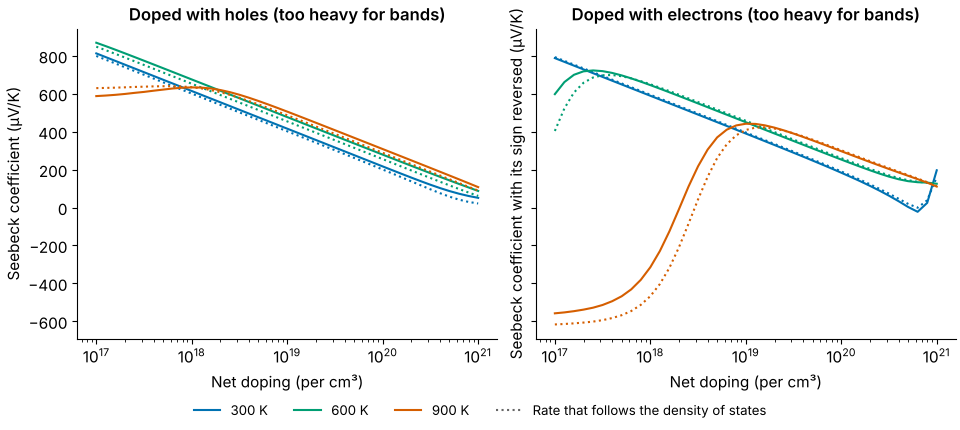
The Seebeck coefficient of Mn2Zn3Cu2Ni2Cl18 (F3) from its bands alone, for grains side by side. Solid lines give every carrier the same time between collisions, and dotted ones a rate of scattering in proportion to the density of states. Where the carriers are too heavy for bands, the values are only formal.

With holes, which are too heavy for band transport, so that these are formal values, BoltzTraP2's sums give the following, with S in μV/K:

| T (K) | Net doping per cm³ | Fermi level into the band (eV) | S xx | S yy | S zz | Mean S | Mean S in the second model | σ/τ (S/(m s)) |
| --- | --- | --- | --- | --- | --- | --- | --- | --- |
| 300 | 10¹⁷ | −0.203 | +809 | +871 | +893 | +813 | +799 | 3.78×10¹⁴ |
| 300 | 3×10¹⁷ | −0.175 | +714 | +777 | +798 | +718 | +704 | 1.13×10¹⁵ |
| 300 | 10¹⁸ | −0.144 | +611 | +673 | +694 | +614 | +601 | 3.78×10¹⁵ |
| 300 | 3×10¹⁸ | −0.115 | +516 | +578 | +600 | +520 | +506 | 1.13×10¹⁶ |
| 300 | 10¹⁹ | −0.084 | +412 | +475 | +497 | +416 | +402 | 3.76×10¹⁶ |
| 300 | 3×10¹⁹ | −0.054 | +317 | +382 | +405 | +321 | +306 | 1.11×10¹⁷ |
| 300 | 10²⁰ | −0.020 | +212 | +283 | +308 | +217 | +200 | 3.54×10¹⁷ |
| 300 | 3×10²⁰ | +0.019 | +118 | +199 | +221 | +124 | +101 | 9.14×10¹⁷ |
| 300 | 10²¹ | +0.083 | +43 | +112 | +84 | +51 | +21 | 1.93×10¹⁸ |
| 600 | 10¹⁷ | −0.449 | +860 | +962 | +920 | +869 | +848 | 2.38×10¹⁴ |
| 600 | 3×10¹⁷ | −0.393 | +769 | +870 | +829 | +778 | +756 | 7.02×10¹⁴ |
| 600 | 10¹⁸ | −0.330 | +666 | +767 | +726 | +675 | +653 | 2.34×10¹⁵ |
| 600 | 3×10¹⁸ | −0.274 | +572 | +672 | +631 | +581 | +558 | 7.00×10¹⁵ |
| 600 | 10¹⁹ | −0.211 | +468 | +568 | +527 | +477 | +454 | 2.33×10¹⁶ |
| 600 | 3×10¹⁹ | −0.154 | +373 | +474 | +432 | +382 | +359 | 6.92×10¹⁶ |
| 600 | 10²⁰ | −0.089 | +269 | +371 | +327 | +279 | +255 | 2.24×10¹⁷ |
| 600 | 3×10²⁰ | −0.024 | +175 | +278 | +228 | +185 | +160 | 6.14×10¹⁷ |
| 600 | 10²¹ | +0.064 | +73 | +179 | +107 | +87 | +61 | 1.55×10¹⁸ |
| 900 | 10¹⁷ | −0.558 | +564 | +763 | +628 | +587 | +629 | 1.35×10¹⁵ |
| 900 | 3×10¹⁷ | −0.547 | +587 | +764 | +646 | +608 | +637 | 1.52×10¹⁵ |
| 900 | 10¹⁸ | −0.511 | +617 | +750 | +665 | +633 | +634 | 2.29×10¹⁵ |
| 900 | 3×10¹⁸ | −0.445 | +585 | +691 | +626 | +598 | +582 | 5.22×10¹⁵ |
| 900 | 10¹⁹ | −0.355 | +493 | +593 | +533 | +506 | +486 | 1.65×10¹⁶ |
| 900 | 3×10¹⁹ | −0.270 | +400 | +499 | +439 | +412 | +392 | 4.91×10¹⁶ |
| 900 | 10²⁰ | −0.174 | +296 | +395 | +334 | +308 | +289 | 1.60×10¹⁷ |
| 900 | 3×10²⁰ | −0.082 | +200 | +300 | +236 | +213 | +193 | 4.49×10¹⁷ |
| 900 | 10²¹ | +0.035 | +90 | +192 | +120 | +108 | +89 | 1.20×10¹⁸ |

With four different tenths of the k-points left out of the fit, the mean S at 300 K and 10¹⁹ holes per cm³ is +415.8, +415.7, +415.8 and +415.7.

With electrons, which are too heavy for band transport, so that these are formal values, BoltzTraP2's sums give the following, with S in μV/K:

| T (K) | Net doping per cm³ | Fermi level into the band (eV) | S xx | S yy | S zz | Mean S | Mean S in the second model | σ/τ (S/(m s)) |
| --- | --- | --- | --- | --- | --- | --- | --- | --- |
| 300 | 10¹⁷ | −0.221 | −788 | −782 | −799 | −788 | −793 | 4.60×10¹³ |
| 300 | 3×10¹⁷ | −0.192 | −693 | −688 | −704 | −693 | −698 | 1.38×10¹⁴ |
| 300 | 10¹⁸ | −0.161 | −589 | −584 | −601 | −589 | −595 | 4.60×10¹⁴ |
| 300 | 3×10¹⁸ | −0.132 | −494 | −489 | −506 | −494 | −500 | 1.38×10¹⁵ |
| 300 | 10¹⁹ | −0.101 | −390 | −385 | −402 | −390 | −396 | 4.55×10¹⁵ |
| 300 | 3×10¹⁹ | −0.072 | −294 | −289 | −306 | −294 | −299 | 1.34×10¹⁶ |
| 300 | 10²⁰ | −0.038 | −183 | −181 | −197 | −183 | −190 | 4.11×10¹⁶ |
| 300 | 3×10²⁰ | −0.002 | −68 | −73 | −89 | −69 | −79 | 9.31×10¹⁶ |
| 300 | 10²¹ | +0.111 | −193 | −209 | −260 | −196 | −161 | 1.31×10¹⁷ |
| 600 | 10¹⁷ | −0.459 | −607 | −367 | −564 | −598 | −404 | 3.02×10¹³ |
| 600 | 3×10¹⁷ | −0.403 | −720 | −722 | −774 | −721 | −696 | 7.99×10¹³ |
| 600 | 10¹⁸ | −0.340 | −643 | −676 | −712 | −645 | −650 | 2.62×10¹⁴ |
| 600 | 3×10¹⁸ | −0.283 | −551 | −587 | −621 | −553 | −560 | 7.85×10¹⁴ |
| 600 | 10¹⁹ | −0.221 | −447 | −484 | −518 | −450 | −457 | 2.60×10¹⁵ |
| 600 | 3×10¹⁹ | −0.163 | −353 | −390 | −424 | −355 | −363 | 7.69×10¹⁵ |
| 600 | 10²⁰ | −0.097 | −250 | −291 | −325 | −253 | −260 | 2.43×10¹⁶ |
| 600 | 3×10²⁰ | −0.029 | −163 | −213 | −248 | −166 | −174 | 6.32×10¹⁶ |
| 600 | 10²¹ | +0.086 | −122 | −150 | −178 | −125 | −123 | 1.78×10¹⁷ |
| 900 | 10¹⁷ | −0.555 | +532 | +758 | +602 | +558 | +616 | 1.20×10¹⁵ |
| 900 | 3×10¹⁷ | −0.544 | +489 | +747 | +565 | +518 | +596 | 1.08×10¹⁵ |
| 900 | 10¹⁸ | −0.508 | +278 | +661 | +371 | +315 | +467 | 8.54×10¹⁴ |
| 900 | 3×10¹⁸ | −0.442 | −220 | +214 | −172 | −194 | −14 | 9.00×10¹⁴ |
| 900 | 10¹⁹ | −0.352 | −443 | −367 | −488 | −442 | −409 | 2.16×10¹⁵ |
| 900 | 3×10¹⁹ | −0.266 | −391 | −413 | −453 | −394 | −395 | 6.20×10¹⁵ |
| 900 | 10²⁰ | −0.169 | −294 | −328 | −357 | −297 | −302 | 2.01×10¹⁶ |
| 900 | 3×10²⁰ | −0.072 | −204 | −238 | −264 | −207 | −212 | 5.64×10¹⁶ |
| 900 | 10²¹ | +0.065 | −108 | −127 | −146 | −110 | −113 | 1.67×10¹⁷ |

With four different tenths of the k-points left out of the fit, the mean S at 300 K and 10¹⁹ electrons per cm³ is −390.0, −390.1, −390.0 and −390.0.

### Limits

The error bar on a Seebeck coefficient from the bands alone is its largest change when a tenth of the k-points is left out of the fit. That covers the sampling alone, and not the functional or the model. U − J is 1.7 eV on Mn d, as fixed by matching half of HSE06's gap in polymorph F2; 2.3 eV on Ni d, as fixed by matching HSE06's moment in polymorph F2; 3.3 eV on Cu d, as fixed by matching HSE06's moment in polymorph F2. The moments were started parallel, though in the cell of this polymorph's magnetic study opposed moments lie lower (by our DFT code's r²SCAN+U), and the cell ended with 32.0 μB. That state is kept at every temperature. That parts the two spins' edges by 649 meV for holes and over 1.2 eV for electrons. Once heat disorders the moments both spins would count alike, which can double a band's effective density of states and add up to (k/e) ln 2 to the size of its Seebeck coefficient. Any open shell's filling is the one in which the run settled, and wasn't compared with others. Ordering S1180 was tried too, and gave no values. The calculation did not end in the time allowed. No power factor is given. Moments that heat has disordered would scatter the carriers and change their bands, which this calculation leaves out. The holes are so heavy that they may hop, and the Seebeck coefficient of a band then doesn't apply. The electrons are so heavy that they may hop, and the Seebeck coefficient of a band then doesn't apply. The bands are taken as rigid, and as they are at 0 K. Whether the crystal can be doped so far, or survives these temperatures, isn't decided here.
